# Simulated properties of In2Ni3Si3, polymorph S7

The nominal charges in In2Ni3Si3 are In +3, Ni +2 and Si -4. A structure search gave the polymorphs and their orderings their names. “The learned potential” is the interatomic potential of that search. PET-MAD and PET-OMat are open learned potentials, and are named wherever they're used. Our DFT code, like VASP, is a plane-wave DFT code. These logs supplement a report on the compound, whose other calculations supply the inputs that aren't derived here.

S7, an ordered state, as partly relaxed in r²SCAN+rVV10 with no U, in fractional coordinates:
P-1; a 3.739, b 4.745, c 27.781, α 85.1, β 86.2, γ 90.0
In 2i 0.232 0.316 0.036
In 2i 0.283 0.152 0.934
In 2i 0.971 0.441 0.551
In 2i 0.540 0.049 0.424
Si 2i 0.857 0.287 0.785
Si 2i 0.666 0.198 0.169
Si 2i 0.813 0.501 0.873
Si 2i 0.116 0.154 0.270
Si 2i 0.408 0.329 0.682
Si 2i 0.072 0.369 0.359
Ni 2i 0.331 0.311 0.839
Ni 2i 0.370 0.066 0.757
Ni 2i 0.370 0.566 0.757
Ni 2i 0.183 0.013 0.133
Ni 2i 0.588 0.177 0.324
Ni 2i 0.926 0.146 0.647
In has 1 to 3 Si at 2.73–3.41 Å; Ni has 5 or 6 Si at 2.29–2.59 Å; Si–Si contacts of 2.56–2.57 Å.
By those neighbours, the In polyhedra share corners with one another and form chains; the Ni polyhedra share corners, edges and faces with one another and form sheets. All the bonds between cations and anions together form sheets.

A calculation below may use another cell or other axes, or relax the structure again.

## Magnetism of In2Ni3Si3, polymorph S7

These runs look for the magnetic ground state. They fix a Hubbard U, try several fillings of the open shells, and go on to compare spin orders where there are any to compare.

Starting structure, polymorph S7, from a relaxation in r²SCAN+rVV10 that didn't meet its tolerances
atoms  volume (Å³ an atom)
32     15.312

Our DFT code, linear response in r²SCAN+U, polymorph S7, in a first state, with U in = Ni 4.0 eV, cell repeated 2×1×1
Crystal: 64 atoms, lattice volume = 979.970 Å³
Ni (atom 12 and its equivalents): n₀ = 9.0125, χ₀ = -0.3122 eV⁻¹, χ = -0.0720 eV⁻¹, U = 10.694 eV
Ni (atom 14 and its equivalents): n₀ = 9.0101, χ₀ = -0.2862 eV⁻¹, χ = -0.0715 eV⁻¹, U = 10.486 eV
Ni (atom 15 and its equivalents): n₀ = 9.0130, χ₀ = -0.3290 eV⁻¹, χ = -0.0755 eV⁻¹, U = 10.207 eV
Ni (atom 16 and its equivalents): n₀ = 9.0615, χ₀ = -0.3132 eV⁻¹, χ = -0.0733 eV⁻¹, U = 10.455 eV
Ni (atom 18 and its equivalents): n₀ = 9.0110, χ₀ = -0.3152 eV⁻¹, χ = -0.0727 eV⁻¹, U = 10.576 eV
Ni (atom 22 and its equivalents): n₀ = 9.0468, χ₀ = -0.3377 eV⁻¹, χ = -0.0758 eV⁻¹, U = 10.233 eV

Our DFT code, linear response in r²SCAN+U, polymorph S7, in the lowest state of an earlier search, with U in = Ni 10.44 eV, cell repeated 2×1×1
Crystal: 64 atoms, lattice volume = 979.970 Å³
Ni (atom 12 and its equivalents): n₀ = 8.7953, χ₀ = -0.1104 eV⁻¹, χ = -0.0551 eV⁻¹, U = 9.103 eV
Ni (atom 13 and its equivalents): n₀ = 8.7953, χ₀ = -0.1104 eV⁻¹, χ = -0.0551 eV⁻¹, U = 9.093 eV
Ni (atom 14 and its equivalents): n₀ = 8.8486, χ₀ = -0.1377 eV⁻¹, χ = -0.0638 eV⁻¹, U = 8.422 eV
Ni (atom 15 and its equivalents): n₀ = 8.7928, χ₀ = -0.0991 eV⁻¹, χ = -0.0514 eV⁻¹, U = 9.389 eV
Ni (atom 16 and its equivalents): n₀ = 8.7785, χ₀ = -0.0780 eV⁻¹, χ = -0.0425 eV⁻¹, U = 10.732 eV
Ni (atom 17 and its equivalents): n₀ = 8.7785, χ₀ = -0.0780 eV⁻¹, χ = -0.0424 eV⁻¹, U = 10.769 eV
Ni (atom 18 and its equivalents): n₀ = 8.8132, χ₀ = -0.1227 eV⁻¹, χ = -0.0586 eV⁻¹, U = 8.914 eV
Ni (atom 19 and its equivalents): n₀ = 8.8132, χ₀ = -0.1227 eV⁻¹, χ = -0.0586 eV⁻¹, U = 8.915 eV
(the other sites' lines are left out, though they count in each element's mean)

Our DFT code, linear response in r²SCAN+U, polymorph S7, in the lowest state of the search below, with U in = Ni 9.66 eV, cell repeated 2×1×1
Crystal: 64 atoms, lattice volume = 979.970 Å³
Ni (atom 12 and its equivalents): n₀ = 9.1733, χ₀ = -0.2075 eV⁻¹, χ = -0.0593 eV⁻¹, U = 12.056 eV
Ni (atom 13 and its equivalents): n₀ = 9.1733, χ₀ = -0.2075 eV⁻¹, χ = -0.0593 eV⁻¹, U = 12.056 eV
Ni (atom 14 and its equivalents): n₀ = 9.1564, χ₀ = -0.1958 eV⁻¹, χ = -0.0591 eV⁻¹, U = 11.816 eV
Ni (atom 15 and its equivalents): n₀ = 8.7398, χ₀ = -0.0932 eV⁻¹, χ = -0.0457 eV⁻¹, U = 11.144 eV
Ni (atom 16 and its equivalents): n₀ = 8.7253, χ₀ = -0.0739 eV⁻¹, χ = -0.0373 eV⁻¹, U = 13.303 eV
Ni (atom 17 and its equivalents): n₀ = 8.7253, χ₀ = -0.0739 eV⁻¹, χ = -0.0373 eV⁻¹, U = 13.303 eV
Ni (atom 18 and its equivalents): n₀ = 9.1718, χ₀ = -0.2115 eV⁻¹, χ = -0.0595 eV⁻¹, U = 12.076 eV
Ni (atom 19 and its equivalents): n₀ = 9.1718, χ₀ = -0.2115 eV⁻¹, χ = -0.0595 eV⁻¹, U = 12.077 eV
(the other sites' lines are left out, though they count in each element's mean)



Occupation-matrix control in r²SCAN+U, polymorph S7, Ni with 8 electrons on six of the cell's twelve Ni ions, over which the whole cell's energy is shared, while the others start as they last ended: 12 of 12 starts converged, and the lowest 12 end within 1 meV an ion of each other
above lowest (eV an ion)  gap (eV)  moments (μB)
0.0000                    0.00      Ni |m| 0.00 to 0.95

Occupation-matrix control in r²SCAN+U, polymorph S7, Ni with 9 electrons on six of the cell's twelve Ni ions, over which the whole cell's energy is shared, while the others start as they last ended: 5 of 5 starts converged (the shell has 5 high-spin fillings), and the lowest 5 are listed
start                                  above lowest (eV an ion)  gap (eV)  moments (μB)
↑ z2 xz yz x2-y2 xy, ↓ z2 yz x2-y2 xy  0.0000                    0.00      Ni |m| 0.00 to 0.95
↑ z2 xz yz x2-y2 xy, ↓ z2 xz x2-y2 xy  0.0030                    0.00      Ni |m| 0.01 to 0.96
↑ z2 xz yz x2-y2 xy, ↓ xz yz x2-y2 xy  0.0030                    0.00      Ni |m| 0.01 to 0.96
↑ z2 xz yz x2-y2 xy, ↓ z2 xz yz xy     0.0030                    0.00      Ni |m| 0.01 to 0.96
↑ z2 xz yz x2-y2 xy, ↓ z2 xz yz x2-y2  0.0079                    0.00      Ni |m| 0.01 to 0.95

Our DFT code, U-ramping in r²SCAN+U, polymorph S7 (some columns)
ramp step   1: up U = 0.0000 eV  F+E_penalty+E_count = -122716.50931619 eV  (n_scf = 31, accepted)
ramp step   2: up U = 0.2500 eV  F+E_penalty+E_count = -122715.07663605 eV  (n_scf = 16, accepted)
ramp step   3: up U = 0.5000 eV  F+E_penalty+E_count = -122713.65251072 eV  (n_scf = 16, accepted)
ramp step   4: up U = 1.0000 eV  F+E_penalty+E_count = -122710.82986512 eV  (n_scf = 17, accepted)
ramp step   5: up U = 1.5000 eV  F+E_penalty+E_count = -122708.04125254 eV  (n_scf = 16, accepted)
ramp step   6: up U = 2.2500 eV  F+E_penalty+E_count = -122703.92183967 eV  (n_scf = 17, accepted)
ramp step   7: up U = 3.0000 eV  F+E_penalty+E_count = -122699.87817976 eV  (n_scf = 17, accepted)
ramp step   8: up U = 3.7500 eV  F+E_penalty+E_count = -122695.90972838 eV  (n_scf = 16, accepted)
ramp step   9: up U = 4.5000 eV  F+E_penalty+E_count = -122692.01591137 eV  (n_scf = 17, accepted)
ramp step  10: up U = 5.2500 eV  F+E_penalty+E_count = -122688.19612740 eV  (n_scf = 16, accepted)
ramp step  11: up U = 6.0000 eV  F+E_penalty+E_count = -122684.44974810 eV  (n_scf = 16, accepted)
ramp step  12: up U = 6.7500 eV  F+E_penalty+E_count = -122680.77611821 eV  (n_scf = 16, accepted)
ramp step  13: up U = 7.5000 eV  F+E_penalty+E_count = -122677.17455643 eV  (n_scf = 16, accepted)
ramp step  14: up U = 8.2500 eV  F+E_penalty+E_count = -122673.64435692 eV  (n_scf = 17, accepted)
(the later steps, up to the full U, are left out; the next table has where the ramp ended)

The routes to the ground state at that U, polymorph S7. Each is named for its start, which the run is free to leave. The fillings tried have the nominal charge's count of electrons, or one within an electron of it. Where none of them beat the state that the search began with, an element's lowest filling is that state's
route                          E (eV)         gap (eV)  moments (μB)
lowest of all                  -122667.87924  0.0       Ni |m| 0.00 to 0.95
each element's lowest filling  -122667.87924  0.0       Ni |m| 0.00 to 0.95
Our code's search              -122667.19271  0.0       Ni |m| 0.00 to 0.01
U-ramping                      -122667.19187  0.0       Ni |m| 0.00 to 0.00

Unlike fillings after relaxation of the cell and atoms in r²SCAN+U+D4, polymorph S7. The spin orders are calculated on filling 2
state                      atoms  volume (Å³ an atom)  space group  E (eV)         gap (eV)  moments (μB)
filling 1 (stopped short)  32     16.179               P-1          -122674.50384  0.0       Ni |m| 0.00 to 0.97
filling 2 (stopped short)  32     16.234               P-1          -122674.94868  0.0       Ni |m| 0.01 to 0.98

The primitive cell to which the supercells and wavevectors below refer, and its spins, polymorph S7
a =   3.8063   0.0184  -0.1142  (Å; length 3.808)
b =   0.0216   4.7533  -0.0031  (Å; length 4.753)
c =   1.0613  -2.2156  28.6833  (Å; length 28.788)
element  fractional position   moment (μB)
Ni       0.5059 0.4982 0.2498  +0.93
Ni       0.0009 0.0480 0.8683  +0.98
Ni       0.9999 0.9527 0.1315  +0.98
Ni       0.4946 0.5025 0.7500  +0.93
Ni       0.0062 0.0430 0.3681  +0.98
Ni       0.9947 0.9577 0.6318  +0.98

The order that is called the lowest from here on, polymorph S7
uudddudduuud in 100/011/002
By total energy a primitive cell, a run in another supercell lies below it, because the two supercells' parallel starts differ by more than its lead over that run. That can come from their k-meshes, or from a parallel start trapped in a higher state, which would flatter its supercell's orders, so this order may not be the lowest.

Orders of polymorph S7 that are left out of that ranking and of the fit
supercell    spins         above parallel (meV a primitive cell)  why
110/020/001  uudddudduuud  -79.824                                A shell's filling changed, in it or in its cell's parallel start.
200/010/001  udududdududu  -109.547                               A shell's filling changed, in it or in its cell's parallel start.
200/010/001  udduddduuduu  -106.701                               A shell's filling changed, in it or in its cell's parallel start.
110/020/001  uuuudddddduu  -73.580                                A shell's filling changed, in it or in its cell's parallel start.
200/010/001  ududdududuud  -110.241                               A shell's filling changed, in it or in its cell's parallel start.
200/010/001  uudduddduudu  -108.660                               A shell's filling changed, in it or in its cell's parallel start.
200/010/001  uuuuuudddddd  -108.775                               A shell's filling changed, in it or in its cell's parallel start.
110/020/001  udduuuduuddd  -74.124                                A shell's filling changed, in it or in its cell's parallel start.
200/010/001  uudddudduuud  -108.351                               A shell's filling changed, in it or in its cell's parallel start.
200/010/001  uuuudddddduu  -108.025                               A shell's filling changed, in it or in its cell's parallel start.
200/010/001  udduuuduuddd  -107.987                               A shell's filling changed, in it or in its cell's parallel start.
110/020/001  ududdududuud  -80.645                                A shell's filling changed, in it or in its cell's parallel start.
110/020/001  uudduddduudu  -80.129                                A shell's filling changed, in it or in its cell's parallel start.
101/011/002  uuuuuudddddd  -72.886                                A shell's filling changed, in it or in its cell's parallel start.
101/011/002  uudddudduuud  -72.131                                A shell's filling changed, in it or in its cell's parallel start.
101/010/002  uuuuuudddddd  -122.877                               A shell's filling changed, in it or in its cell's parallel start.
101/010/002  uudddudduuud  -120.072                               A shell's filling changed, in it or in its cell's parallel start.
101/010/002  uudduddduudu  -121.636                               A shell's filling changed, in it or in its cell's parallel start.
101/010/002  uuuudddddduu  -121.446                               A shell's filling changed, in it or in its cell's parallel start.
101/011/002  uuuudddddduu  -73.037                                A shell's filling changed, in it or in its cell's parallel start.

The lowest order after its own relaxation in r²SCAN+U+D4, polymorph S7. A supercell has its own k-mesh, so this energy doesn't compare with the primitive cell's
state         atoms  volume (Å³ an atom)  space group  E (eV)         gap (eV)  moments (μB)
lowest order  64     16.181               P-1          -245349.61746  0.0       Ni |m| 0.00 to 0.98



Our DFT code, the lowest of the runs with spin–orbit coupling, polymorph S7. Fully relativistic potentials give this energy a zero of its own.
r²SCAN+U gives a shell that isn't half full too little orbital moment, in an f shell by several times, so its orbital and total moments here are unreliable
Magnetization: |M| = 0.0062 μB,  M = (+0.0016, +0.0035, +0.0048) μB
E sigma→0 (E₀):  -245134.468877 eV
--- Hubbard shell moments (per corrected site; Tr N in electrons; μ in μ_B) ---
  shell 0 (Ni): Tr N=9.1657  μ_S=(+0.0000, +0.0000, +0.0001)  μ_L=(+0.0000, +0.0000, +0.0000)  μ=(+0.0000, +0.0000, +0.0001)
  shell 1 (Ni): Tr N=9.1657  μ_S=(+0.0000, +0.0000, +0.0000)  μ_L=(-0.0000, +0.0000, +0.0000)  μ=(+0.0000, +0.0000, +0.0001)
  shell 2 (Ni): Tr N=9.1412  μ_S=(+0.0000, +0.0000, +0.0000)  μ_L=(+0.0000, +0.0000, +0.0000)  μ=(+0.0000, +0.0000, +0.0000)
  shell 3 (Ni): Tr N=9.1641  μ_S=(-0.0000, -0.0000, -0.0000)  μ_L=(-0.0000, -0.0000, +0.0000)  μ=(-0.0000, -0.0000, -0.0000)
  shell 4 (Ni): Tr N=9.2246  μ_S=(+0.0000, +0.0000, +0.0000)  μ_L=(+0.0000, +0.0000, +0.0000)  μ=(+0.0000, +0.0000, +0.0001)
  (the other shells' lines are left out)

On the structure relaxed in HSE06+D4, polymorph S7 (64 atoms, P-1, 14.881 Å³ an atom). The gaps are between the points of a coarse k-mesh, and so are upper limits
method and order        E (eV)         gap (eV)  net moment (μB)  moments (μB)
HSE06+D4, lowest order  -245050.93465  0.0       0.0              Ni |m| 0.00 to 0.00
runs in which some moments turned over or changed size, to under a third, and which so ended in another state than they started in: that relaxation

Our DFT code, HSE06+D4, polymorph S7: the lowest order once more, with slower mixing, since none of the final hybrid runs ended in it. It is on the structure that r²SCAN+U+D4 relaxed, at 500 eV and on a 3×2×1 k-mesh
Crystal: 64 atoms, lattice volume = 1035.591 Å³
Magnetization: 0.0000 μB (368.0000 up, 368.0000 down)
Absolute magnetization: 0.4831 μB (∫|ρ↑−ρ↓|, with the PAW one-centre terms)
E sigma→0 (E₀):  -245045.428634 eV
gap on that mesh (eV): 0.000
element  moment in r²SCAN+U (μB)  in HSE06 (μB)
Ni       +0.94                    +0.03
Ni       +0.98                    -0.00
Ni       -0.98                    -0.00
Ni       -0.93                    -0.02
Ni       -0.97                    -0.00
Ni       +0.98                    +0.00
Ni       -0.93                    -0.03
Ni       -0.98                    +0.00
Ni       +0.98                    -0.00
Ni       +0.94                    +0.02
Ni       +0.98                    +0.00
Ni       -0.97                    -0.00
runs in which some moments turned over or changed size, to under a third, and which so ended in another state than they started in: this one

### Limits

An order is the lowest only among the collinear ones that were tried, and on the one state of the open shells that they started from. Any temperature is for classical spins with fitted couplings. For an open f shell that isn't half filled, those leave out the shell's large anisotropy, and the temperature is no prediction.

## Charges and bonding of In2Ni3Si3 in polymorph S7

It is one ordered structure, in space group P-1.

Bader's analysis divides space at the surfaces across which the electron density has no gradient, so that each nucleus has a basin. The basins were found in the density of all electrons, rebuilt from the projector-augmented waves, with the weights of Yu and Trinkle in critic2. The smooth valence density was then added up in them, since a grid can't resolve the cusps at the nuclei.

The cell has 32 atoms, and these vectors in Å, which fix the axes x, y and z and all fractional coordinates: a₁ = (3.7392, 0.0004, -0.0016); a₂ = (-0.0014, 4.7446, -0.0137); a₃ = (-1.8715, -2.2834, 27.6257). The density is that of r²SCAN+rVV10 in VASP at 600 eV, on a 9×7×2 mesh of k-points, and is tabulated on a grid of 64×80×480 points.

```
       N       E                     dE             d eps       ncg     rms          rms(c)
DAV:   1    -0.455146392998E+03   -0.45515E+03   -0.32193E+01 54952   0.183E+02    0.200E+01
DAV:   2    -0.564963145755E+03   -0.10982E+03   -0.13976E+02 43320   0.604E+02    0.985E+01
DAV:   3    -0.446019994847E+03    0.11894E+03   -0.16475E+02 53176   0.353E+02    0.403E+01
DAV:   4    -0.441368348395E+03    0.46516E+01   -0.50434E+01 53832   0.166E+02    0.124E+01
DAV:   5    -0.440752924092E+03    0.61542E+00   -0.13180E+01 52800   0.901E+01    0.883E+00
DAV:   6    -0.440577737851E+03    0.17519E+00   -0.73877E+00 44608   0.759E+01    0.819E+00
DAV:   7    -0.440211942029E+03    0.36580E+00   -0.18559E+00 48752   0.401E+01    0.505E+00
DAV:   8    -0.440311846107E+03   -0.99904E-01   -0.19543E+00 52400   0.429E+01    0.405E+00
DAV:   9    -0.440177761620E+03    0.13408E+00   -0.13979E+00 54104   0.258E+01    0.325E+00
DAV:  10    -0.440095844195E+03    0.81917E-01   -0.37172E-01 49352   0.200E+01    0.134E+00
DAV:  11    -0.440098383312E+03   -0.25391E-02   -0.17561E-01 50768   0.923E+00    0.986E-01
DAV:  12    -0.440094501432E+03    0.38819E-02   -0.31338E-02 48848   0.446E+00    0.641E-01
DAV:  13    -0.440093395332E+03    0.11061E-02   -0.18170E-02 45560   0.425E+00    0.323E-01
DAV:  14    -0.440093864537E+03   -0.46920E-03   -0.12691E-02 47872   0.347E+00    0.330E-01
DAV:  15    -0.440093229855E+03    0.63468E-03   -0.37410E-03 41208   0.215E+00    0.158E-01
DAV:  16    -0.440093102993E+03    0.12686E-03   -0.20145E-03 46840   0.848E-01    0.692E-02
DAV:  17    -0.440093034599E+03    0.68394E-04   -0.36619E-04 46064   0.393E-01    0.432E-02
DAV:  18    -0.440092993320E+03    0.41279E-04   -0.16535E-04 41824   0.296E-01    0.146E-02
DAV:  19    -0.440093005666E+03   -0.12346E-04   -0.79510E-05 28080   0.240E-01    0.106E-02
DAV:  20    -0.440093006613E+03   -0.94685E-06   -0.10478E-05 19400   0.837E-02
   1 F= -.44009301E+03 E0= -.44007045E+03  d E =-.451054E-01
```

This is critic2's table, with the atoms in order of atomic number. Volumes are in bohr³, each of 0.14818 Å³. The last column has the valence electrons in each basin, and the columns cp, ncp and mult, which label the sites, aren't used. Nor are Pop and Lap, the sums of the whole density and its Laplacian, which the cusps spoil.

```
* Integrated atomic properties
# Integrable properties 1 to 4
# Id   cp   ncp   Name  Z   mult     Volume            Pop             Lap          electrons
  1    1    1      Si   14  --   8.14696921E+01  1.37821508E+01  5.67712298E-02  3.50567079E+00
  2    2    1      Si   14  --   8.14696921E+01  1.37821508E+01  5.67712298E-02  3.50567079E+00
  3    3    2      Si   14  --   8.20452071E+01  1.34503798E+01 -1.12179452E-01  3.44611975E+00
  4    4    2      Si   14  --   8.20452071E+01  1.34503798E+01 -1.12179452E-01  3.44611975E+00
  5    5    3      Si   14  --   9.65670709E+01  1.41189353E+01  3.00557053E-01  3.87047455E+00
  6    6    3      Si   14  --   9.65670709E+01  1.41189353E+01  3.00557053E-01  3.87047455E+00
  7    7    4      Si   14  --   8.12627134E+01  1.34688025E+01  2.90726270E-01  3.49994626E+00
  8    8    4      Si   14  --   8.12627134E+01  1.34688025E+01  2.90726270E-01  3.49994626E+00
  9    9    5      Si   14  --   8.30056053E+01  1.32925603E+01  8.31107900E-02  3.46370330E+00
  10   10   5      Si   14  --   8.30056053E+01  1.32925603E+01  8.31107899E-02  3.46370330E+00
  11   11   6      Si   14  --   9.56584531E+01  1.36385902E+01 -2.28863526E-01  3.86000980E+00
  12   12   6      Si   14  --   9.56584531E+01  1.36385902E+01 -2.28863526E-01  3.86000980E+00
  13   13   7      Ni   28  --   7.78707350E+01  2.96833669E+01  7.35077512E-01  1.85630565E+01
  14   14   7      Ni   28  --   7.78707350E+01  2.96833669E+01  7.35077512E-01  1.85630565E+01
  15   15   8      Ni   28  --   7.81298138E+01  2.77937836E+01 -3.19192820E-01  1.86270151E+01
  16   16   9      Ni   28  --   7.65799924E+01  2.78658920E+01 -7.77827876E-02  1.83330406E+01
  17   17   10     Ni   28  --   8.78561227E+01  3.02017089E+01 -3.66024269E-01  1.85100736E+01
  18   18   10     Ni   28  --   8.78561227E+01  3.02017089E+01 -3.66024269E-01  1.85100736E+01
  19   19   11     Ni   28  --   7.83096363E+01  2.76298663E+01  6.05014806E-02  1.85470821E+01
  20   20   11     Ni   28  --   7.83096363E+01  2.76298663E+01  6.05014806E-02  1.85470821E+01
  21   21   8      Ni   28  --   7.81298138E+01  2.77937836E+01 -3.19192820E-01  1.86270151E+01
  22   22   9      Ni   28  --   7.65799924E+01  2.78658920E+01 -7.77827876E-02  1.83330406E+01
  23   23   12     Ni   28  --   8.98929123E+01  2.73586425E+01 -2.91452149E-01  1.84975412E+01
  24   24   12     Ni   28  --   8.98929123E+01  2.73586425E+01 -2.91452149E-01  1.84975412E+01
  25   25   13     In   49  --   1.57241019E+02  4.78446012E+01  4.52756510E-02  1.29026317E+01
  26   26   13     In   49  --   1.57241019E+02  4.78446012E+01  4.52756510E-02  1.29026317E+01
  27   27   14     In   49  --   1.42808082E+02  4.94165846E+01 -2.70987326E-01  1.27229619E+01
  28   28   14     In   49  --   1.42808082E+02  4.94165846E+01 -2.70987326E-01  1.27229619E+01
  29   29   15     In   49  --   1.75941505E+02  4.72615293E+01  1.68648821E-01  1.28664048E+01
  30   30   15     In   49  --   1.75941505E+02  4.72615293E+01  1.68648821E-01  1.28664048E+01
  31   31   16     In   49  --   1.68651594E+02  4.72297187E+01 -7.41864776E-02  1.27842680E+01
  32   32   16     In   49  --   1.68651594E+02  4.72297187E+01 -7.41864776E-02  1.27842680E+01
------------------------------------------------------------------------------------------------
  Sum                            3.30658031E+03  8.88074226E+02 -4.46839787E-12  3.68000000E+02
```

critic2 took 6.3 s, reading the grids included, with 16 threads (Intel(R) Xeon(R) Processor).

The basins hold 368.000 of the cell's 368 valence electrons, and fill 489.99 of its 489.98 Å³. An atom's charge is the valence count that the calculation gives it, less the electrons N in its basin. Its radius is that of a sphere of the basin's volume.

| Site | Atoms | Fractional position | Valence | N | Charge (e) | Volume (Å³) | Radius (Å) |
| --- | --- | --- | --- | --- | --- | --- | --- |
| In1 | 2 | 0.732 0.316 0.964 | 13 | 12.903 | +0.097 | 23.30 | 1.77 |
| In2 | 2 | 0.783 0.152 0.066 | 13 | 12.723 | +0.277 | 21.16 | 1.72 |
| In3 | 2 | 0.479 0.441 0.449 | 13 | 12.866 | +0.134 | 26.07 | 1.84 |
| In4 | 2 | 0.037 0.049 0.576 | 13 | 12.784 | +0.216 | 24.99 | 1.81 |
| Si1 | 2 | 0.358 0.287 0.215 | 4 | 3.506 | +0.494 | 12.07 | 1.42 |
| Si2 | 2 | 0.166 0.198 0.831 | 4 | 3.446 | +0.554 | 12.16 | 1.43 |
| Si3 | 2 | 0.313 0.501 0.127 | 4 | 3.870 | +0.130 | 14.31 | 1.51 |
| Si4 | 2 | 0.614 0.154 0.730 | 4 | 3.500 | +0.500 | 12.04 | 1.42 |
| Si5 | 2 | 0.910 0.329 0.318 | 4 | 3.464 | +0.536 | 12.30 | 1.43 |
| Si6 | 2 | 0.570 0.369 0.641 | 4 | 3.860 | +0.140 | 14.18 | 1.50 |
| Ni1 | 2 | 0.830 0.311 0.161 | 18 | 18.563 | -0.563 | 11.54 | 1.40 |
| Ni2 | 2 | 0.872 0.066 0.243 | 18 | 18.627 | -0.627 | 11.58 | 1.40 |
| Ni3 | 2 | 0.873 0.566 0.243 | 18 | 18.333 | -0.333 | 11.35 | 1.39 |
| Ni4 | 2 | 0.684 0.013 0.867 | 18 | 18.510 | -0.510 | 13.02 | 1.46 |
| Ni5 | 2 | 0.087 0.177 0.676 | 18 | 18.547 | -0.547 | 11.60 | 1.40 |
| Ni6 | 2 | 0.427 0.146 0.353 | 18 | 18.497 | -0.497 | 13.32 | 1.47 |

For an error bar the charges were found again in r²SCAN with lighter settings: 500 eV, a 6×5×1 mesh, a grid of 54×72×384 points and no rVV10.

```
* Integrated atomic properties
# Integrable properties 1 to 4
# Id   cp   ncp   Name  Z   mult     Volume            Pop             Lap          electrons
  1    1    1      Si   14  --   8.19151661E+01  1.32160180E+01  1.56283409E-01  3.53432691E+00
  2    2    1      Si   14  --   8.19151661E+01  1.32160180E+01  1.56283409E-01  3.53432691E+00
  3    3    2      Si   14  --   8.31203635E+01  1.36132549E+01 -1.78003024E-01  3.49247014E+00
  4    4    2      Si   14  --   8.31203635E+01  1.36132549E+01 -1.78003024E-01  3.49247014E+00
  5    5    3      Si   14  --   9.73941493E+01  1.38720613E+01  2.08556160E+00  3.90478577E+00
  6    6    3      Si   14  --   9.73941493E+01  1.38720613E+01  2.08556160E+00  3.90478577E+00
  7    7    4      Si   14  --   8.17040810E+01  1.43126421E+01 -1.19812184E+00  3.52832980E+00
  8    8    4      Si   14  --   8.17040810E+01  1.43126421E+01 -1.19812184E+00  3.52832980E+00
  9    9    5      Si   14  --   8.41176623E+01  1.38763829E+01 -1.16900507E-01  3.50958292E+00
  10   10   5      Si   14  --   8.41176623E+01  1.38763829E+01 -1.16900507E-01  3.50958292E+00
  11   11   6      Si   14  --   9.64785043E+01  1.37404707E+01  2.98687119E-01  3.89671306E+00
  12   12   6      Si   14  --   9.64785043E+01  1.37404707E+01  2.98687119E-01  3.89671306E+00
  13   13   7      Ni   28  --   7.71018339E+01  2.79689014E+01  3.18345434E-01  1.85233436E+01
  14   14   7      Ni   28  --   7.71018339E+01  2.79689014E+01  3.18345433E-01  1.85233436E+01
  15   15   8      Ni   28  --   7.73278879E+01  2.91281353E+01 -3.09758285E-01  1.85889493E+01
  16   16   9      Ni   28  --   7.61002048E+01  2.76816024E+01  1.85023568E-01  1.83053092E+01
  17   17   10     Ni   28  --   8.75534314E+01  3.88924113E+01 -1.80062623E+00  1.84889442E+01
  18   18   10     Ni   28  --   8.75534314E+01  3.88924113E+01 -1.80062623E+00  1.84889442E+01
  19   19   11     Ni   28  --   7.75500908E+01  2.72332822E+01  4.69349013E-01  1.85069878E+01
  20   20   11     Ni   28  --   7.75500908E+01  2.72332822E+01  4.69349013E-01  1.85069878E+01
  21   21   8      Ni   28  --   7.73278879E+01  2.91281353E+01 -3.09758285E-01  1.85889493E+01
  22   22   9      Ni   28  --   7.61002048E+01  2.76816024E+01  1.85023568E-01  1.83053092E+01
  23   23   12     Ni   28  --   8.95929320E+01  2.72501122E+01  6.91561383E-01  1.84766539E+01
  24   24   12     Ni   28  --   8.95929320E+01  2.72501122E+01  6.91561383E-01  1.84766539E+01
  25   25   13     In   49  --   1.56908510E+02  4.71287878E+01 -3.99832930E-01  1.28968531E+01
  26   26   13     In   49  --   1.56908510E+02  4.71287878E+01 -3.99832930E-01  1.28968531E+01
  27   27   14     In   49  --   1.42503063E+02  4.69662744E+01 -5.24055052E-02  1.27139938E+01
  28   28   14     In   49  --   1.42503063E+02  4.69662744E+01 -5.24055052E-02  1.27139938E+01
  29   29   15     In   49  --   1.75059717E+02  4.70553613E+01 -7.25801543E-02  1.28550779E+01
  30   30   15     In   49  --   1.75059717E+02  4.70553613E+01 -7.25801543E-02  1.28550779E+01
  31   31   16     In   49  --   1.68862557E+02  4.71844316E+01 -7.65830575E-02  1.27776784E+01
  32   32   16     In   49  --   1.68862557E+02  4.71844316E+01 -7.65830574E-02  1.27776784E+01
------------------------------------------------------------------------------------------------
  Sum                            3.30658031E+03  8.98240260E+02 -1.69566999E-11  3.67999999E+02
```

critic2 took 4.2 s, reading the grids included, with 16 threads (AMD EPYC).

The error bar is the size of the change in each element's mean. It covers the settings, but neither the functional nor the choice of how to divide space.

| Element | First run (e) | Lighter settings (e) | ± |
| --- | --- | --- | --- |
| In | +0.181 | +0.189 | 0.008 |
| Si | +0.392 | +0.356 | 0.037 |
| Ni | -0.513 | -0.482 | 0.031 |

Hirshfeld's rule divides space otherwise. It shares the density at each point among the atoms in proportion to their free, neutral densities, and usually gives smaller charges. Here it was applied to the smooth valence density of the first run.

```
* Integrated atomic properties
# Integrable properties 1 to 4
# Id   cp   ncp   Name  Z   mult     Volume            Pop             Lap          electrons
  1    1    1      Si   14  --   8.54302945E+01  1.41133225E+01  2.02120738E+00  3.90524617E+00
  2    2    1      Si   14  --   8.54302945E+01  1.41133225E+01  2.02120738E+00  3.90524617E+00
  3    3    2      Si   14  --   8.86475361E+01  1.38705673E+01  1.95072936E+00  3.93049890E+00
  4    4    2      Si   14  --   8.86475361E+01  1.38705673E+01  1.95072936E+00  3.93049890E+00
  5    5    3      Si   14  --   9.51823461E+01  1.42134511E+01  1.56742608E+00  4.01028893E+00
  6    6    3      Si   14  --   9.51823461E+01  1.42134511E+01  1.56742608E+00  4.01028893E+00
  7    7    4      Si   14  --   8.53591127E+01  1.38061457E+01  2.00915304E+00  3.90605543E+00
  8    8    4      Si   14  --   8.53591127E+01  1.38061457E+01  2.00915304E+00  3.90605543E+00
  9    9    5      Si   14  --   8.93028163E+01  1.36967906E+01  1.89867311E+00  3.93179974E+00
  10   10   5      Si   14  --   8.93028163E+01  1.36967906E+01  1.89867311E+00  3.93179974E+00
  11   11   6      Si   14  --   9.53579933E+01  1.37412891E+01  1.52470724E+00  4.00766070E+00
  12   12   6      Si   14  --   9.53579933E+01  1.37412891E+01  1.52470724E+00  4.00766070E+00
  13   13   7      Ni   28  --   7.34646490E+01  2.92872560E+01 -1.90059947E+00  1.80991195E+01
  14   14   7      Ni   28  --   7.34646490E+01  2.92872560E+01 -1.90059947E+00  1.80991195E+01
  15   15   8      Ni   28  --   7.18564281E+01  2.73247089E+01 -2.06228644E+00  1.80861497E+01
  16   16   9      Ni   28  --   7.47710524E+01  2.76777820E+01 -1.73879242E+00  1.80870077E+01
  17   17   10     Ni   28  --   8.30101095E+01  2.98875696E+01 -1.69832420E+00  1.81346280E+01
  18   18   10     Ni   28  --   8.30101095E+01  2.98875696E+01 -1.69832420E+00  1.81346280E+01
  19   19   11     Ni   28  --   7.40498843E+01  2.72474663E+01 -1.84313368E+00  1.80981681E+01
  20   20   11     Ni   28  --   7.40498843E+01  2.72474663E+01 -1.84313368E+00  1.80981681E+01
  21   21   8      Ni   28  --   7.18564281E+01  2.73247089E+01 -2.06228644E+00  1.80861497E+01
  22   22   9      Ni   28  --   7.47710524E+01  2.76777820E+01 -1.73879242E+00  1.80870077E+01
  23   23   12     Ni   28  --   8.49377910E+01  2.70518832E+01 -1.62844194E+00  1.81311729E+01
  24   24   12     Ni   28  --   8.49377910E+01  2.70518832E+01 -1.62844194E+00  1.81311729E+01
  25   25   13     In   49  --   1.58181176E+02  4.78884635E+01 -6.91652541E-02  1.29492838E+01
  26   26   13     In   49  --   1.58181176E+02  4.78884635E+01 -6.91652540E-02  1.29492838E+01
  27   27   14     In   49  --   1.45911238E+02  4.95627652E+01  3.26983052E-02  1.28827153E+01
  28   28   14     In   49  --   1.45911238E+02  4.95627652E+01  3.26983053E-02  1.28827153E+01
  29   29   15     In   49  --   1.79668660E+02  4.73374858E+01 -4.60085401E-02  1.29454404E+01
  30   30   15     In   49  --   1.79668660E+02  4.73374858E+01 -4.60085402E-02  1.29454404E+01
  31   31   16     In   49  --   1.68159066E+02  4.73301660E+01 -1.78425600E-02  1.28947644E+01
  32   32   16     In   49  --   1.68159066E+02  4.73301660E+01 -1.78425600E-02  1.28947644E+01
------------------------------------------------------------------------------------------------
  Sum                            3.30658031E+03  8.88074226E+02  3.10278799E-10  3.68000000E+02
```

critic2 took 23.3 s, reading the grids included, with 16 threads (Intel(R) Xeon(R) Processor).

| Element | Valence | Mean N | Hirshfeld charge (e) | Bader charge (e) |
| --- | --- | --- | --- | --- |
| In | 13 | 12.918 | +0.082 | +0.181 |
| Si | 4 | 3.949 | +0.051 | +0.392 |
| Ni | 18 | 18.106 | -0.106 | -0.513 |

The nominal charges are oxidation states that were assumed with the composition, and not calculated, so they need not be this structure's. Against them the mean Bader charges are In +0.18 for +3 (6%), Si +0.39 for -4 (the opposite sign) and Ni -0.51 for +2 (the opposite sign).

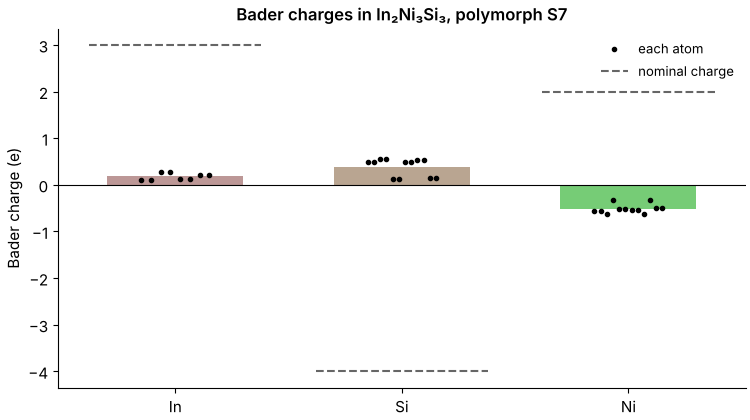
The Bader charge of each atom (dots) and each element's mean (bars), with the assumed nominal charges (dashed).

Neighbours are pairs with no third atom in the sphere that they span, and within 1.2 times either atom's nearest distance, with each distance scaled by the two covalent radii. A contact with under a fifth of the density of the densest one between the same elements is left out, as is one whose line dips twice. Along each pair's straight line the density of all electrons was interpolated, and its least value found. That lies close to the bond critical point of an unbent bond. It is low where closed shells touch, and higher where electrons are shared. Its place divides the distance into two radii.

| Pair | Distance (Å) | In the cell | Least density (e/Å³) | First radius (Å) | Second radius (Å) |
| --- | --- | --- | --- | --- | --- |
| Si6–Ni6 | 2.293 | 2 | 0.500 | 1.08 | 1.22 |
| Si3–Ni4 | 2.296 | 2 | 0.498 | 1.10 | 1.19 |
| Si4–Ni2 | 2.303 | 4 | 0.481 | 1.08 | 1.22 |
| Si1–Ni2 | 2.306 | 2 | 0.479 | 1.08 | 1.22 |
| Si1–Ni2 | 2.307 | 2 | 0.478 | 1.08 | 1.22 |
| Si5–Ni6 | 2.313 | 2 | 0.490 | 1.09 | 1.23 |
| Si5–Ni6 | 2.314 | 2 | 0.490 | 1.09 | 1.23 |
| Si2–Ni2 | 2.315 | 2 | 0.468 | 1.09 | 1.23 |
| Si3–Ni1 | 2.317 | 2 | 0.480 | 1.09 | 1.23 |
| Si3–Ni1 | 2.318 | 2 | 0.479 | 1.09 | 1.23 |
| Si2–Ni4 | 2.320 | 2 | 0.487 | 1.09 | 1.23 |
| Si2–Ni4 | 2.321 | 2 | 0.486 | 1.09 | 1.23 |
| Si2–Ni1 | 2.322 | 2 | 0.473 | 1.09 | 1.23 |
| Si6–Ni5 | 2.322 | 2 | 0.475 | 1.09 | 1.23 |
| Si6–Ni5 | 2.325 | 2 | 0.474 | 1.09 | 1.23 |
| Si5–Ni2 | 2.333 | 2 | 0.455 | 1.10 | 1.24 |
| Si5–Ni5 | 2.335 | 2 | 0.464 | 1.10 | 1.24 |
| Si4–Ni3 | 2.378 | 2 | 0.434 | 1.17 | 1.21 |
| Si1–Ni3 | 2.379 | 2 | 0.434 | 1.17 | 1.21 |
| Si1–Ni3 | 2.382 | 2 | 0.432 | 1.17 | 1.21 |
| Si4–Ni3 | 2.383 | 2 | 0.431 | 1.17 | 1.22 |
| Si4–Ni5 | 2.398 | 2 | 0.413 | 1.15 | 1.25 |
| Si4–Ni5 | 2.402 | 2 | 0.410 | 1.15 | 1.25 |
| Si1–Ni1 | 2.405 | 2 | 0.407 | 1.15 | 1.25 |
| Si1–Ni1 | 2.410 | 2 | 0.405 | 1.16 | 1.25 |
| Si5–Ni5 | 2.423 | 2 | 0.387 | 1.21 | 1.21 |
| Si2–Ni3 | 2.431 | 2 | 0.411 | 1.22 | 1.22 |
| Si5–Ni3 | 2.439 | 2 | 0.406 | 1.22 | 1.22 |
| Si2–Ni1 | 2.442 | 2 | 0.377 | 1.22 | 1.22 |
| Si6–Ni6 | 2.462 | 2 | 0.373 | 1.23 | 1.23 |
| Si3–Ni4 | 2.463 | 2 | 0.371 | 1.23 | 1.23 |
| Si1–Ni4 | 2.580 | 2 | 0.312 | 1.24 | 1.34 |
| Si4–Ni6 | 2.592 | 2 | 0.307 | 1.27 | 1.32 |
| Si5–Si6 | 2.562 | 2 | 0.388 | 1.28 | 1.28 |
| Si5–Si6 | 2.563 | 2 | 0.387 | 1.28 | 1.28 |
| Si2–Si3 | 2.569 | 4 | 0.385 | 1.28 | 1.28 |
| Ni2–Ni3 | 2.372 | 2 | 0.405 | 1.19 | 1.19 |
| Ni2–Ni3 | 2.373 | 2 | 0.405 | 1.19 | 1.19 |
| Ni3–Ni5 | 2.466 | 2 | 0.347 | 1.23 | 1.23 |
| Ni1–Ni3 | 2.486 | 2 | 0.338 | 1.24 | 1.24 |
| Ni1–Ni4 | 2.499 | 2 | 0.334 | 1.25 | 1.25 |
| Ni1–Ni4 | 2.500 | 2 | 0.333 | 1.25 | 1.25 |
| Ni5–Ni6 | 2.505 | 2 | 0.330 | 1.25 | 1.25 |
| Ni5–Ni6 | 2.506 | 2 | 0.330 | 1.25 | 1.25 |
| Ni2–Ni5 | 2.621 | 2 | 0.293 | 1.34 | 1.28 |
| Ni1–Ni2 | 2.635 | 2 | 0.287 | 1.29 | 1.34 |
| In1–Si3 | 2.726 | 2 | 0.322 | 1.39 | 1.34 |
| In3–Si6 | 2.736 | 2 | 0.312 | 1.40 | 1.34 |
| In4–Si6 | 2.926 | 2 | 0.225 | 1.46 | 1.46 |
| In2–Si3 | 2.928 | 2 | 0.233 | 1.43 | 1.49 |
| In4–Si6 | 2.928 | 2 | 0.225 | 1.46 | 1.46 |
| In2–Si3 | 2.930 | 2 | 0.232 | 1.44 | 1.49 |
| In2–Ni1 | 2.671 | 2 | 0.287 | 1.36 | 1.31 |
| In4–Ni5 | 2.774 | 2 | 0.243 | 1.39 | 1.39 |
| In2–Ni4 | 2.791 | 2 | 0.232 | 1.45 | 1.34 |
| In2–Ni4 | 2.792 | 2 | 0.231 | 1.45 | 1.34 |
| In3–Ni6 | 2.903 | 2 | 0.211 | 1.51 | 1.39 |
| In4–Ni6 | 2.913 | 2 | 0.193 | 1.49 | 1.43 |
| In4–Ni6 | 2.916 | 2 | 0.193 | 1.49 | 1.43 |
| In1–Ni4 | 2.943 | 2 | 0.200 | 1.53 | 1.41 |
| In3–In3 | 2.818 | 1 | 0.312 | 1.41 | 1.41 |
| In1–In2 | 2.966 | 2 | 0.230 | 1.48 | 1.48 |
| In1–In2 | 2.969 | 2 | 0.229 | 1.48 | 1.48 |
| In1–In2 | 2.998 | 2 | 0.227 | 1.50 | 1.50 |
| In3–In4 | 3.013 | 2 | 0.214 | 1.51 | 1.51 |
| In3–In4 | 3.024 | 2 | 0.210 | 1.51 | 1.51 |
| In1–In1 | 3.148 | 1 | 0.171 | 1.57 | 1.57 |
| In1–In1 | 3.149 | 1 | 0.171 | 1.57 | 1.57 |
| In3–In4 | 3.182 | 2 | 0.171 | 1.59 | 1.59 |
| In3–In4 | 3.193 | 2 | 0.168 | 1.60 | 1.60 |
| In1–In2 | 3.306 | 2 | 0.142 | 1.65 | 1.65 |
| In1–In2 | 3.308 | 2 | 0.142 | 1.65 | 1.65 |

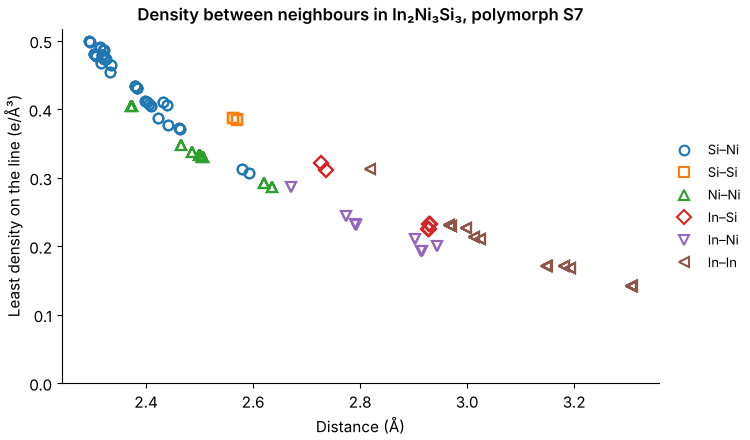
The least electron density on the straight line between each pair of neighbours, against their distance.

This is the density in e/Å³ along the densest contact of each pair of elements, against the share of the way from the first atom to the second.

| Share | Si–Ni, 2.29 Å | Si–Si, 2.56 Å | Ni–Ni, 2.37 Å | In–Si, 2.73 Å | In–Ni, 2.67 Å | In–In, 2.82 Å |
| --- | --- | --- | --- | --- | --- | --- |
| 0.15 | 11.6 | 7.23 | 24.1 | 19.8 | 20.4 | 18.6 |
| 0.20 | 3.09 | 1.73 | 9.81 | 9.15 | 9.87 | 8.06 |
| 0.25 | 1.06 | 0.668 | 3.78 | 3.53 | 3.89 | 3.01 |
| 0.30 | 0.628 | 0.482 | 1.61 | 1.43 | 1.57 | 1.23 |
| 0.35 | 0.542 | 0.437 | 0.832 | 0.701 | 0.737 | 0.628 |
| 0.40 | 0.517 | 0.41 | 0.542 | 0.44 | 0.432 | 0.413 |
| 0.45 | 0.502 | 0.393 | 0.433 | 0.347 | 0.32 | 0.333 |
| 0.50 | 0.503 | 0.388 | 0.405 | 0.322 | 0.287 | 0.312 |
| 0.55 | 0.542 | 0.395 | 0.431 | 0.331 | 0.3 | 0.333 |
| 0.60 | 0.67 | 0.414 | 0.539 | 0.36 | 0.36 | 0.413 |
| 0.65 | 1.01 | 0.443 | 0.83 | 0.402 | 0.523 | 0.628 |
| 0.70 | 1.93 | 0.488 | 1.61 | 0.453 | 0.954 | 1.23 |
| 0.75 | 4.42 | 0.673 | 3.77 | 0.575 | 2.2 | 3.01 |
| 0.80 | 11.1 | 1.73 | 9.79 | 1.27 | 6.1 | 8.06 |
| 0.85 | 25.9 | 7.23 | 24 | 5.41 | 17.6 | 18.6 |

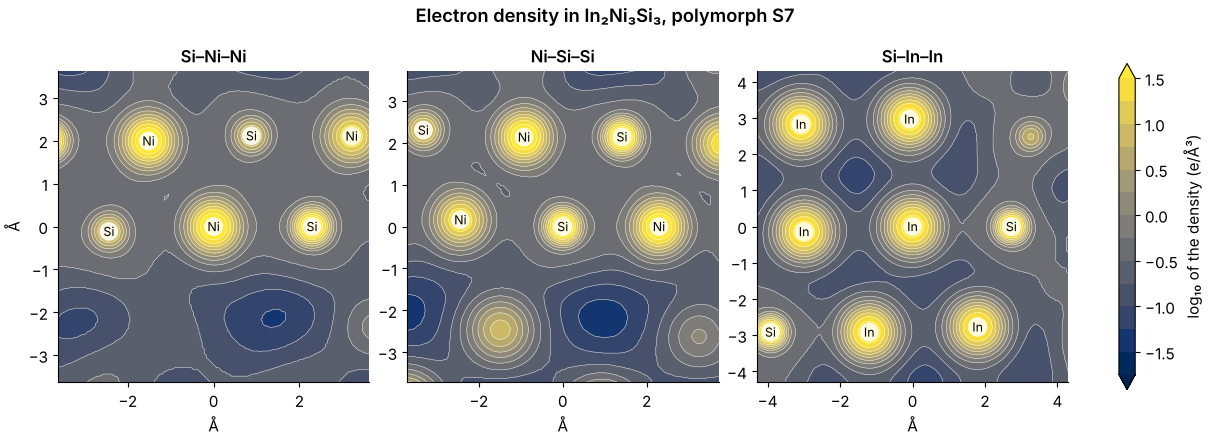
The density of all electrons in planes through Si–Ni–Ni, Ni–Si–Si and Si–In–In, with contours a quarter of a decade apart. Atoms within 0.35 Å of a plane are labelled.

The electron localisation function, ELF, is near 1 where electrons pair, 0.5 in a uniform gas, and near 0 between closed shells. It was found from the smooth valence orbitals on a grid of 24×28×168 points, so it is only qualitative near a nucleus, and means nothing inside the cores. These are its values along the same lines.

| Share | Si–Ni | Si–Si | Ni–Ni | In–Si | In–Ni | In–In |
| --- | --- | --- | --- | --- | --- | --- |
| 0.25 | 0.57 | 0.53 | 0.35 | 0.17 | 0.15 | 0.20 |
| 0.30 | 0.69 | 0.64 | 0.24 | 0.25 | 0.23 | 0.27 |
| 0.35 | 0.74 | 0.70 | 0.18 | 0.25 | 0.23 | 0.28 |
| 0.40 | 0.73 | 0.71 | 0.18 | 0.25 | 0.20 | 0.32 |
| 0.45 | 0.66 | 0.71 | 0.23 | 0.36 | 0.21 | 0.44 |
| 0.50 | 0.51 | 0.70 | 0.26 | 0.54 | 0.27 | 0.53 |
| 0.55 | 0.33 | 0.71 | 0.23 | 0.69 | 0.27 | 0.44 |
| 0.60 | 0.22 | 0.71 | 0.18 | 0.77 | 0.21 | 0.32 |
| 0.65 | 0.21 | 0.70 | 0.18 | 0.80 | 0.18 | 0.28 |
| 0.70 | 0.27 | 0.64 | 0.24 | 0.78 | 0.21 | 0.27 |
| 0.75 | 0.38 | 0.53 | 0.35 | 0.70 | 0.30 | 0.20 |

| Pair | Mean ELF where the density is least |
| --- | --- |
| Si–Ni | 0.55 |
| Si–Si | 0.70 |
| Ni–Ni | 0.25 |
| In–Si | 0.44 |
| In–Ni | 0.26 |
| In–In | 0.38 |

Only the outer shell of Si counts in this ELF, which raises it beside that element even where a bond is ionic. A high value there doesn't show covalent bonding.

Its maxima above 0.6 that lie over 0.45 Å from every nucleus mark bonding pairs, lone pairs, or the closed outer shell of an anion or a cation. One this close to a heavy atom can lie inside its core. In a void with almost no density the function is unreliable. Those over 0.5 Å beyond the nearest atom's covalent radius aren't listed. This is the highest beside each site.

| Nearest site | ELF | Fractional position | Distance (Å) | Next nearest | Its distance (Å) |
| --- | --- | --- | --- | --- | --- |
| Si3 | 0.81 | 0.292 0.536 0.095 | 0.90 | In1 | 1.84 |
| Si5 | 0.79 | 0.125 0.679 0.714 | 0.89 | Ni2 | 1.63 |
| Si6 | 0.79 | 0.542 0.393 0.607 | 0.96 | In3 | 1.81 |
| Si2 | 0.79 | 0.167 0.179 0.798 | 0.94 | Ni2 | 1.54 |
| Si1 | 0.74 | 0.458 0.607 0.774 | 0.87 | Ni3 | 1.51 |
| Si4 | 0.73 | 0.833 0.179 0.744 | 0.89 | Ni3 | 1.64 |

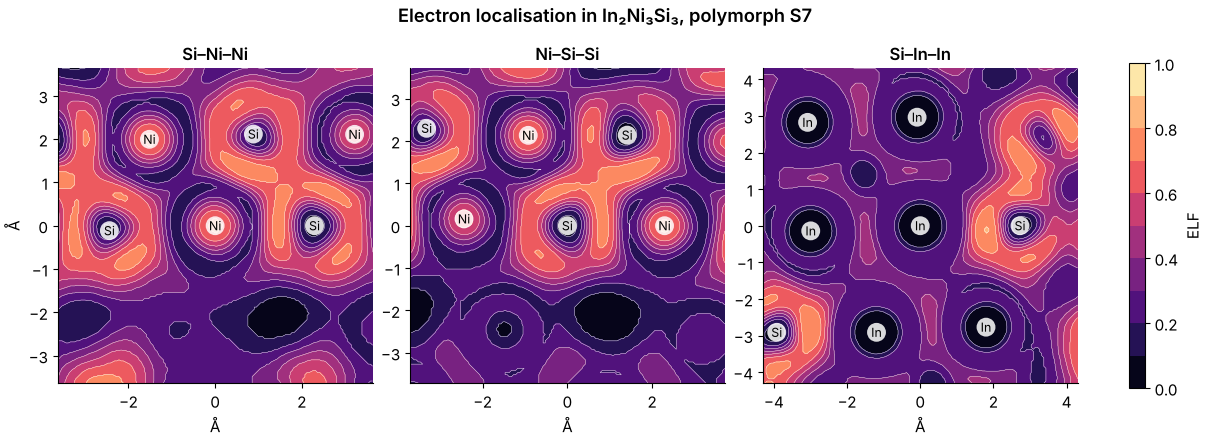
The electron localisation function of the valence electrons in planes through Si–Ni–Ni, Ni–Si–Si and Si–In–In. Atoms within 0.35 Å of a plane are labelled, and values inside their cores mean nothing. Any specks or ragged edges where the density is low are numerical noise.

VASP averages an electron's electrostatic energy in the smooth density over a small sphere round each nucleus. Between atoms of one element, a lower energy tends to bind the core electrons more tightly. It isn't a core level, which also feels exchange and correlation, and the true shape of the atom's own shells inside its sphere. So calculated core levels can split by more or less. These are VASP's values in eV, with the atoms in order of atomic number.

```
 average (electrostatic) potential at core
       1 -84.9325       2 -84.9325       3 -84.8045       4 -84.8045       5 -84.8540
       6 -84.8540       7 -84.9010       8 -84.9010       9 -84.7029      10 -84.7029
      11 -84.7541      12 -84.7541      13 -86.0162      14 -86.0162      15 -85.9646
      16 -85.7044      17 -85.6230      18 -85.6230      19 -85.9100      20 -85.9100
      21 -85.9646      22 -85.7044      23 -85.5007      24 -85.5007      25 -76.3961
      26 -76.3961      27 -76.3903      28 -76.3903      29 -76.1326      30 -76.1326
      31 -76.0367      32 -76.0367
```

| Site | Energy at the core (eV) | Below the element's mean (eV) | Madelung potential of the Bader charges (V) | Of the nominal charges (V) |
| --- | --- | --- | --- | --- |
| In1 | -76.396 | +0.16 | +2.63 | +52.60 |
| In2 | -76.390 | +0.15 | -0.41 | +32.28 |
| In3 | -76.133 | -0.11 | +2.40 | +55.87 |
| In4 | -76.037 | -0.20 | +0.35 | +36.53 |
| Si1 | -84.933 | +0.11 | -8.40 | -45.34 |
| Si2 | -84.805 | -0.02 | -8.02 | -21.02 |
| Si3 | -84.854 | +0.03 | -2.40 | +18.69 |
| Si4 | -84.901 | +0.08 | -8.41 | -45.43 |
| Si5 | -84.703 | -0.12 | -7.83 | -20.70 |
| Si6 | -84.754 | -0.07 | -2.47 | +18.48 |
| Ni1 | -86.016 | +0.23 | +2.62 | -71.59 |
| Ni2 | -85.965 | +0.18 | +2.82 | -110.55 |
| Ni3 | -85.704 | -0.08 | +0.04 | -108.97 |
| Ni4 | -85.623 | -0.16 | +3.32 | -41.59 |
| Ni5 | -85.910 | +0.12 | +2.46 | -72.40 |
| Ni6 | -85.501 | -0.29 | +3.19 | -41.53 |

The Madelung potentials are Ewald sums over point charges at the other nuclei. A higher one binds electrons more tightly, but it leaves out the atom's own charge and the shapes of its neighbours, so it need not follow small shifts. Their energy, E = ½ Σ qV, is -0.78 eV per atom with the Bader charges and 0.62 with the nominal ones.

## Vibrations at the zone centre, in DFT: polymorph S7 of In2Ni3Si3

### The relaxed cell

Frequencies are curvatures of the energy at its minimum, and a low one moves a lot with a small error in the structure. So the cell and the atoms were relaxed again with the settings that give the forces: r²SCAN+rVV10 in our DFT code, with projector-augmented waves up to 500 eV and a mesh of 10×8×2 k-points through Γ. All the runs here are without spin polarisation or spin–orbit coupling, so what follows holds for the unpolarised crystal only. Our DFT code's steps follow, between which the energy can also shift slightly as the basis follows the cell. The aim was forces under 0.004 eV/Å and stresses under 0.01 GPa.

| Step | Energy above the lowest (meV/atom) | Largest force component (eV/Å) | Pressure (GPa) |
| --- | --- | --- | --- |
| 1 | 0.661 | 0.1463 | 0.075 |
| 2 | 0.166 | 0.1064 | 0.010 |
| 3 | 0.059 | 0.0452 | -0.025 |
| 4 | 0.049 | 0.0350 | -0.098 |
| 5 | 0.011 | 0.0161 | -0.008 |
| 6 | 0.000 | 0.0026 | -0.003 |

The volume went from 15.312 to 15.320 Å³ per atom. The total energy at rest is -3833.8746 eV per atom, which compares only with runs of the same build and settings. The space group is P-1 and the point group -1. The primitive cell that it returned, averaged over that symmetry, has these vectors, as rows in Å. They fix the Cartesian axes x, y and z of every tensor below:

```
 3.7538  -0.0004   0.0006
 0.0004   4.7202  -0.0137
 1.8668   2.2710  27.6611
```

| Atom | Fractional coordinates in the primitive cell |
| --- | --- |
| Si1 | 0.85846 0.28780 0.78373 |
| Si2 | 0.14154 0.71220 0.21627 |
| Si3 | 0.66513 0.20310 0.16910 |
| Si4 | 0.33487 0.79690 0.83090 |
| Si5 | 0.81384 0.49444 0.87316 |
| Si6 | 0.18616 0.50556 0.12684 |
| Si7 | 0.11429 0.16371 0.27091 |
| Si8 | 0.88571 0.83629 0.72909 |
| Si9 | 0.40950 0.32291 0.68142 |
| Si10 | 0.59050 0.67709 0.31858 |
| Si11 | 0.07010 0.37421 0.35953 |
| Si12 | 0.92990 0.62579 0.64047 |
| Ni1 | 0.33120 0.30400 0.83831 |
| Ni2 | 0.66880 0.69600 0.16169 |
| Ni3 | 0.37200 0.06140 0.75666 |
| Ni4 | 0.37191 0.56132 0.75658 |
| Ni5 | 0.18286 0.01893 0.13349 |
| Ni6 | 0.81714 0.98107 0.86651 |
| Ni7 | 0.58750 0.18263 0.32461 |
| Ni8 | 0.41250 0.81737 0.67539 |
| Ni9 | 0.62800 0.93860 0.24334 |
| Ni10 | 0.62809 0.43868 0.24342 |
| Ni11 | 0.92702 0.13943 0.64628 |
| Ni12 | 0.07298 0.86057 0.35372 |
| In1 | 0.23193 0.32080 0.03575 |
| In2 | 0.76807 0.67920 0.96425 |
| In3 | 0.28372 0.14670 0.93327 |
| In4 | 0.71628 0.85330 0.06673 |
| In5 | 0.97500 0.43011 0.55016 |
| In6 | 0.02500 0.56989 0.44984 |
| In7 | 0.53782 0.05816 0.42429 |
| In8 | 0.46218 0.94184 0.57571 |

On the 10×8×2 k-mesh, r²SCAN+rVV10 gives this structure no gap. The levels are filled as a metal's, with a Gaussian smearing of 0.1 eV, and the frequencies can depend on both that width and the mesh. The response to an electric field wasn't calculated, as that is done here only for gaps above 0.3 eV.

### Displaced cells and force constants

Each atom that symmetry doesn't relate to an earlier one was moved by 0.015 Å, in as many directions as its site's symmetry needs, and in both senses unless symmetry turns one into the other. That takes 96 cells, where there would be 192 without symmetry. Our DFT code returned these energies in eV (at zero smearing) and forces along x, y and z in eV/Å, with the shifts in Å:

```
at rest; energy -122683.985775
Si1 0.00006 -0.00045 0.00052
Si2 -0.00006 0.00045 -0.00052
Si3 -0.00017 0.00022 -0.00009
Si4 0.00017 -0.00022 0.00009
Si5 -0.00055 0.00069 0.00155
Si6 0.00055 -0.00069 -0.00155
Si7 0.00012 -0.00002 0.00076
Si8 -0.00012 0.00002 -0.00076
Si9 0.00026 0.00060 -0.00222
Si10 -0.00026 -0.00060 0.00222
Si11 0.00016 0.00094 0.00145
Si12 -0.00016 -0.00094 -0.00145
Ni1 0.00027 0.00171 -0.00136
Ni2 -0.00027 -0.00171 0.00136
Ni3 0.00006 -0.00073 0.00063
Ni4 0.00063 0.00058 -0.00044
Ni5 0.00016 0.00183 0.00066
Ni6 -0.00016 -0.00183 -0.00066
Ni7 0.00139 0.00055 -0.00263
Ni8 -0.00139 -0.00055 0.00263
Ni9 -0.00006 0.00073 -0.00063
Ni10 -0.00063 -0.00058 0.00044
Ni11 -0.00025 0.00123 0.00144
Ni12 0.00025 -0.00123 -0.00144
In1 -0.00032 0.00029 0.00134
In2 0.00032 -0.00029 -0.00134
In3 0.00022 0.00009 0.00026
In4 -0.00022 -0.00009 -0.00026
In5 0.00006 -0.00024 0.00057
In6 -0.00006 0.00024 -0.00057
In7 -0.00023 0.00029 -0.00037
In8 0.00023 -0.00029 0.00037

Si1 moved by 0.01500 0.00000 0.00000; energy -122683.984211
Si1 -0.20889 -0.00033 0.00112
Si2 -0.00017 0.00045 -0.00053
Si3 -0.00009 0.00023 -0.00009
Si4 0.00514 -0.00022 0.00013
Si5 0.00286 0.00072 0.00155
Si6 0.00045 -0.00069 -0.00157
Si7 0.00007 -0.00002 0.00077
Si8 0.01965 0.00005 -0.00086
Si9 0.00121 0.00059 -0.00226
Si10 -0.00027 -0.00060 0.00224
Si11 0.00013 0.00094 0.00144
Si12 0.00073 -0.00094 -0.00141
Ni1 0.03960 0.00185 0.00012
Ni2 -0.00024 -0.00171 0.00139
Ni3 0.08022 -0.00251 -0.00056
Ni4 0.05539 0.00206 -0.00133
Ni5 0.00020 0.00183 0.00068
Ni6 0.00146 -0.00184 -0.00062
Ni7 0.00137 0.00056 -0.00264
Ni8 -0.00022 -0.00057 0.00262
Ni9 0.00000 0.00073 -0.00064
Ni10 -0.00063 -0.00059 0.00044
Ni11 0.00047 0.00124 0.00145
Ni12 0.00026 -0.00124 -0.00144
In1 0.00000 0.00030 0.00135
In2 0.00086 -0.00029 -0.00133
In3 0.00039 0.00009 0.00027
In4 -0.00030 -0.00009 -0.00028
In5 0.00012 -0.00025 0.00058
In6 -0.00013 0.00024 -0.00058
In7 -0.00023 0.00030 -0.00037
In8 0.00058 -0.00030 0.00037

Si1 moved by -0.01500 0.00000 0.00000; energy -122683.984207
Si1 0.20901 -0.00009 0.00129
Si2 0.00005 0.00045 -0.00053
Si3 -0.00025 0.00023 -0.00009
Si4 -0.00481 -0.00024 0.00017
Si5 -0.00396 0.00071 0.00155
Si6 0.00065 -0.00069 -0.00155
Si7 0.00017 -0.00002 0.00075
Si8 -0.01989 0.00001 -0.00085
Si9 -0.00069 0.00062 -0.00222
Si10 -0.00025 -0.00061 0.00221
Si11 0.00019 0.00095 0.00145
Si12 -0.00104 -0.00096 -0.00146
Ni1 -0.03907 0.00183 0.00002
Ni2 -0.00029 -0.00171 0.00135
Ni3 -0.08009 -0.00264 -0.00070
Ni4 -0.05413 0.00199 -0.00132
Ni5 0.00012 0.00183 0.00065
Ni6 -0.00178 -0.00184 -0.00061
Ni7 0.00140 0.00054 -0.00262
Ni8 -0.00255 -0.00056 0.00262
Ni9 -0.00013 0.00073 -0.00062
Ni10 -0.00062 -0.00058 0.00045
Ni11 -0.00098 0.00124 0.00147
Ni12 0.00024 -0.00122 -0.00144
In1 -0.00064 0.00028 0.00134
In2 -0.00022 -0.00029 -0.00136
In3 0.00004 0.00009 0.00027
In4 -0.00014 -0.00009 -0.00024
In5 -0.00001 -0.00024 0.00057
In6 0.00001 0.00025 -0.00057
In7 -0.00023 0.00029 -0.00037
In8 -0.00012 -0.00029 0.00037

Si1 moved by 0.00000 0.01500 -0.00004; energy -122683.985112
Si1 -0.00009 -0.08947 -0.02229
Si2 -0.00006 0.00053 -0.00046
Si3 -0.00016 0.00020 -0.00019
Si4 0.00018 0.01089 0.00168
Si5 -0.00054 0.00434 0.00830
Si6 0.00053 -0.00090 -0.00124
Si7 0.00013 0.00001 0.00058
Si8 -0.00012 0.02089 0.00446
Si9 0.00024 -0.00111 -0.00315
Si10 -0.00026 -0.00053 0.00221
Si11 0.00015 0.00093 0.00104
Si12 -0.00016 -0.00121 -0.00109
Ni1 0.00030 0.00401 -0.00339
Ni2 -0.00026 -0.00167 0.00094
Ni3 0.00012 0.02779 0.01766
Ni4 0.00070 0.02640 -0.01093
Ni5 0.00015 0.00187 0.00120
Ni6 -0.00015 -0.00399 0.00189
Ni7 0.00138 0.00045 -0.00219
Ni8 -0.00140 -0.00047 0.00389
Ni9 -0.00006 0.00069 -0.00060
Ni10 -0.00063 -0.00064 0.00060
Ni11 -0.00024 0.00200 0.00162
Ni12 0.00026 -0.00123 -0.00136
In1 -0.00030 0.00026 0.00173
In2 0.00031 0.00086 -0.00102
In3 0.00020 -0.00113 -0.00015
In4 -0.00022 -0.00009 0.00015
In5 0.00006 -0.00010 0.00070
In6 -0.00006 0.00063 -0.00076
In7 -0.00022 0.00026 -0.00039
In8 0.00023 -0.00047 0.00057

Si1 moved by 0.00000 -0.01500 0.00004; energy -122683.985095
Si1 0.00021 0.08892 0.02545
Si2 -0.00006 0.00036 -0.00059
Si3 -0.00018 0.00024 -0.00001
Si4 0.00015 -0.01132 -0.00138
Si5 -0.00056 -0.00306 -0.00518
Si6 0.00057 -0.00047 -0.00188
Si7 0.00011 -0.00004 0.00093
Si8 -0.00012 -0.02121 -0.00685
Si9 0.00027 0.00228 -0.00122
Si10 -0.00026 -0.00069 0.00223
Si11 0.00017 0.00095 0.00186
Si12 -0.00015 -0.00065 -0.00176
Ni1 0.00024 -0.00058 0.00057
Ni2 -0.00027 -0.00174 0.00180
Ni3 0.00000 -0.02971 -0.01717
Ni4 0.00055 -0.02455 0.00934
Ni5 0.00018 0.00180 0.00015
Ni6 -0.00017 0.00022 -0.00305
Ni7 0.00139 0.00065 -0.00307
Ni8 -0.00137 -0.00062 0.00132
Ni9 -0.00006 0.00078 -0.00065
Ni10 -0.00063 -0.00054 0.00028
Ni11 -0.00026 0.00042 0.00127
Ni12 0.00025 -0.00122 -0.00151
In1 -0.00034 0.00032 0.00095
In2 0.00033 -0.00140 -0.00166
In3 0.00023 0.00130 0.00061
In4 -0.00021 -0.00010 -0.00067
In5 0.00005 -0.00040 0.00044
In6 -0.00005 -0.00015 -0.00039
In7 -0.00024 0.00033 -0.00036
In8 0.00023 -0.00011 0.00021

Si1 moved by 0.00101 0.00122 0.01492; energy -122683.984885
Si1 -0.01395 -0.03163 -0.10064
Si2 -0.00007 0.00052 -0.00027
Si3 -0.00016 0.00006 -0.00060
Si4 0.00052 0.00242 -0.00840
Si5 -0.00029 0.01011 0.02496
Si6 0.00055 -0.00081 -0.00090
Si7 0.00013 -0.00027 0.00080
Si8 0.00120 0.00793 0.00793
Si9 0.00031 0.00063 0.01017
Si10 -0.00026 -0.00052 0.00191
Si11 0.00015 0.00097 0.00173
Si12 -0.00009 -0.00126 0.00002
Ni1 0.00317 0.00621 0.02182
Ni2 -0.00026 -0.00172 0.00118
Ni3 0.00528 0.01541 0.01491
Ni4 0.00418 -0.00660 0.01267
Ni5 0.00015 0.00169 0.00197
Ni6 -0.00004 -0.00351 0.00314
Ni7 0.00138 0.00072 -0.00273
Ni8 -0.00131 -0.00126 0.00582
Ni9 -0.00006 0.00090 -0.00058
Ni10 -0.00063 -0.00055 0.00005
Ni11 -0.00021 0.00086 0.00212
Ni12 0.00025 -0.00125 -0.00118
In1 -0.00031 -0.00038 0.00055
In2 0.00037 0.00016 0.00019
In3 0.00022 0.00051 0.00401
In4 -0.00023 0.00048 0.00001
In5 0.00007 -0.00031 0.00015
In6 -0.00008 0.00035 -0.00068
In7 -0.00021 0.00016 -0.00051
In8 0.00024 -0.00003 0.00040

Si1 moved by -0.00101 -0.00122 -0.01492; energy -122683.985118
Si1 0.01426 0.03102 0.09909
Si2 -0.00005 0.00038 -0.00078
Si3 -0.00017 0.00039 0.00040
Si4 -0.00018 -0.00273 0.00839
Si5 -0.00080 -0.00829 -0.02095
Si6 0.00055 -0.00056 -0.00221
Si7 0.00011 0.00022 0.00072
Si8 -0.00145 -0.00832 -0.00984
Si9 0.00021 0.00060 -0.01472
Si10 -0.00025 -0.00068 0.00253
Si11 0.00016 0.00091 0.00116
Si12 -0.00023 -0.00055 -0.00294
Ni1 -0.00223 -0.00261 -0.02341
Ni2 -0.00027 -0.00170 0.00156
Ni3 -0.00554 -0.01721 -0.01345
Ni4 -0.00314 0.00787 -0.01351
Ni5 0.00017 0.00197 -0.00062
Ni6 -0.00027 -0.00059 -0.00355
Ni7 0.00139 0.00039 -0.00252
Ni8 -0.00147 0.00015 -0.00057
Ni9 -0.00006 0.00057 -0.00068
Ni10 -0.00063 -0.00062 0.00084
Ni11 -0.00029 0.00156 0.00077
Ni12 0.00026 -0.00121 -0.00169
In1 -0.00033 0.00093 0.00210
In2 0.00027 -0.00072 -0.00283
In3 0.00022 -0.00031 -0.00341
In4 -0.00020 -0.00066 -0.00052
In5 0.00004 -0.00018 0.00100
In6 -0.00003 0.00014 -0.00048
In7 -0.00024 0.00042 -0.00025
In8 0.00021 -0.00057 0.00035

Si3 moved by 0.01500 0.00000 0.00000; energy -122683.984864
Si1 0.00014 -0.00044 0.00052
Si2 0.00492 0.00042 -0.00057
Si3 -0.12180 0.00088 0.00244
Si4 0.00012 -0.00023 0.00010
Si5 -0.00063 0.00069 0.00156
Si6 0.03723 0.00017 -0.00221
Si7 0.00133 -0.00004 0.00079
Si8 -0.00006 0.00001 -0.00078
Si9 0.00024 0.00060 -0.00223
Si10 -0.00044 -0.00059 0.00220
Si11 0.00018 0.00094 0.00144
Si12 -0.00011 -0.00093 -0.00144
Ni1 0.00023 0.00170 -0.00135
Ni2 -0.00610 -0.00188 0.00134
Ni3 0.00004 -0.00073 0.00065
Ni4 0.00058 0.00058 -0.00044
Ni5 0.07250 0.00054 -0.00079
Ni6 -0.00026 -0.00183 -0.00068
Ni7 0.00296 0.00055 -0.00266
Ni8 -0.00139 -0.00055 0.00263
Ni9 0.00146 0.00076 -0.00083
Ni10 0.00608 -0.00061 0.00034
Ni11 -0.00026 0.00122 0.00144
Ni12 0.00018 -0.00122 -0.00143
In1 0.00003 0.00029 0.00132
In2 -0.00020 -0.00028 -0.00134
In3 0.00012 0.00009 0.00026
In4 0.00307 -0.00012 -0.00025
In5 0.00008 -0.00023 0.00058
In6 -0.00020 0.00025 -0.00058
In7 -0.00028 0.00029 -0.00037
In8 0.00024 -0.00031 0.00036

Si3 moved by -0.01500 0.00000 0.00000; energy -122683.984862
Si1 -0.00002 -0.00046 0.00052
Si2 -0.00504 0.00039 -0.00059
Si3 0.12146 0.00086 0.00237
Si4 0.00021 -0.00022 0.00009
Si5 -0.00047 0.00069 0.00156
Si6 -0.03613 0.00016 -0.00223
Si7 -0.00109 -0.00001 0.00080
Si8 -0.00018 0.00003 -0.00075
Si9 0.00028 0.00060 -0.00222
Si10 -0.00008 -0.00059 0.00218
Si11 0.00013 0.00095 0.00146
Si12 -0.00020 -0.00096 -0.00145
Ni1 0.00031 0.00171 -0.00135
Ni2 0.00557 -0.00189 0.00137
Ni3 0.00008 -0.00073 0.00062
Ni4 0.00067 0.00059 -0.00045
Ni5 -0.07218 0.00057 -0.00078
Ni6 -0.00006 -0.00183 -0.00067
Ni7 -0.00020 0.00055 -0.00270
Ni8 -0.00138 -0.00055 0.00262
Ni9 -0.00158 0.00078 -0.00077
Ni10 -0.00734 -0.00061 0.00037
Ni11 -0.00024 0.00123 0.00144
Ni12 0.00033 -0.00124 -0.00144
In1 -0.00068 0.00030 0.00133
In2 0.00084 -0.00029 -0.00135
In3 0.00031 0.00009 0.00025
In4 -0.00350 -0.00013 -0.00024
In5 0.00003 -0.00026 0.00057
In6 0.00008 0.00024 -0.00058
In7 -0.00017 0.00029 -0.00037
In8 0.00022 -0.00027 0.00038

Si3 moved by 0.00000 0.01500 -0.00004; energy -122683.984450
Si1 0.00006 -0.00047 0.00036
Si2 -0.00005 0.01156 0.00122
Si3 -0.00019 -0.17918 0.00318
Si4 0.00016 -0.00026 0.00000
Si5 -0.00054 0.00108 0.00207
Si6 0.00055 0.02106 -0.02115
Si7 0.00012 -0.00209 0.00101
Si8 -0.00013 0.00001 -0.00073
Si9 0.00026 0.00058 -0.00209
Si10 -0.00026 0.00300 0.00066
Si11 0.00015 0.00125 0.00195
Si12 -0.00015 -0.00090 -0.00138
Ni1 0.00026 0.00169 -0.00106
Ni2 -0.00026 0.08505 0.00058
Ni3 0.00006 -0.00071 0.00074
Ni4 0.00062 0.00056 -0.00036
Ni5 0.00014 0.02817 0.02596
Ni6 -0.00015 -0.00193 -0.00109
Ni7 0.00138 0.00162 -0.00242
Ni8 -0.00138 -0.00050 0.00232
Ni9 -0.00005 0.01383 -0.02342
Ni10 -0.00061 0.01118 0.01172
Ni11 -0.00026 0.00119 0.00141
Ni12 0.00025 -0.00144 -0.00163
In1 -0.00032 -0.00011 0.00217
In2 0.00032 -0.00028 -0.00134
In3 0.00022 -0.00001 0.00013
In4 -0.00021 0.00619 0.00138
In5 0.00006 -0.00034 0.00049
In6 -0.00006 0.00040 -0.00071
In7 -0.00022 0.00007 -0.00040
In8 0.00022 -0.00027 0.00041

Si3 moved by 0.00000 -0.01500 0.00004; energy -122683.984425
Si1 0.00006 -0.00043 0.00068
Si2 -0.00007 -0.01066 -0.00217
Si3 -0.00014 0.17727 -0.00271
Si4 0.00017 -0.00018 0.00019
Si5 -0.00056 0.00029 0.00102
Si6 0.00055 -0.02219 0.01748
Si7 0.00013 0.00202 0.00041
Si8 -0.00011 0.00003 -0.00079
Si9 0.00025 0.00063 -0.00235
Si10 -0.00026 -0.00417 0.00380
Si11 0.00017 0.00062 0.00095
Si12 -0.00017 -0.00099 -0.00152
Ni1 0.00027 0.00173 -0.00167
Ni2 -0.00027 -0.08639 0.00141
Ni3 0.00006 -0.00076 0.00052
Ni4 0.00063 0.00061 -0.00052
Ni5 0.00018 -0.02473 -0.02539
Ni6 -0.00017 -0.00173 -0.00024
Ni7 0.00139 -0.00052 -0.00289
Ni8 -0.00139 -0.00061 0.00294
Ni9 -0.00007 -0.01238 0.02298
Ni10 -0.00064 -0.01211 -0.01011
Ni11 -0.00025 0.00126 0.00146
Ni12 0.00025 -0.00101 -0.00125
In1 -0.00032 0.00070 0.00054
In2 0.00032 -0.00028 -0.00137
In3 0.00022 0.00020 0.00036
In4 -0.00022 -0.00638 -0.00197
In5 0.00005 -0.00014 0.00066
In6 -0.00005 0.00009 -0.00044
In7 -0.00023 0.00052 -0.00035
In8 0.00024 -0.00032 0.00033

Si3 moved by 0.00101 0.00122 0.01492; energy -122683.984732
Si1 0.00007 -0.00054 0.00002
Si2 0.00026 0.00282 -0.00897
Si3 -0.00793 -0.01131 -0.15106
Si4 0.00016 -0.00032 0.00023
Si5 -0.00056 0.00061 0.00240
Si6 0.00293 -0.01401 0.01273
Si7 0.00018 -0.00067 0.01350
Si8 -0.00010 0.00020 -0.00082
Si9 0.00025 0.00060 -0.00217
Si10 -0.00028 -0.00163 0.01372
Si11 0.00016 0.00128 0.00280
Si12 -0.00015 -0.00114 -0.00158
Ni1 0.00026 0.00213 -0.00071
Ni2 -0.00065 0.00496 0.00681
Ni3 0.00006 -0.00055 0.00103
Ni4 0.00061 0.00060 -0.00038
Ni5 0.00478 0.02533 0.02777
Ni6 -0.00016 -0.00192 -0.00087
Ni7 0.00149 0.00082 -0.00115
Ni8 -0.00138 -0.00075 0.00279
Ni9 0.00000 -0.01900 0.04423
Ni10 -0.00016 0.01115 0.02463
Ni11 -0.00026 0.00123 0.00135
Ni12 0.00024 -0.00099 -0.00217
In1 -0.00029 -0.00035 0.00642
In2 0.00028 0.00012 -0.00016
In3 0.00021 -0.00020 0.00041
In4 -0.00001 0.00157 0.00906
In5 0.00005 -0.00029 0.00051
In6 -0.00006 0.00024 -0.00054
In7 -0.00023 0.00023 -0.00033
In8 0.00023 -0.00023 0.00051

Si3 moved by -0.00101 -0.00122 -0.01492; energy -122683.984575
Si1 0.00006 -0.00036 0.00103
Si2 -0.00037 -0.00198 0.00779
Si3 0.00828 0.01279 0.14597
Si4 0.00017 -0.00013 -0.00004
Si5 -0.00054 0.00077 0.00069
Si6 -0.00200 0.01310 -0.01576
Si7 0.00006 0.00063 -0.01187
Si8 -0.00014 -0.00016 -0.00071
Si9 0.00027 0.00061 -0.00228
Si10 -0.00024 0.00043 -0.00902
Si11 0.00015 0.00058 0.00010
Si12 -0.00016 -0.00074 -0.00131
Ni1 0.00028 0.00129 -0.00205
Ni2 0.00011 -0.00865 -0.00377
Ni3 0.00007 -0.00091 0.00022
Ni4 0.00064 0.00056 -0.00049
Ni5 -0.00491 -0.02243 -0.02671
Ni6 -0.00016 -0.00175 -0.00045
Ni7 0.00129 0.00029 -0.00414
Ni8 -0.00139 -0.00036 0.00248
Ni9 -0.00017 0.01871 -0.04264
Ni10 -0.00110 -0.01090 -0.02159
Ni11 -0.00024 0.00123 0.00152
Ni12 0.00026 -0.00143 -0.00071
In1 -0.00035 0.00098 -0.00387
In2 0.00036 -0.00069 -0.00257
In3 0.00022 0.00038 0.00006
In4 -0.00043 -0.00190 -0.00972
In5 0.00006 -0.00019 0.00065
In6 -0.00005 0.00024 -0.00062
In7 -0.00022 0.00036 -0.00043
In8 0.00022 -0.00036 0.00023

Si5 moved by 0.01500 0.00000 0.00000; energy -122683.984777
Si1 0.00347 -0.00043 0.00054
Si2 -0.00016 0.00042 -0.00051
Si3 -0.00025 0.00023 -0.00010
Si4 0.03685 0.00054 -0.00058
Si5 -0.13310 0.00186 0.00339
Si6 0.00111 -0.00068 -0.00154
Si7 0.00005 -0.00001 0.00078
Si8 0.00120 0.00002 -0.00076
Si9 0.00018 0.00061 -0.00223
Si10 -0.00022 -0.00061 0.00225
Si11 0.00013 0.00092 0.00145
Si12 -0.00045 -0.00093 -0.00145
Ni1 0.07847 0.00026 -0.00282
Ni2 -0.00035 -0.00170 0.00139
Ni3 -0.00233 -0.00076 0.00061
Ni4 0.00231 0.00056 -0.00042
Ni5 -0.00033 0.00183 0.00068
Ni6 -0.00161 -0.00200 -0.00065
Ni7 0.00130 0.00057 -0.00265
Ni8 -0.00134 -0.00055 0.00262
Ni9 0.00005 0.00073 -0.00063
Ni10 -0.00055 -0.00057 0.00042
Ni11 0.00024 0.00123 0.00143
Ni12 0.00031 -0.00124 -0.00144
In1 0.00137 0.00027 0.00134
In2 -0.00048 -0.00033 -0.00149
In3 0.01418 -0.00014 0.00061
In4 -0.00008 -0.00010 -0.00023
In5 0.00000 -0.00024 0.00057
In6 -0.00005 0.00022 -0.00057
In7 -0.00026 0.00032 -0.00037
In8 0.00035 -0.00030 0.00036

Si5 moved by -0.01500 0.00000 0.00000; energy -122683.984787
Si1 -0.00335 -0.00046 0.00049
Si2 0.00004 0.00047 -0.00054
Si3 -0.00009 0.00021 -0.00010
Si4 -0.03652 0.00056 -0.00060
Si5 0.13200 0.00180 0.00344
Si6 -0.00001 -0.00066 -0.00153
Si7 0.00019 -0.00004 0.00075
Si8 -0.00145 0.00003 -0.00077
Si9 0.00034 0.00060 -0.00223
Si10 -0.00030 -0.00060 0.00220
Si11 0.00019 0.00096 0.00145
Si12 0.00014 -0.00096 -0.00142
Ni1 -0.07793 0.00029 -0.00280
Ni2 -0.00019 -0.00172 0.00136
Ni3 0.00245 -0.00074 0.00063
Ni4 -0.00105 0.00057 -0.00042
Ni5 0.00065 0.00183 0.00065
Ni6 0.00129 -0.00200 -0.00063
Ni7 0.00147 0.00053 -0.00262
Ni8 -0.00143 -0.00055 0.00261
Ni9 -0.00017 0.00074 -0.00062
Ni10 -0.00071 -0.00059 0.00046
Ni11 -0.00074 0.00123 0.00144
Ni12 0.00019 -0.00122 -0.00144
In1 -0.00201 0.00028 0.00133
In2 0.00112 -0.00030 -0.00143
In3 -0.01375 -0.00015 0.00055
In4 -0.00035 -0.00009 -0.00025
In5 0.00012 -0.00025 0.00059
In6 -0.00007 0.00026 -0.00058
In7 -0.00020 0.00027 -0.00038
In8 0.00011 -0.00028 0.00038

Si5 moved by 0.00000 0.01500 -0.00004; energy -122683.984547
Si1 0.00006 0.00328 0.00931
Si2 -0.00006 0.00023 -0.00064
Si3 -0.00016 0.00061 -0.00021
Si4 0.00018 0.02150 -0.01570
Si5 -0.00055 -0.17098 -0.01184
Si6 0.00054 -0.00076 -0.00313
Si7 0.00012 0.00004 0.00087
Si8 -0.00012 -0.00009 -0.00096
Si9 0.00026 0.00082 -0.00147
Si10 -0.00026 -0.00054 0.00213
Si11 0.00017 0.00097 0.00149
Si12 -0.00016 -0.00109 -0.00135
Ni1 0.00026 0.03079 0.02247
Ni2 -0.00027 -0.00162 0.00131
Ni3 0.00005 0.00154 0.00226
Ni4 0.00062 0.00193 -0.00090
Ni5 0.00016 0.00184 0.00191
Ni6 -0.00015 0.09342 -0.00826
Ni7 0.00139 0.00050 -0.00280
Ni8 -0.00138 -0.00074 0.00172
Ni9 -0.00005 0.00071 -0.00105
Ni10 -0.00064 -0.00073 0.00081
Ni11 -0.00026 0.00116 0.00103
Ni12 0.00025 -0.00119 -0.00142
In1 -0.00032 0.00075 0.00090
In2 0.00032 0.00507 0.01707
In3 0.00020 0.01237 -0.01161
In4 -0.00021 0.00029 -0.00176
In5 0.00006 -0.00022 0.00048
In6 -0.00006 0.00021 -0.00056
In7 -0.00022 0.00028 -0.00036
In8 0.00022 -0.00036 0.00027

Si5 moved by 0.00000 -0.01500 0.00004; energy -122683.984449
Si1 0.00006 -0.00413 -0.00845
Si2 -0.00006 0.00066 -0.00042
Si3 -0.00017 -0.00017 0.00002
Si4 0.00015 -0.02177 0.01521
Si5 -0.00056 0.16958 0.01637
Si6 0.00056 -0.00058 0.00005
Si7 0.00012 -0.00008 0.00066
Si8 -0.00012 0.00021 -0.00051
Si9 0.00025 0.00038 -0.00294
Si10 -0.00025 -0.00067 0.00233
Si11 0.00015 0.00092 0.00140
Si12 -0.00015 -0.00079 -0.00154
Ni1 0.00028 -0.02755 -0.02590
Ni2 -0.00027 -0.00179 0.00147
Ni3 0.00007 -0.00300 -0.00110
Ni4 0.00063 -0.00079 0.00004
Ni5 0.00016 0.00182 -0.00059
Ni6 -0.00017 -0.09429 0.00631
Ni7 0.00138 0.00060 -0.00248
Ni8 -0.00139 -0.00035 0.00355
Ni9 -0.00007 0.00076 -0.00020
Ni10 -0.00062 -0.00043 0.00008
Ni11 -0.00024 0.00129 0.00183
Ni12 0.00026 -0.00127 -0.00146
In1 -0.00032 -0.00016 0.00179
In2 0.00032 -0.00581 -0.01942
In3 0.00023 -0.01218 0.01247
In4 -0.00022 -0.00049 0.00125
In5 0.00005 -0.00027 0.00067
In6 -0.00005 0.00027 -0.00058
In7 -0.00023 0.00032 -0.00039
In8 0.00023 -0.00023 0.00048

Si5 moved by 0.00101 0.00122 0.01492; energy -122683.985008
Si1 0.00029 0.00633 0.02315
Si2 -0.00008 0.00075 0.00009
Si3 -0.00017 0.00078 0.00072
Si4 0.00254 -0.01730 0.01472
Si5 -0.00920 -0.02747 -0.10913
Si6 0.00059 -0.00227 -0.00448
Si7 0.00010 -0.00014 0.00037
Si8 -0.00002 0.00065 0.00061
Si9 0.00024 0.00102 -0.00101
Si10 -0.00025 -0.00066 0.00186
Si11 0.00015 0.00103 0.00196
Si12 -0.00017 -0.00085 -0.00199
Ni1 0.00533 0.02145 0.02031
Ni2 -0.00027 -0.00178 0.00159
Ni3 -0.00012 0.00061 -0.00135
Ni4 0.00072 0.00155 0.00618
Ni5 0.00012 0.00188 0.00030
Ni6 -0.00027 0.01048 -0.00080
Ni7 0.00137 0.00066 -0.00232
Ni8 -0.00137 -0.00206 0.00441
Ni9 -0.00003 0.00011 -0.00140
Ni10 -0.00060 -0.00029 0.00068
Ni11 -0.00021 0.00093 0.00043
Ni12 0.00027 -0.00097 -0.00134
In1 -0.00022 -0.00030 0.00273
In2 0.00025 0.01799 0.03388
In3 0.00122 -0.01241 0.00991
In4 -0.00021 0.00054 -0.00056
In5 0.00005 -0.00014 0.00039
In6 -0.00006 0.00014 -0.00027
In7 -0.00023 0.00032 -0.00047
In8 0.00024 -0.00058 0.00083

Si5 moved by -0.00101 -0.00122 -0.01492; energy -122683.984861
Si1 -0.00016 -0.00783 -0.02312
Si2 -0.00004 0.00014 -0.00116
Si3 -0.00016 -0.00033 -0.00088
Si4 -0.00239 0.01750 -0.01440
Si5 0.00862 0.02904 0.11033
Si6 0.00052 0.00093 0.00146
Si7 0.00014 0.00009 0.00115
Si8 -0.00022 -0.00049 -0.00222
Si9 0.00028 0.00017 -0.00346
Si10 -0.00026 -0.00055 0.00260
Si11 0.00017 0.00085 0.00091
Si12 -0.00015 -0.00105 -0.00094
Ni1 -0.00521 -0.01867 -0.02317
Ni2 -0.00027 -0.00165 0.00112
Ni3 0.00024 -0.00210 0.00250
Ni4 0.00054 -0.00039 -0.00694
Ni5 0.00020 0.00178 0.00094
Ni6 -0.00005 -0.01458 -0.00011
Ni7 0.00140 0.00044 -0.00294
Ni8 -0.00140 0.00098 0.00088
Ni9 -0.00009 0.00138 0.00017
Ni10 -0.00065 -0.00089 0.00020
Ni11 -0.00029 0.00152 0.00249
Ni12 0.00024 -0.00149 -0.00155
In1 -0.00042 0.00085 0.00000
In2 0.00036 -0.01744 -0.03414
In3 -0.00070 0.01227 -0.00929
In4 -0.00022 -0.00075 0.00001
In5 0.00006 -0.00034 0.00080
In6 -0.00005 0.00035 -0.00089
In7 -0.00023 0.00026 -0.00027
In8 0.00021 -0.00002 -0.00009

Si7 moved by 0.01500 0.00000 0.00000; energy -122683.984204
Si1 0.00001 -0.00044 0.00054
Si2 0.01971 0.00046 -0.00061
Si3 0.00104 0.00022 -0.00013
Si4 0.00023 -0.00023 0.00011
Si5 -0.00062 0.00069 0.00154
Si6 0.00188 -0.00068 -0.00151
Si7 -0.20946 0.00030 0.00135
Si8 -0.00013 0.00002 -0.00078
Si9 0.00021 0.00061 -0.00222
Si10 0.00364 -0.00063 0.00227
Si11 0.00350 0.00097 0.00147
Si12 -0.00012 -0.00094 -0.00146
Ni1 0.00031 0.00171 -0.00136
Ni2 0.00104 -0.00173 0.00134
Ni3 0.00010 -0.00074 0.00063
Ni4 0.00063 0.00059 -0.00044
Ni5 0.00102 0.00184 0.00067
Ni6 -0.00016 -0.00183 -0.00066
Ni7 0.04493 0.00071 -0.00109
Ni8 -0.00138 -0.00056 0.00265
Ni9 0.07868 -0.00110 -0.00190
Ni10 0.05157 0.00074 -0.00037
Ni11 -0.00026 0.00123 0.00144
Ni12 0.00224 -0.00123 -0.00142
In1 -0.00019 0.00028 0.00134
In2 0.00042 -0.00028 -0.00134
In3 0.00021 0.00009 0.00026
In4 0.00001 -0.00009 -0.00027
In5 0.00000 -0.00023 0.00058
In6 0.00007 0.00023 -0.00060
In7 0.00063 0.00029 -0.00035
In8 0.00026 -0.00029 0.00036

Si7 moved by -0.01500 0.00000 0.00000; energy -122683.984204
Si1 0.00011 -0.00046 0.00051
Si2 -0.01983 0.00046 -0.00061
Si3 -0.00138 0.00023 -0.00010
Si4 0.00011 -0.00022 0.00008
Si5 -0.00048 0.00069 0.00157
Si6 -0.00077 -0.00068 -0.00154
Si7 0.20971 0.00008 0.00141
Si8 -0.00012 0.00003 -0.00074
Si9 0.00030 0.00059 -0.00222
Si10 -0.00416 -0.00060 0.00227
Si11 -0.00319 0.00098 0.00142
Si12 -0.00020 -0.00094 -0.00143
Ni1 0.00023 0.00171 -0.00137
Ni2 -0.00158 -0.00172 0.00137
Ni3 0.00002 -0.00072 0.00064
Ni4 0.00063 0.00058 -0.00044
Ni5 -0.00070 0.00185 0.00069
Ni6 -0.00016 -0.00183 -0.00067
Ni7 -0.04216 0.00068 -0.00110
Ni8 -0.00139 -0.00055 0.00261
Ni9 -0.07880 -0.00106 -0.00188
Ni10 -0.05283 0.00091 -0.00050
Ni11 -0.00024 0.00122 0.00143
Ni12 -0.00174 -0.00122 -0.00138
In1 -0.00045 0.00029 0.00134
In2 0.00023 -0.00030 -0.00134
In3 0.00023 0.00009 0.00026
In4 -0.00044 -0.00010 -0.00025
In5 0.00012 -0.00024 0.00056
In6 -0.00019 0.00026 -0.00057
In7 -0.00109 0.00029 -0.00038
In8 0.00019 -0.00029 0.00039

Si7 moved by 0.00000 0.01500 -0.00004; energy -122683.985143
Si1 0.00006 -0.00042 0.00028
Si2 -0.00004 0.02133 0.00541
Si3 -0.00018 -0.00184 -0.00058
Si4 0.00016 -0.00023 0.00028
Si5 -0.00053 0.00075 0.00143
Si6 0.00055 -0.00083 -0.00092
Si7 0.00021 -0.08613 -0.02436
Si8 -0.00012 -0.00001 -0.00063
Si9 0.00027 0.00058 -0.00214
Si10 -0.00025 0.00990 0.00405
Si11 0.00017 0.00479 0.00832
Si12 -0.00016 -0.00097 -0.00134
Ni1 0.00027 0.00164 -0.00109
Ni2 -0.00030 -0.00177 0.00226
Ni3 0.00006 -0.00068 0.00064
Ni4 0.00063 0.00056 -0.00033
Ni5 0.00016 0.00238 0.00137
Ni6 -0.00015 -0.00189 -0.00115
Ni7 0.00138 0.00248 -0.00449
Ni8 -0.00139 -0.00039 0.00262
Ni9 -0.00009 0.02911 0.01647
Ni10 -0.00068 0.02401 -0.00959
Ni11 -0.00025 0.00117 0.00124
Ni12 0.00024 -0.00325 0.00246
In1 -0.00032 -0.00025 0.00135
In2 0.00031 -0.00022 -0.00157
In3 0.00022 0.00005 -0.00002
In4 -0.00021 0.00036 -0.00056
In5 0.00006 -0.00065 0.00098
In6 -0.00006 0.00023 -0.00040
In7 -0.00023 0.00059 -0.00042
In8 0.00022 -0.00040 0.00041

Si7 moved by 0.00000 -0.01500 0.00004; energy -122683.985111
Si1 0.00006 -0.00047 0.00078
Si2 -0.00008 -0.02079 -0.00741
Si3 -0.00015 0.00228 0.00047
Si4 0.00018 -0.00021 -0.00009
Si5 -0.00057 0.00063 0.00168
Si6 0.00056 -0.00054 -0.00209
Si7 0.00004 0.08643 0.02791
Si8 -0.00012 0.00004 -0.00088
Si9 0.00025 0.00062 -0.00230
Si10 -0.00027 -0.01109 0.00050
Si11 0.00015 -0.00302 -0.00534
Si12 -0.00016 -0.00090 -0.00155
Ni1 0.00027 0.00178 -0.00164
Ni2 -0.00024 -0.00166 0.00042
Ni3 0.00006 -0.00079 0.00061
Ni4 0.00062 0.00061 -0.00055
Ni5 0.00016 0.00125 -0.00006
Ni6 -0.00017 -0.00177 -0.00017
Ni7 0.00139 -0.00139 -0.00088
Ni8 -0.00138 -0.00071 0.00263
Ni9 -0.00003 -0.02804 -0.01846
Ni10 -0.00057 -0.02452 0.00978
Ni11 -0.00025 0.00128 0.00163
Ni12 0.00026 0.00068 -0.00518
In1 -0.00032 0.00079 0.00131
In2 0.00033 -0.00035 -0.00111
In3 0.00022 0.00015 0.00054
In4 -0.00023 -0.00053 0.00008
In5 0.00005 0.00017 0.00018
In6 -0.00005 0.00029 -0.00076
In7 -0.00022 -0.00001 -0.00037
In8 0.00023 -0.00019 0.00033

Si7 moved by 0.00101 0.00122 0.01492; energy -122683.984956
Si1 0.00007 -0.00062 0.00057
Si2 0.00125 0.00758 0.00820
Si3 -0.00009 0.00041 0.01246
Si4 0.00016 -0.00019 0.00006
Si5 -0.00054 0.00080 0.00114
Si6 0.00064 -0.00088 -0.00005
Si7 -0.01387 -0.03323 -0.10288
Si8 -0.00014 0.00014 -0.00077
Si9 0.00027 0.00045 -0.00231
Si10 0.00001 0.00212 -0.00546
Si11 0.00041 0.01118 0.02505
Si12 -0.00017 -0.00053 -0.00134
Ni1 0.00027 0.00161 -0.00112
Ni2 -0.00018 -0.00230 0.00397
Ni3 0.00006 -0.00065 0.00060
Ni4 0.00062 0.00054 -0.00061
Ni5 0.00019 0.00142 0.00106
Ni6 -0.00015 -0.00188 -0.00042
Ni7 0.00451 0.00681 0.02406
Ni8 -0.00139 -0.00062 0.00191
Ni9 0.00504 0.01680 0.01431
Ni10 0.00279 -0.00729 0.01279
Ni11 -0.00026 0.00115 0.00220
Ni12 0.00042 -0.00309 0.00291
In1 -0.00031 0.00072 0.00095
In2 0.00032 -0.00017 -0.00166
In3 0.00022 0.00002 -0.00001
In4 -0.00021 -0.00013 -0.00029
In5 0.00009 -0.00093 0.00124
In6 -0.00008 0.00093 0.00028
In7 -0.00017 0.00008 0.00309
In8 0.00022 -0.00026 0.00005

Si7 moved by -0.00101 -0.00122 -0.01492; energy -122683.985006
Si1 0.00005 -0.00028 0.00050
Si2 -0.00139 -0.00716 -0.00968
Si3 -0.00024 0.00008 -0.01277
Si4 0.00018 -0.00026 0.00013
Si5 -0.00057 0.00059 0.00195
Si6 0.00046 -0.00042 -0.00301
Si7 0.01428 0.03343 0.10168
Si8 -0.00010 -0.00010 -0.00076
Si9 0.00025 0.00075 -0.00213
Si10 -0.00052 -0.00323 0.00968
Si11 -0.00010 -0.00874 -0.02121
Si12 -0.00015 -0.00133 -0.00154
Ni1 0.00026 0.00181 -0.00160
Ni2 -0.00036 -0.00112 -0.00127
Ni3 0.00007 -0.00082 0.00065
Ni4 0.00063 0.00063 -0.00028
Ni5 0.00013 0.00219 0.00025
Ni6 -0.00017 -0.00177 -0.00090
Ni7 -0.00132 -0.00550 -0.02815
Ni8 -0.00138 -0.00049 0.00332
Ni9 -0.00555 -0.01569 -0.01533
Ni10 -0.00425 0.00623 -0.01186
Ni11 -0.00024 0.00131 0.00067
Ni12 0.00010 0.00016 -0.00479
In1 -0.00033 -0.00015 0.00170
In2 0.00032 -0.00039 -0.00099
In3 0.00022 0.00018 0.00055
In4 -0.00023 -0.00008 -0.00022
In5 0.00002 0.00044 -0.00006
In6 -0.00003 -0.00044 -0.00145
In7 -0.00028 0.00050 -0.00377
In8 0.00024 -0.00033 0.00069

Si9 moved by 0.01500 0.00000 0.00000; energy -122683.984827
Si1 0.00101 -0.00047 0.00054
Si2 -0.00007 0.00045 -0.00053
Si3 -0.00018 0.00023 -0.00010
Si4 -0.00002 -0.00021 0.00005
Si5 -0.00063 0.00069 0.00154
Si6 0.00059 -0.00069 -0.00155
Si7 0.00008 -0.00002 0.00077
Si8 0.00378 0.00000 -0.00081
Si9 -0.12743 0.00121 0.00026
Si10 -0.00021 -0.00061 0.00222
Si11 0.00006 0.00093 0.00144
Si12 0.03952 -0.00001 -0.00211
Ni1 0.00179 0.00170 -0.00139
Ni2 -0.00025 -0.00171 0.00137
Ni3 0.00195 -0.00070 0.00049
Ni4 0.00721 0.00057 -0.00051
Ni5 0.00014 0.00183 0.00067
Ni6 -0.00026 -0.00182 -0.00066
Ni7 0.00145 0.00055 -0.00265
Ni8 -0.00630 -0.00072 0.00259
Ni9 -0.00012 0.00073 -0.00063
Ni10 -0.00060 -0.00058 0.00044
Ni11 0.07591 -0.00011 -0.00004
Ni12 0.00027 -0.00122 -0.00142
In1 -0.00041 0.00028 0.00134
In2 0.00016 -0.00029 -0.00134
In3 0.00021 0.00010 0.00027
In4 -0.00024 -0.00009 -0.00026
In5 0.00022 -0.00024 0.00055
In6 -0.00002 0.00023 -0.00057
In7 -0.00019 0.00031 -0.00036
In8 0.00257 -0.00032 0.00038

Si9 moved by -0.01500 0.00000 0.00000; energy -122683.984810
Si1 -0.00089 -0.00044 0.00056
Si2 -0.00005 0.00045 -0.00052
Si3 -0.00015 0.00022 -0.00008
Si4 0.00035 -0.00021 0.00006
Si5 -0.00047 0.00068 0.00157
Si6 0.00051 -0.00068 -0.00155
Si7 0.00017 -0.00003 0.00076
Si8 -0.00402 -0.00002 -0.00081
Si9 0.12794 0.00121 0.00035
Si10 -0.00031 -0.00060 0.00222
Si11 0.00025 0.00095 0.00146
Si12 -0.03983 -0.00002 -0.00217
Ni1 -0.00126 0.00171 -0.00143
Ni2 -0.00029 -0.00171 0.00136
Ni3 -0.00183 -0.00068 0.00049
Ni4 -0.00595 0.00055 -0.00051
Ni5 0.00018 0.00183 0.00065
Ni6 -0.00006 -0.00184 -0.00066
Ni7 0.00132 0.00055 -0.00261
Ni8 0.00353 -0.00071 0.00264
Ni9 0.00000 0.00073 -0.00063
Ni10 -0.00066 -0.00058 0.00044
Ni11 -0.07641 -0.00010 -0.00009
Ni12 0.00024 -0.00123 -0.00145
In1 -0.00023 0.00029 0.00134
In2 0.00048 -0.00029 -0.00136
In3 0.00022 0.00009 0.00024
In4 -0.00019 -0.00009 -0.00025
In5 -0.00011 -0.00023 0.00057
In6 -0.00010 0.00025 -0.00058
In7 -0.00026 0.00028 -0.00038
In8 -0.00211 -0.00033 0.00038

Si9 moved by 0.00000 0.01500 -0.00004; energy -122683.984455
Si1 0.00004 -0.00215 0.00059
Si2 -0.00006 0.00053 -0.00045
Si3 -0.00016 0.00020 -0.00009
Si4 0.00017 0.00338 -0.00126
Si5 -0.00055 0.00090 0.00195
Si6 0.00055 -0.00062 -0.00161
Si7 0.00013 -0.00005 0.00062
Si8 -0.00014 0.01052 0.00115
Si9 0.00023 -0.17778 0.00226
Si10 -0.00026 -0.00053 0.00218
Si11 0.00016 0.00082 0.00130
Si12 -0.00014 0.02259 -0.02271
Ni1 0.00028 0.00283 -0.00101
Ni2 -0.00026 -0.00167 0.00132
Ni3 0.00006 0.01040 -0.01936
Ni4 0.00062 0.01164 0.00840
Ni5 0.00015 0.00182 0.00073
Ni6 -0.00016 -0.00227 -0.00098
Ni7 0.00138 0.00059 -0.00243
Ni8 -0.00138 0.08668 0.00239
Ni9 -0.00006 0.00065 -0.00069
Ni10 -0.00063 -0.00061 0.00060
Ni11 -0.00023 0.02830 0.02696
Ni12 0.00025 -0.00115 -0.00142
In1 -0.00033 0.00035 0.00133
In2 0.00032 -0.00033 -0.00141
In3 0.00022 0.00011 0.00022
In4 -0.00022 -0.00014 -0.00024
In5 0.00005 0.00054 0.00159
In6 -0.00006 0.00054 -0.00033
In7 -0.00023 0.00033 -0.00032
In8 0.00023 0.00357 0.00073

Si9 moved by 0.00000 -0.01500 0.00004; energy -122683.984433
Si1 0.00008 0.00124 0.00036
Si2 -0.00006 0.00037 -0.00060
Si3 -0.00017 0.00025 -0.00009
Si4 0.00016 -0.00379 0.00146
Si5 -0.00056 0.00046 0.00115
Si6 0.00055 -0.00075 -0.00149
Si7 0.00011 0.00000 0.00091
Si8 -0.00011 -0.01048 -0.00255
Si9 0.00029 0.17691 -0.00604
Si10 -0.00025 -0.00068 0.00227
Si11 0.00015 0.00106 0.00158
Si12 -0.00017 -0.02423 0.01918
Ni1 0.00025 0.00059 -0.00175
Ni2 -0.00027 -0.00175 0.00141
Ni3 0.00006 -0.01186 0.02136
Ni4 0.00063 -0.01025 -0.00864
Ni5 0.00017 0.00185 0.00059
Ni6 -0.00016 -0.00139 -0.00035
Ni7 0.00139 0.00052 -0.00282
Ni8 -0.00139 -0.08603 0.00223
Ni9 -0.00006 0.00081 -0.00057
Ni10 -0.00063 -0.00055 0.00028
Ni11 -0.00028 -0.02602 -0.02481
Ni12 0.00025 -0.00131 -0.00146
In1 -0.00031 0.00022 0.00135
In2 0.00032 -0.00024 -0.00127
In3 0.00022 0.00007 0.00029
In4 -0.00022 -0.00005 -0.00027
In5 0.00006 -0.00099 -0.00039
In6 -0.00005 -0.00005 -0.00083
In7 -0.00023 0.00026 -0.00042
In8 0.00022 -0.00417 -0.00006

Si9 moved by 0.00101 0.00122 0.01492; energy -122683.984714
Si1 0.00010 -0.00151 0.01312
Si2 -0.00005 0.00045 -0.00083
Si3 -0.00017 0.00035 -0.00005
Si4 0.00016 -0.00146 0.01160
Si5 -0.00056 0.00143 0.00274
Si6 0.00057 -0.00078 -0.00192
Si7 0.00012 0.00006 0.00066
Si8 0.00014 0.00259 -0.00839
Si9 -0.00799 -0.00968 -0.14510
Si10 -0.00025 -0.00064 0.00230
Si11 0.00014 0.00074 0.00116
Si12 0.00242 -0.01548 0.01157
Ni1 0.00037 0.00230 0.00068
Ni2 -0.00027 -0.00163 0.00154
Ni3 0.00018 -0.01780 0.04317
Ni4 0.00105 0.00991 0.01935
Ni5 0.00015 0.00191 0.00085
Ni6 -0.00018 -0.00178 -0.00175
Ni7 0.00138 0.00049 -0.00208
Ni8 -0.00171 0.00647 0.00734
Ni9 -0.00006 0.00064 -0.00059
Ni10 -0.00063 -0.00061 0.00074
Ni11 0.00466 0.02471 0.03105
Ni12 0.00026 -0.00123 -0.00158
In1 -0.00033 0.00073 0.00145
In2 0.00033 -0.00021 -0.00139
In3 0.00021 -0.00042 -0.00011
In4 -0.00022 -0.00019 -0.00034
In5 0.00007 0.00031 0.00594
In6 -0.00006 -0.00031 -0.00005
In7 -0.00022 0.00050 -0.00031
In8 0.00038 0.00014 0.00925

Si9 moved by -0.00101 -0.00122 -0.01492; energy -122683.984713
Si1 0.00002 0.00061 -0.01195
Si2 -0.00008 0.00045 -0.00023
Si3 -0.00016 0.00010 -0.00014
Si4 0.00017 0.00101 -0.01117
Si5 -0.00054 -0.00007 0.00035
Si6 0.00053 -0.00059 -0.00117
Si7 0.00013 -0.00010 0.00087
Si8 -0.00038 -0.00261 0.00675
Si9 0.00919 0.01182 0.13585
Si10 -0.00026 -0.00057 0.00216
Si11 0.00018 0.00113 0.00172
Si12 -0.00292 0.01406 -0.01429
Ni1 0.00017 0.00112 -0.00343
Ni2 -0.00027 -0.00178 0.00120
Ni3 -0.00010 0.01468 -0.03915
Ni4 0.00019 -0.00746 -0.01825
Ni5 0.00017 0.00175 0.00047
Ni6 -0.00014 -0.00184 0.00043
Ni7 0.00139 0.00061 -0.00319
Ni8 -0.00107 -0.00773 -0.00185
Ni9 -0.00006 0.00083 -0.00067
Ni10 -0.00063 -0.00056 0.00013
Ni11 -0.00562 -0.02302 -0.02842
Ni12 0.00024 -0.00122 -0.00130
In1 -0.00031 -0.00016 0.00123
In2 0.00031 -0.00035 -0.00129
In3 0.00023 0.00060 0.00060
In4 -0.00021 0.00000 -0.00017
In5 0.00004 -0.00079 -0.00491
In6 -0.00005 0.00081 -0.00115
In7 -0.00023 0.00009 -0.00042
In8 0.00007 -0.00081 -0.00859

Si11 moved by 0.01500 0.00000 0.00000; energy -122683.984768
Si1 0.00003 -0.00046 0.00052
Si2 0.00082 0.00044 -0.00051
Si3 -0.00014 0.00022 -0.00009
Si4 0.00021 -0.00021 0.00009
Si5 -0.00058 0.00070 0.00154
Si6 0.00026 -0.00070 -0.00153
Si7 0.00347 0.00000 0.00078
Si8 -0.00008 0.00002 -0.00077
Si9 0.00017 0.00061 -0.00223
Si10 0.03942 0.00024 0.00149
Si11 -0.13444 0.00197 0.00331
Si12 0.00008 -0.00093 -0.00143
Ni1 0.00027 0.00171 -0.00136
Ni2 -0.00026 -0.00171 0.00134
Ni3 0.00013 -0.00074 0.00063
Ni4 0.00058 0.00059 -0.00044
Ni5 0.00056 0.00183 0.00065
Ni6 -0.00022 -0.00182 -0.00067
Ni7 0.07664 -0.00089 -0.00401
Ni8 -0.00111 -0.00056 0.00264
Ni9 -0.00206 0.00072 -0.00062
Ni10 0.00141 -0.00059 0.00044
Ni11 -0.00027 0.00123 0.00142
Ni12 0.00039 -0.00139 -0.00143
In1 -0.00027 0.00029 0.00133
In2 0.00033 -0.00028 -0.00134
In3 0.00021 0.00008 0.00028
In4 -0.00018 -0.00010 -0.00027
In5 0.00023 -0.00025 0.00059
In6 -0.00085 0.00023 -0.00071
In7 0.01483 0.00006 -0.00001
In8 0.00043 -0.00031 0.00037

Si11 moved by -0.01500 0.00000 0.00000; energy -122683.984763
Si1 0.00009 -0.00043 0.00052
Si2 -0.00094 0.00045 -0.00053
Si3 -0.00019 0.00023 -0.00011
Si4 0.00012 -0.00023 0.00009
Si5 -0.00052 0.00068 0.00156
Si6 0.00085 -0.00069 -0.00156
Si7 -0.00322 -0.00003 0.00071
Si8 -0.00016 0.00002 -0.00075
Si9 0.00035 0.00060 -0.00220
Si10 -0.03994 0.00023 0.00148
Si11 0.13475 0.00200 0.00336
Si12 -0.00039 -0.00096 -0.00145
Ni1 0.00026 0.00171 -0.00136
Ni2 -0.00027 -0.00171 0.00137
Ni3 -0.00001 -0.00072 0.00063
Ni4 0.00067 0.00058 -0.00045
Ni5 -0.00024 0.00183 0.00065
Ni6 -0.00010 -0.00184 -0.00065
Ni7 -0.07387 -0.00088 -0.00404
Ni8 -0.00166 -0.00054 0.00260
Ni9 0.00194 0.00072 -0.00062
Ni10 -0.00266 -0.00061 0.00049
Ni11 -0.00024 0.00122 0.00144
Ni12 0.00012 -0.00140 -0.00142
In1 -0.00037 0.00028 0.00137
In2 0.00031 -0.00029 -0.00134
In3 0.00022 0.00010 0.00024
In4 -0.00025 -0.00009 -0.00024
In5 -0.00012 -0.00024 0.00058
In6 0.00073 0.00025 -0.00068
In7 -0.01529 0.00003 -0.00007
In8 0.00003 -0.00028 0.00037

Si11 moved by 0.00000 0.01500 -0.00004; energy -122683.984567
Si1 0.00006 -0.00046 0.00056
Si2 -0.00005 0.00020 -0.00086
Si3 -0.00017 0.00054 0.00023
Si4 0.00018 -0.00018 -0.00011
Si5 -0.00057 0.00071 0.00164
Si6 0.00057 -0.00083 -0.00144
Si7 0.00012 0.00393 0.01026
Si8 -0.00012 -0.00001 -0.00036
Si9 0.00025 0.00048 -0.00241
Si10 -0.00025 0.02290 -0.01497
Si11 0.00011 -0.17081 -0.01087
Si12 -0.00014 -0.00053 -0.00138
Ni1 0.00025 0.00164 -0.00137
Ni2 -0.00026 -0.00201 0.00112
Ni3 0.00006 -0.00063 0.00057
Ni4 0.00063 0.00052 -0.00073
Ni5 0.00015 0.00196 0.00030
Ni6 -0.00015 -0.00187 -0.00049
Ni7 0.00140 0.02926 0.01869
Ni8 -0.00137 -0.00037 0.00192
Ni9 -0.00006 0.00308 0.00076
Ni10 -0.00063 0.00102 -0.00002
Ni11 -0.00025 0.00110 0.00165
Ni12 0.00025 0.09426 -0.00650
In1 -0.00033 0.00049 0.00127
In2 0.00034 -0.00025 -0.00142
In3 0.00022 0.00009 0.00025
In4 -0.00023 -0.00033 -0.00016
In5 0.00005 0.00060 -0.00031
In6 -0.00004 0.00556 0.01766
In7 -0.00022 0.01038 -0.01377
In8 0.00023 -0.00043 0.00029

Si11 moved by 0.00000 -0.01500 0.00004; energy -122683.984426
Si1 0.00007 -0.00044 0.00050
Si2 -0.00007 0.00076 -0.00018
Si3 -0.00016 -0.00010 -0.00041
Si4 0.00015 -0.00027 0.00029
Si5 -0.00053 0.00066 0.00147
Si6 0.00054 -0.00054 -0.00166
Si7 0.00013 -0.00390 -0.00898
Si8 -0.00012 0.00006 -0.00117
Si9 0.00027 0.00072 -0.00204
Si10 -0.00027 -0.02394 0.01867
Si11 0.00020 0.16979 0.01522
Si12 -0.00017 -0.00134 -0.00151
Ni1 0.00028 0.00178 -0.00137
Ni2 -0.00028 -0.00140 0.00163
Ni3 0.00006 -0.00084 0.00070
Ni4 0.00063 0.00064 -0.00015
Ni5 0.00017 0.00169 0.00101
Ni6 -0.00017 -0.00179 -0.00083
Ni7 0.00137 -0.02834 -0.02457
Ni8 -0.00140 -0.00073 0.00336
Ni9 -0.00006 -0.00163 -0.00211
Ni10 -0.00062 -0.00218 0.00092
Ni11 -0.00025 0.00135 0.00123
Ni12 0.00025 -0.09390 0.00312
In1 -0.00031 0.00008 0.00142
In2 0.00030 -0.00031 -0.00127
In3 0.00021 0.00010 0.00027
In4 -0.00020 0.00015 -0.00035
In5 0.00006 -0.00108 0.00149
In6 -0.00007 -0.00515 -0.01849
In7 -0.00023 -0.00976 0.01336
In8 0.00022 -0.00015 0.00044

Si11 moved by 0.00101 0.00122 0.01492; energy -122683.984996
Si1 0.00005 -0.00086 0.00084
Si2 0.00002 0.00080 0.00086
Si3 -0.00017 0.00075 0.00124
Si4 0.00017 -0.00015 -0.00006
Si5 -0.00056 0.00074 0.00209
Si6 0.00052 -0.00062 -0.00208
Si7 0.00037 0.00687 0.02363
Si8 -0.00013 0.00013 -0.00064
Si9 0.00024 0.00046 -0.00249
Si10 0.00234 -0.01920 0.01559
Si11 -0.00862 -0.02617 -0.10901
Si12 -0.00013 -0.00085 -0.00083
Ni1 0.00026 0.00170 -0.00145
Ni2 -0.00029 -0.00315 0.00293
Ni3 0.00008 -0.00054 0.00076
Ni4 0.00062 0.00085 -0.00158
Ni5 0.00019 0.00200 -0.00062
Ni6 -0.00015 -0.00181 -0.00057
Ni7 0.00624 0.01907 0.01955
Ni8 -0.00135 -0.00094 0.00205
Ni9 -0.00020 0.00223 -0.00316
Ni10 -0.00051 0.00047 0.00641
Ni11 -0.00026 0.00123 0.00175
Ni12 0.00026 0.01275 -0.00047
In1 -0.00032 0.00094 0.00169
In2 0.00033 -0.00029 -0.00169
In3 0.00021 -0.00007 0.00039
In4 -0.00021 -0.00079 0.00023
In5 0.00008 -0.00082 -0.00144
In6 -0.00014 0.02157 0.03667
In7 0.00082 -0.01601 0.00891
In8 0.00024 -0.00028 0.00054

Si11 moved by -0.00101 -0.00122 -0.01492; energy -122683.984876
Si1 0.00007 -0.00004 0.00020
Si2 -0.00014 0.00017 -0.00199
Si3 -0.00016 -0.00031 -0.00144
Si4 0.00016 -0.00030 0.00025
Si5 -0.00054 0.00065 0.00103
Si6 0.00058 -0.00077 -0.00103
Si7 -0.00012 -0.00750 -0.02308
Si8 -0.00011 -0.00007 -0.00089
Si9 0.00028 0.00075 -0.00192
Si10 -0.00304 0.01855 -0.01093
Si11 0.00947 0.02824 0.11030
Si12 -0.00018 -0.00105 -0.00210
Ni1 0.00028 0.00173 -0.00128
Ni2 -0.00025 -0.00024 -0.00018
Ni3 0.00005 -0.00092 0.00051
Ni4 0.00063 0.00030 0.00072
Ni5 0.00013 0.00166 0.00198
Ni6 -0.00017 -0.00185 -0.00076
Ni7 -0.00389 -0.01865 -0.02503
Ni8 -0.00141 -0.00017 0.00323
Ni9 0.00007 -0.00077 0.00180
Ni10 -0.00075 -0.00164 -0.00550
Ni11 -0.00025 0.00122 0.00106
Ni12 0.00025 -0.01558 -0.00201
In1 -0.00032 -0.00036 0.00100
In2 0.00031 -0.00029 -0.00098
In3 0.00022 0.00026 0.00012
In4 -0.00023 0.00061 -0.00075
In5 0.00003 0.00043 0.00255
In6 0.00001 -0.01995 -0.03555
In7 -0.00118 0.01623 -0.00954
In8 0.00021 -0.00032 0.00022

Ni1 moved by 0.01500 0.00000 0.00000; energy -122683.984715
Si1 0.03940 -0.00055 -0.00079
Si2 -0.00003 0.00045 -0.00053
Si3 -0.00021 0.00022 -0.00010
Si4 -0.00567 -0.00041 0.00013
Si5 0.07766 0.00216 0.00298
Si6 0.00047 -0.00068 -0.00154
Si7 0.00016 -0.00002 0.00076
Si8 0.00119 -0.00001 -0.00070
Si9 0.00178 0.00063 -0.00220
Si10 -0.00024 -0.00060 0.00222
Si11 0.00016 0.00093 0.00144
Si12 -0.00015 -0.00094 -0.00146
Ni1 -0.14154 0.00190 -0.00261
Ni2 -0.00024 -0.00171 0.00139
Ni3 -0.01009 -0.00072 0.00069
Ni4 -0.01280 0.00050 -0.00024
Ni5 0.00034 0.00183 0.00064
Ni6 0.05514 -0.00320 0.00013
Ni7 0.00134 0.00056 -0.00263
Ni8 -0.00176 -0.00053 0.00262
Ni9 -0.00009 0.00073 -0.00062
Ni10 -0.00063 -0.00058 0.00044
Ni11 0.00024 0.00124 0.00144
Ni12 0.00026 -0.00123 -0.00144
In1 -0.00016 0.00030 0.00135
In2 0.00021 -0.00032 -0.00134
In3 -0.00459 0.00017 0.00019
In4 -0.00019 -0.00011 -0.00023
In5 0.00014 -0.00023 0.00056
In6 -0.00007 0.00024 -0.00056
In7 -0.00025 0.00029 -0.00037
In8 0.00023 -0.00030 0.00037

Ni1 moved by -0.01500 0.00000 0.00000; energy -122683.984711
Si1 -0.03928 -0.00060 -0.00090
Si2 -0.00009 0.00044 -0.00054
Si3 -0.00013 0.00023 -0.00008
Si4 0.00600 -0.00041 0.00010
Si5 -0.07876 0.00220 0.00293
Si6 0.00063 -0.00068 -0.00155
Si7 0.00008 -0.00002 0.00076
Si8 -0.00143 0.00005 -0.00071
Si9 -0.00126 0.00060 -0.00220
Si10 -0.00028 -0.00061 0.00223
Si11 0.00015 0.00096 0.00145
Si12 -0.00016 -0.00096 -0.00142
Ni1 0.14208 0.00191 -0.00243
Ni2 -0.00030 -0.00171 0.00139
Ni3 0.01021 -0.00068 0.00073
Ni4 0.01406 0.00045 -0.00020
Ni5 -0.00002 0.00183 0.00065
Ni6 -0.05547 -0.00318 0.00014
Ni7 0.00143 0.00054 -0.00264
Ni8 -0.00101 -0.00055 0.00258
Ni9 -0.00003 0.00074 -0.00062
Ni10 -0.00062 -0.00059 0.00044
Ni11 -0.00074 0.00124 0.00143
Ni12 0.00025 -0.00122 -0.00144
In1 -0.00049 0.00029 0.00135
In2 0.00043 -0.00028 -0.00134
In3 0.00502 0.00012 0.00020
In4 -0.00025 -0.00011 -0.00027
In5 -0.00002 -0.00026 0.00059
In6 -0.00004 0.00024 -0.00059
In7 -0.00021 0.00029 -0.00037
In8 0.00022 -0.00028 0.00037

Ni1 moved by 0.00000 0.01500 -0.00004; energy -122683.984529
Si1 0.00007 0.00186 0.00480
Si2 -0.00006 0.00049 -0.00054
Si3 -0.00017 0.00020 0.00033
Si4 0.00018 0.08643 -0.00047
Si5 -0.00056 0.02988 0.01957
Si6 0.00056 -0.00061 -0.00162
Si7 0.00012 -0.00010 0.00067
Si8 -0.00012 -0.00004 -0.00142
Si9 0.00025 0.00173 -0.00173
Si10 -0.00025 -0.00056 0.00230
Si11 0.00016 0.00087 0.00143
Si12 -0.00016 -0.00126 -0.00289
Ni1 0.00023 -0.17134 0.01860
Ni2 -0.00027 -0.00171 0.00090
Ni3 0.00005 0.00544 0.01342
Ni4 0.00064 0.00613 -0.02693
Ni5 0.00017 0.00169 -0.00020
Ni6 -0.00016 0.04062 -0.01821
Ni7 0.00139 0.00062 -0.00265
Ni8 -0.00137 -0.00202 0.00219
Ni9 -0.00006 0.00075 -0.00065
Ni10 -0.00063 -0.00064 0.00061
Ni11 -0.00026 0.00113 0.00252
Ni12 0.00024 -0.00121 -0.00140
In1 -0.00032 0.00076 0.00150
In2 0.00032 -0.00130 -0.00167
In3 0.00023 0.00229 -0.00756
In4 -0.00022 -0.00002 -0.00106
In5 0.00005 -0.00045 0.00073
In6 -0.00006 0.00018 -0.00052
In7 -0.00023 0.00029 -0.00042
In8 0.00023 -0.00013 0.00037

Ni1 moved by 0.00000 -0.01500 0.00004; energy -122683.984435
Si1 0.00005 -0.00277 -0.00356
Si2 -0.00006 0.00041 -0.00051
Si3 -0.00016 0.00024 -0.00051
Si4 0.00016 -0.08503 -0.00006
Si5 -0.00054 -0.02842 -0.01586
Si6 0.00054 -0.00078 -0.00147
Si7 0.00012 0.00005 0.00085
Si8 -0.00012 0.00008 -0.00023
Si9 0.00026 -0.00052 -0.00272
Si10 -0.00026 -0.00065 0.00215
Si11 0.00015 0.00101 0.00145
Si12 -0.00016 -0.00064 0.00000
Ni1 0.00031 0.17328 -0.02158
Ni2 -0.00027 -0.00172 0.00184
Ni3 0.00007 -0.00711 -0.01273
Ni4 0.00062 -0.00509 0.02575
Ni5 0.00015 0.00197 0.00149
Ni6 -0.00016 -0.04449 0.01796
Ni7 0.00138 0.00048 -0.00260
Ni8 -0.00140 0.00095 0.00311
Ni9 -0.00006 0.00072 -0.00060
Ni10 -0.00062 -0.00053 0.00027
Ni11 -0.00024 0.00135 0.00034
Ni12 0.00026 -0.00125 -0.00148
In1 -0.00032 -0.00020 0.00121
In2 0.00032 0.00068 -0.00093
In3 0.00020 -0.00195 0.00800
In4 -0.00021 -0.00018 0.00058
In5 0.00006 -0.00004 0.00042
In6 -0.00006 0.00030 -0.00063
In7 -0.00022 0.00030 -0.00033
In8 0.00023 -0.00045 0.00036

Ni1 moved by 0.00101 0.00122 0.01492; energy -122683.984910
Si1 0.00257 -0.00228 0.02314
Si2 -0.00004 0.00003 -0.00069
Si3 -0.00017 0.00051 0.00056
Si4 -0.00024 0.00630 0.00554
Si5 0.00491 0.02752 0.02292
Si6 0.00057 -0.00073 -0.00127
Si7 0.00013 0.00023 0.00097
Si8 -0.00005 0.00092 0.00163
Si9 0.00038 0.00108 -0.00022
Si10 -0.00025 -0.00064 0.00240
Si11 0.00016 0.00093 0.00137
Si12 -0.00017 -0.00121 0.00002
Ni1 -0.00947 0.00703 -0.13980
Ni2 -0.00026 -0.00219 -0.00079
Ni3 -0.00060 0.00797 0.02148
Ni4 -0.00026 -0.02076 0.04578
Ni5 0.00019 0.00210 -0.00086
Ni6 0.00362 -0.01947 -0.00419
Ni7 0.00138 0.00015 -0.00270
Ni8 -0.00140 -0.00089 -0.00703
Ni9 -0.00007 0.00079 -0.00080
Ni10 -0.00063 -0.00047 0.00016
Ni11 -0.00022 0.00125 0.00248
Ni12 0.00024 -0.00127 -0.00170
In1 -0.00028 0.00105 -0.00070
In2 0.00031 0.00112 0.00153
In3 -0.00014 -0.00744 0.03120
In4 -0.00020 -0.00155 -0.00127
In5 0.00007 -0.00037 0.00093
In6 -0.00006 0.00000 -0.00048
In7 -0.00022 0.00041 -0.00029
In8 0.00021 -0.00010 0.00071

Ni1 moved by -0.00101 -0.00122 -0.01492; energy -122683.984561
Si1 -0.00282 0.00114 -0.02311
Si2 -0.00008 0.00088 -0.00038
Si3 -0.00016 -0.00010 -0.00080
Si4 0.00057 -0.00690 -0.00507
Si5 -0.00557 -0.02548 -0.01952
Si6 0.00054 -0.00059 -0.00174
Si7 0.00011 -0.00030 0.00054
Si8 -0.00021 -0.00091 -0.00336
Si9 0.00013 0.00015 -0.00435
Si10 -0.00027 -0.00056 0.00204
Si11 0.00016 0.00094 0.00154
Si12 -0.00014 -0.00066 -0.00289
Ni1 0.00970 -0.00399 0.13911
Ni2 -0.00027 -0.00124 0.00364
Ni3 0.00076 -0.01056 -0.02185
Ni4 0.00157 0.02330 -0.04898
Ni5 0.00013 0.00157 0.00220
Ni6 -0.00379 0.01596 0.00255
Ni7 0.00139 0.00094 -0.00257
Ni8 -0.00138 -0.00015 0.01254
Ni9 -0.00005 0.00071 -0.00039
Ni10 -0.00062 -0.00069 0.00065
Ni11 -0.00028 0.00129 0.00043
Ni12 0.00026 -0.00118 -0.00117
In1 -0.00035 -0.00051 0.00328
In2 0.00034 -0.00166 -0.00398
In3 0.00055 0.00725 -0.02830
In4 -0.00023 0.00131 0.00083
In5 0.00004 -0.00010 0.00024
In6 -0.00005 0.00050 -0.00070
In7 -0.00023 0.00017 -0.00045
In8 0.00024 -0.00051 0.00000

Ni3 moved by 0.01500 0.00000 0.00000; energy -122683.984943
Si1 0.08023 0.00146 0.00163
Si2 0.00001 0.00045 -0.00054
Si3 -0.00019 0.00022 -0.00009
Si4 0.00169 -0.00016 -0.00014
Si5 -0.00294 0.00066 0.00157
Si6 0.00066 -0.00067 -0.00153
Si7 0.00016 -0.00002 0.00076
Si8 0.07863 -0.00185 -0.00183
Si9 0.00215 0.00055 -0.00198
Si10 -0.00032 -0.00061 0.00223
Si11 0.00022 0.00094 0.00146
Si12 -0.00215 -0.00092 -0.00148
Ni1 -0.00988 0.00170 -0.00149
Ni2 -0.00030 -0.00171 0.00136
Ni3 -0.11198 -0.00079 0.00060
Ni4 -0.03095 0.00059 -0.00045
Ni5 0.00010 0.00183 0.00065
Ni6 0.00227 -0.00185 -0.00066
Ni7 0.00138 0.00054 -0.00264
Ni8 -0.01136 -0.00053 0.00276
Ni9 -0.00010 0.00074 -0.00062
Ni10 -0.00062 -0.00059 0.00045
Ni11 0.00247 0.00126 0.00146
Ni12 0.00028 -0.00123 -0.00144
In1 -0.00035 0.00029 0.00133
In2 0.00050 -0.00029 -0.00132
In3 0.00047 0.00010 0.00025
In4 -0.00031 -0.00011 -0.00026
In5 -0.00001 -0.00024 0.00058
In6 0.00003 0.00023 -0.00058
In7 -0.00025 0.00030 -0.00037
In8 0.00048 -0.00029 0.00035

Ni3 moved by -0.01500 0.00000 0.00000; energy -122683.984928
Si1 -0.08010 0.00135 0.00157
Si2 -0.00013 0.00045 -0.00053
Si3 -0.00015 0.00023 -0.00009
Si4 -0.00135 -0.00016 -0.00013
Si5 0.00184 0.00067 0.00161
Si6 0.00044 -0.00070 -0.00157
Si7 0.00009 -0.00002 0.00077
Si8 -0.07887 -0.00177 -0.00186
Si9 -0.00163 0.00056 -0.00203
Si10 -0.00020 -0.00060 0.00222
Si11 0.00009 0.00094 0.00144
Si12 0.00184 -0.00092 -0.00148
Ni1 0.01042 0.00171 -0.00150
Ni2 -0.00024 -0.00171 0.00138
Ni3 0.11209 -0.00076 0.00068
Ni4 0.03221 0.00058 -0.00043
Ni5 0.00022 0.00183 0.00065
Ni6 -0.00259 -0.00186 -0.00069
Ni7 0.00139 0.00056 -0.00263
Ni8 0.00859 -0.00053 0.00278
Ni9 -0.00002 0.00072 -0.00063
Ni10 -0.00064 -0.00057 0.00043
Ni11 -0.00298 0.00124 0.00143
Ni12 0.00023 -0.00123 -0.00143
In1 -0.00029 0.00029 0.00136
In2 0.00014 -0.00029 -0.00135
In3 -0.00003 0.00009 0.00025
In4 -0.00012 -0.00009 -0.00025
In5 0.00012 -0.00025 0.00056
In6 -0.00014 0.00025 -0.00057
In7 -0.00020 0.00029 -0.00037
In8 -0.00003 -0.00029 0.00038

Ni3 moved by 0.00000 0.01500 -0.00004; energy -122683.983595
Si1 0.00013 0.02854 0.01501
Si2 -0.00006 0.00040 -0.00036
Si3 -0.00016 0.00025 0.00009
Si4 0.00016 0.01289 -0.01959
Si5 -0.00056 0.00296 0.00278
Si6 0.00055 -0.00071 -0.00218
Si7 0.00011 0.00003 0.00085
Si8 -0.00013 0.02835 0.01274
Si9 0.00025 0.01173 -0.01999
Si10 -0.00026 -0.00068 0.00214
Si11 0.00015 0.00104 0.00163
Si12 -0.00016 0.00141 -0.00019
Ni1 0.00025 0.00811 0.00764
Ni2 -0.00027 -0.00170 0.00141
Ni3 0.00001 -0.29684 -0.01170
Ni4 0.00063 0.19796 0.00615
Ni5 0.00016 0.00204 0.00106
Ni6 -0.00016 -0.00233 -0.00325
Ni7 0.00138 0.00061 -0.00250
Ni8 -0.00138 0.00642 0.01139
Ni9 -0.00005 0.00042 -0.00086
Ni10 -0.00062 -0.00041 0.00041
Ni11 -0.00026 0.00035 -0.00102
Ni12 0.00025 -0.00116 -0.00149
In1 -0.00030 0.00037 0.00167
In2 0.00032 -0.00039 -0.00216
In3 0.00023 -0.00013 0.00073
In4 -0.00022 0.00012 -0.00019
In5 0.00005 -0.00008 -0.00006
In6 -0.00004 0.00011 -0.00050
In7 -0.00023 0.00039 -0.00050
In8 0.00024 -0.00009 0.00085

Ni3 moved by 0.00000 -0.01500 0.00004; energy -122683.983512
Si1 -0.00001 -0.02895 -0.01300
Si2 -0.00006 0.00049 -0.00070
Si3 -0.00017 0.00020 -0.00027
Si4 0.00017 -0.01333 0.02073
Si5 -0.00054 -0.00158 0.00041
Si6 0.00055 -0.00066 -0.00091
Si7 0.00013 -0.00008 0.00068
Si8 -0.00011 -0.02878 -0.01518
Si9 0.00027 -0.01055 0.01472
Si10 -0.00026 -0.00053 0.00231
Si11 0.00017 0.00084 0.00126
Si12 -0.00015 -0.00329 -0.00284
Ni1 0.00029 -0.00442 -0.00983
Ni2 -0.00027 -0.00173 0.00132
Ni3 0.00012 0.29536 0.01287
Ni4 0.00062 -0.19677 -0.00706
Ni5 0.00016 0.00162 0.00025
Ni6 -0.00016 -0.00132 0.00184
Ni7 0.00139 0.00049 -0.00277
Ni8 -0.00138 -0.00780 -0.00667
Ni9 -0.00007 0.00105 -0.00040
Ni10 -0.00063 -0.00076 0.00046
Ni11 -0.00025 0.00208 0.00400
Ni12 0.00025 -0.00130 -0.00139
In1 -0.00034 0.00021 0.00101
In2 0.00033 -0.00018 -0.00053
In3 0.00020 0.00033 -0.00026
In4 -0.00021 -0.00032 -0.00033
In5 0.00007 -0.00043 0.00124
In6 -0.00008 0.00037 -0.00065
In7 -0.00022 0.00020 -0.00024
In8 0.00021 -0.00048 -0.00007

Ni3 moved by 0.00101 0.00122 0.01492; energy -122683.984832
Si1 0.00570 0.01948 0.01439
Si2 -0.00006 0.00047 -0.00047
Si3 -0.00016 0.00034 0.00032
Si4 0.00022 -0.02304 0.04518
Si5 -0.00072 0.00255 -0.00032
Si6 0.00056 -0.00111 -0.00235
Si7 0.00012 0.00000 0.00074
Si8 0.00496 0.01951 0.01381
Si9 0.00039 -0.01775 0.03789
Si10 -0.00026 -0.00067 0.00226
Si11 0.00016 0.00088 0.00159
Si12 -0.00029 0.00066 -0.00403
Ni1 -0.00045 0.01592 0.02068
Ni2 -0.00027 -0.00174 0.00118
Ni3 -0.00748 -0.03740 -0.13652
Ni4 -0.00148 0.01022 -0.03134
Ni5 0.00015 0.00218 0.00060
Ni6 0.00001 -0.00149 0.00723
Ni7 0.00138 0.00045 -0.00202
Ni8 -0.00200 0.01251 0.02273
Ni9 -0.00006 0.00048 -0.00070
Ni10 -0.00062 -0.00036 0.00036
Ni11 -0.00011 0.00076 0.00979
Ni12 0.00026 -0.00114 -0.00185
In1 -0.00031 0.00039 0.00217
In2 0.00032 0.00003 -0.00190
In3 0.00025 -0.00120 0.00030
In4 -0.00023 -0.00013 0.00004
In5 0.00005 -0.00072 0.00112
In6 -0.00005 0.00007 -0.00079
In7 -0.00023 0.00025 -0.00037
In8 0.00025 -0.00037 0.00027

Ni3 moved by -0.00101 -0.00122 -0.01492; energy -122683.984622
Si1 -0.00520 -0.01994 -0.01341
Si2 -0.00005 0.00042 -0.00059
Si3 -0.00018 0.00011 -0.00050
Si4 0.00009 0.02075 -0.04221
Si5 -0.00038 -0.00114 0.00361
Si6 0.00055 -0.00026 -0.00075
Si7 0.00013 -0.00004 0.00079
Si8 -0.00559 -0.01996 -0.01526
Si9 0.00015 0.02072 -0.04493
Si10 -0.00026 -0.00054 0.00219
Si11 0.00015 0.00099 0.00131
Si12 -0.00002 -0.00257 0.00095
Ni1 0.00095 -0.01125 -0.02194
Ni2 -0.00027 -0.00169 0.00159
Ni3 0.00760 0.03613 0.13769
Ni4 0.00274 -0.00906 0.03043
Ni5 0.00017 0.00148 0.00070
Ni6 -0.00032 -0.00214 -0.00867
Ni7 0.00138 0.00065 -0.00327
Ni8 -0.00073 -0.01487 -0.01897
Ni9 -0.00007 0.00098 -0.00055
Ni10 -0.00063 -0.00079 0.00051
Ni11 -0.00040 0.00166 -0.00687
Ni12 0.00025 -0.00131 -0.00103
In1 -0.00034 0.00022 0.00052
In2 0.00033 -0.00061 -0.00078
In3 0.00018 0.00141 0.00019
In4 -0.00020 -0.00009 -0.00056
In5 0.00006 0.00022 0.00006
In6 -0.00007 0.00040 -0.00037
In7 -0.00022 0.00034 -0.00036
In8 0.00021 -0.00022 0.00049

Ni4 moved by 0.01500 0.00000 0.00000; energy -122683.985284
Si1 0.05483 -0.00174 0.00129
Si2 -0.00007 0.00045 -0.00052
Si3 -0.00021 0.00022 -0.00011
Si4 0.00687 -0.00022 -0.00004
Si5 0.00113 0.00066 0.00146
Si6 0.00063 -0.00069 -0.00153
Si7 0.00012 -0.00002 0.00076
Si8 0.05208 0.00127 -0.00146
Si9 0.00684 0.00060 -0.00208
Si10 -0.00023 -0.00060 0.00222
Si11 0.00011 0.00094 0.00145
Si12 0.00188 -0.00094 -0.00140
Ni1 -0.01316 0.00175 -0.00157
Ni2 -0.00027 -0.00172 0.00136
Ni3 -0.03152 -0.00073 0.00063
Ni4 -0.06520 0.00065 -0.00046
Ni5 0.00008 0.00183 0.00066
Ni6 -0.00034 -0.00178 -0.00062
Ni7 0.00146 0.00055 -0.00263
Ni8 -0.01449 -0.00058 0.00283
Ni9 -0.00005 0.00074 -0.00062
Ni10 -0.00062 -0.00059 0.00044
Ni11 -0.00018 0.00118 0.00140
Ni12 0.00025 -0.00123 -0.00144
In1 -0.00030 0.00026 0.00133
In2 0.00071 -0.00026 -0.00132
In3 -0.00025 0.00007 0.00028
In4 -0.00015 -0.00008 -0.00026
In5 0.00062 -0.00025 0.00058
In6 -0.00009 0.00026 -0.00059
In7 -0.00015 0.00028 -0.00037
In8 -0.00030 -0.00028 0.00035

Ni4 moved by -0.01500 0.00000 0.00000; energy -122683.985273
Si1 -0.05471 -0.00187 0.00132
Si2 -0.00005 0.00045 -0.00053
Si3 -0.00012 0.00023 -0.00009
Si4 -0.00654 -0.00024 -0.00009
Si5 -0.00223 0.00067 0.00150
Si6 0.00047 -0.00068 -0.00157
Si7 0.00012 -0.00003 0.00077
Si8 -0.05233 0.00140 -0.00152
Si9 -0.00632 0.00061 -0.00207
Si10 -0.00029 -0.00060 0.00222
Si11 0.00021 0.00094 0.00145
Si12 -0.00220 -0.00092 -0.00137
Ni1 0.01370 0.00174 -0.00156
Ni2 -0.00026 -0.00171 0.00137
Ni3 0.03164 -0.00072 0.00062
Ni4 0.06647 0.00061 -0.00045
Ni5 0.00024 0.00183 0.00066
Ni6 0.00002 -0.00176 -0.00060
Ni7 0.00131 0.00054 -0.00263
Ni8 0.01172 -0.00058 0.00284
Ni9 -0.00007 0.00073 -0.00063
Ni10 -0.00063 -0.00058 0.00044
Ni11 -0.00032 0.00117 0.00140
Ni12 0.00026 -0.00122 -0.00144
In1 -0.00034 0.00030 0.00133
In2 -0.00007 -0.00029 -0.00133
In3 0.00069 0.00008 0.00026
In4 -0.00028 -0.00011 -0.00026
In5 -0.00050 -0.00024 0.00054
In6 -0.00002 0.00023 -0.00057
In7 -0.00031 0.00030 -0.00037
In8 0.00075 -0.00028 0.00035

Ni4 moved by 0.00000 0.01500 -0.00004; energy -122683.983606
Si1 0.00010 0.02464 -0.00844
Si2 -0.00006 0.00040 -0.00048
Si3 -0.00017 0.00020 -0.00007
Si4 0.00017 0.01156 0.01056
Si5 -0.00055 0.00206 0.00234
Si6 0.00056 -0.00083 -0.00123
Si7 0.00013 -0.00005 0.00072
Si8 -0.00020 0.02467 -0.01004
Si9 0.00027 0.01143 0.00517
Si10 -0.00026 -0.00063 0.00219
Si11 0.00016 0.00088 0.00173
Si12 -0.00015 0.00066 -0.00050
Ni1 0.00029 0.00735 -0.02382
Ni2 -0.00026 -0.00177 0.00147
Ni3 0.00009 0.19658 -0.00579
Ni4 0.00060 -0.28927 0.04797
Ni5 0.00016 0.00180 0.00015
Ni6 -0.00017 0.00091 0.00089
Ni7 0.00139 0.00037 -0.00291
Ni8 -0.00137 0.00598 -0.02130
Ni9 -0.00007 0.00091 -0.00043
Ni10 -0.00063 -0.00047 0.00000
Ni11 -0.00025 0.00382 0.00279
Ni12 0.00025 -0.00124 -0.00137
In1 -0.00033 0.00029 0.00092
In2 0.00033 -0.00009 -0.00121
In3 0.00021 0.00015 0.00082
In4 -0.00022 -0.00026 -0.00028
In5 0.00006 -0.00013 0.00050
In6 -0.00007 0.00015 -0.00062
In7 -0.00022 0.00025 -0.00043
In8 0.00021 -0.00035 0.00071

Ni4 moved by 0.00000 -0.01500 0.00004; energy -122683.983593
Si1 0.00001 -0.02632 0.01040
Si2 -0.00006 0.00050 -0.00056
Si3 -0.00016 0.00025 -0.00012
Si4 0.00016 -0.01173 -0.00955
Si5 -0.00055 -0.00067 0.00065
Si6 0.00054 -0.00053 -0.00185
Si7 0.00012 0.00000 0.00081
Si8 -0.00005 -0.02386 0.00762
Si9 0.00025 -0.01046 -0.01038
Si10 -0.00026 -0.00057 0.00225
Si11 0.00015 0.00100 0.00116
Si12 -0.00017 -0.00254 -0.00232
Ni1 0.00024 -0.00390 0.02167
Ni2 -0.00027 -0.00166 0.00124
Ni3 0.00004 -0.19806 0.00703
Ni4 0.00065 0.29040 -0.04889
Ni5 0.00016 0.00186 0.00118
Ni6 -0.00015 -0.00455 -0.00214
Ni7 0.00138 0.00073 -0.00235
Ni8 -0.00140 -0.00709 0.02599
Ni9 -0.00005 0.00056 -0.00084
Ni10 -0.00063 -0.00070 0.00087
Ni11 -0.00025 -0.00140 0.00005
Ni12 0.00025 -0.00122 -0.00150
In1 -0.00031 0.00027 0.00175
In2 0.00031 -0.00044 -0.00145
In3 0.00022 0.00000 -0.00031
In4 -0.00021 0.00007 -0.00024
In5 0.00005 -0.00037 0.00065
In6 -0.00005 0.00033 -0.00054
In7 -0.00023 0.00033 -0.00031
In8 0.00024 -0.00023 0.00003

Ni4 moved by 0.00101 0.00122 0.01492; energy -122683.984634
Si1 0.00384 -0.00854 0.01366
Si2 -0.00007 0.00059 -0.00092
Si3 -0.00017 0.00030 -0.00006
Si4 0.00060 0.01246 0.02418
Si5 -0.00044 0.00032 0.00813
Si6 0.00054 -0.00033 -0.00129
Si7 0.00012 0.00009 0.00059
Si8 0.00334 -0.00746 0.01163
Si9 0.00070 0.00933 0.01557
Si10 -0.00026 -0.00045 0.00251
Si11 0.00016 0.00064 0.00033
Si12 -0.00005 -0.00122 0.00470
Ni1 -0.00069 -0.02473 0.04750
Ni2 -0.00026 -0.00155 0.00109
Ni3 -0.00206 0.02185 -0.03129
Ni4 -0.00376 0.02449 -0.15268
Ni5 0.00015 0.00161 -0.00008
Ni6 -0.00016 -0.00316 0.00342
Ni7 0.00139 0.00069 -0.00203
Ni8 -0.00229 -0.02617 0.05101
Ni9 -0.00006 0.00072 -0.00069
Ni10 -0.00063 -0.00100 0.00151
Ni11 -0.00023 0.00027 0.00532
Ni12 0.00026 -0.00126 -0.00175
In1 -0.00032 0.00062 0.00168
In2 0.00033 -0.00146 -0.00051
In3 0.00020 0.00213 -0.00100
In4 -0.00020 -0.00029 -0.00055
In5 0.00010 -0.00048 0.00196
In6 -0.00007 0.00105 -0.00111
In7 -0.00022 0.00034 0.00010
In8 0.00019 0.00058 -0.00092

Ni4 moved by -0.00101 -0.00122 -0.01492; energy -122683.984671
Si1 -0.00350 0.00737 -0.01263
Si2 -0.00005 0.00029 -0.00011
Si3 -0.00017 0.00014 -0.00015
Si4 -0.00026 -0.01131 -0.02191
Si5 -0.00066 0.00100 -0.00521
Si6 0.00056 -0.00103 -0.00177
Si7 0.00012 -0.00013 0.00095
Si8 -0.00379 0.00778 -0.01316
Si9 -0.00019 -0.00954 -0.02191
Si10 -0.00026 -0.00076 0.00192
Si11 0.00015 0.00124 0.00255
Si12 -0.00027 -0.00058 -0.00744
Ni1 0.00117 0.02649 -0.04785
Ni2 -0.00027 -0.00187 0.00159
Ni3 0.00218 -0.02330 0.03261
Ni4 0.00501 -0.02363 0.15174
Ni5 0.00017 0.00205 0.00143
Ni6 -0.00016 -0.00049 -0.00456
Ni7 0.00138 0.00040 -0.00321
Ni8 -0.00042 0.02680 -0.04826
Ni9 -0.00007 0.00074 -0.00058
Ni10 -0.00063 -0.00016 -0.00066
Ni11 -0.00028 0.00218 -0.00258
Ni12 0.00024 -0.00119 -0.00111
In1 -0.00032 -0.00007 0.00098
In2 0.00031 0.00096 -0.00209
In3 0.00024 -0.00199 0.00155
In4 -0.00023 0.00009 0.00004
In5 0.00001 -0.00002 -0.00085
In6 -0.00004 -0.00057 -0.00008
In7 -0.00024 0.00025 -0.00084
In8 0.00026 -0.00115 0.00160

Ni5 moved by 0.01500 0.00000 0.00000; energy -122683.984680
Si1 0.00010 -0.00047 0.00052
Si2 0.00156 0.00037 -0.00051
Si3 0.07218 0.00168 0.00135
Si4 0.00007 -0.00021 0.00010
Si5 -0.00104 0.00070 0.00154
Si6 -0.00090 -0.00086 -0.00148
Si7 0.00098 -0.00001 0.00073
Si8 -0.00012 0.00004 -0.00075
Si9 0.00024 0.00060 -0.00223
Si10 -0.00036 -0.00059 0.00221
Si11 0.00056 0.00094 0.00144
Si12 -0.00021 -0.00093 -0.00143
Ni1 0.00044 0.00172 -0.00135
Ni2 0.05504 -0.00306 0.00208
Ni3 0.00000 -0.00073 0.00062
Ni4 0.00055 0.00058 -0.00044
Ni5 -0.14632 0.00221 -0.00109
Ni6 -0.00056 -0.00184 -0.00067
Ni7 0.00171 0.00052 -0.00262
Ni8 -0.00137 -0.00056 0.00261
Ni9 0.00237 0.00073 -0.00065
Ni10 -0.00081 -0.00061 0.00047
Ni11 -0.00025 0.00124 0.00144
Ni12 -0.00026 -0.00123 -0.00145
In1 -0.00148 0.00030 0.00134
In2 -0.00103 -0.00028 -0.00135
In3 0.00057 0.00008 0.00024
In4 0.01831 -0.00032 -0.00071
In5 0.00001 -0.00025 0.00056
In6 0.00009 0.00025 -0.00056
In7 -0.00035 0.00029 -0.00037
In8 0.00029 -0.00029 0.00038

Ni5 moved by -0.01500 0.00000 0.00000; energy -122683.984674
Si1 0.00002 -0.00044 0.00053
Si2 -0.00168 0.00035 -0.00052
Si3 -0.07251 0.00173 0.00137
Si4 0.00026 -0.00023 0.00009
Si5 -0.00006 0.00069 0.00156
Si6 0.00201 -0.00086 -0.00145
Si7 -0.00074 -0.00001 0.00078
Si8 -0.00012 0.00001 -0.00077
Si9 0.00027 0.00061 -0.00221
Si10 -0.00016 -0.00060 0.00223
Si11 -0.00025 0.00095 0.00144
Si12 -0.00010 -0.00095 -0.00146
Ni1 0.00009 0.00170 -0.00138
Ni2 -0.05557 -0.00304 0.00209
Ni3 0.00013 -0.00073 0.00063
Ni4 0.00071 0.00058 -0.00044
Ni5 0.14665 0.00217 -0.00102
Ni6 0.00024 -0.00184 -0.00067
Ni7 0.00106 0.00055 -0.00264
Ni8 -0.00140 -0.00054 0.00263
Ni9 -0.00249 0.00072 -0.00066
Ni10 -0.00045 -0.00059 0.00044
Ni11 -0.00026 0.00122 0.00143
Ni12 0.00077 -0.00123 -0.00143
In1 0.00084 0.00031 0.00133
In2 0.00167 -0.00030 -0.00136
In3 -0.00014 0.00011 0.00024
In4 -0.01874 -0.00034 -0.00080
In5 0.00010 -0.00024 0.00059
In6 -0.00020 0.00025 -0.00060
In7 -0.00010 0.00029 -0.00037
In8 0.00016 -0.00029 0.00036

Ni5 moved by 0.00000 0.01500 -0.00004; energy -122683.984613
Si1 0.00006 -0.00041 0.00039
Si2 -0.00006 -0.00178 -0.00166
Si3 -0.00018 0.02686 0.02212
Si4 0.00017 -0.00033 0.00001
Si5 -0.00055 0.00069 0.00159
Si6 0.00056 0.09458 0.00309
Si7 0.00012 0.00054 0.00031
Si8 -0.00012 -0.00004 -0.00081
Si9 0.00026 0.00059 -0.00215
Si10 -0.00025 -0.00104 0.00229
Si11 0.00016 0.00108 0.00161
Si12 -0.00015 -0.00098 -0.00142
Ni1 0.00027 0.00158 -0.00109
Ni2 -0.00027 0.04079 -0.01941
Ni3 0.00006 -0.00053 0.00096
Ni4 0.00063 0.00056 -0.00066
Ni5 0.00015 -0.16088 -0.00833
Ni6 -0.00016 -0.00203 -0.00137
Ni7 0.00138 0.00032 -0.00234
Ni8 -0.00138 -0.00063 0.00256
Ni9 -0.00005 0.00024 -0.00030
Ni10 -0.00064 0.00213 -0.00110
Ni11 -0.00025 0.00121 0.00123
Ni12 0.00025 -0.00081 -0.00147
In1 -0.00032 0.00245 -0.00219
In2 0.00032 -0.00126 -0.00179
In3 0.00022 -0.00036 -0.00024
In4 -0.00021 -0.00253 0.00982
In5 0.00005 -0.00013 0.00052
In6 -0.00006 0.00003 -0.00029
In7 -0.00023 0.00045 -0.00037
In8 0.00023 -0.00034 0.00049

Ni5 moved by 0.00000 -0.01500 0.00004; energy -122683.984519
Si1 0.00006 -0.00048 0.00068
Si2 -0.00006 0.00245 0.00094
Si3 -0.00016 -0.02602 -0.02141
Si4 0.00017 -0.00013 0.00017
Si5 -0.00055 0.00068 0.00150
Si6 0.00054 -0.09322 -0.00671
Si7 0.00013 -0.00058 0.00118
Si8 -0.00012 0.00008 -0.00071
Si9 0.00026 0.00062 -0.00230
Si10 -0.00027 -0.00016 0.00215
Si11 0.00016 0.00081 0.00128
Si12 -0.00017 -0.00090 -0.00147
Ni1 0.00027 0.00184 -0.00165
Ni2 -0.00027 -0.04430 0.02320
Ni3 0.00006 -0.00095 0.00030
Ni4 0.00063 0.00061 -0.00022
Ni5 0.00017 0.16173 0.00813
Ni6 -0.00016 -0.00164 0.00007
Ni7 0.00139 0.00077 -0.00292
Ni8 -0.00139 -0.00047 0.00270
Ni9 -0.00007 0.00123 -0.00099
Ni10 -0.00062 -0.00331 0.00206
Ni11 -0.00026 0.00125 0.00165
Ni12 0.00025 -0.00163 -0.00139
In1 -0.00032 -0.00186 0.00470
In2 0.00032 0.00066 -0.00090
In3 0.00021 0.00056 0.00075
In4 -0.00023 0.00235 -0.01042
In5 0.00006 -0.00036 0.00063
In6 -0.00006 0.00046 -0.00086
In7 -0.00022 0.00014 -0.00037
In8 0.00023 -0.00024 0.00025

Ni5 moved by 0.00101 0.00122 0.01492; energy -122683.985363
Si1 0.00008 0.00007 0.00177
Si2 0.00004 0.00235 0.00305
Si3 0.00491 0.02852 0.02695
Si4 0.00016 -0.00066 -0.00008
Si5 -0.00057 0.00194 0.00117
Si6 0.00044 -0.00036 -0.00073
Si7 0.00017 0.00078 0.00111
Si8 -0.00012 -0.00047 -0.00048
Si9 0.00027 0.00067 -0.00203
Si10 -0.00026 -0.00095 0.00115
Si11 0.00019 0.00060 0.00018
Si12 -0.00017 -0.00077 -0.00136
Ni1 0.00028 0.00086 -0.00278
Ni2 0.00351 -0.01616 -0.00233
Ni3 0.00005 -0.00032 0.00057
Ni4 0.00062 0.00008 -0.00118
Ni5 -0.00992 -0.01971 -0.05281
Ni6 -0.00019 -0.00257 -0.00312
Ni7 0.00140 0.00154 -0.00098
Ni8 -0.00139 -0.00021 0.00177
Ni9 0.00011 -0.00183 0.00755
Ni10 -0.00065 0.00122 0.00422
Ni11 -0.00023 0.00109 0.00151
Ni12 0.00021 -0.00096 0.00043
In1 -0.00040 0.00004 0.00688
In2 0.00024 -0.00344 -0.00626
In3 0.00024 0.00115 -0.00164
In4 0.00100 0.00727 0.01821
In5 0.00006 0.00013 0.00051
In6 -0.00005 -0.00001 -0.00054
In7 -0.00024 0.00059 -0.00108
In8 0.00023 -0.00049 0.00036

Ni5 moved by -0.00101 -0.00122 -0.01492; energy -122683.985364
Si1 0.00004 -0.00098 -0.00072
Si2 -0.00016 -0.00221 -0.00302
Si3 -0.00479 -0.02702 -0.02689
Si4 0.00018 0.00021 0.00027
Si5 -0.00053 -0.00054 0.00200
Si6 0.00066 -0.00119 -0.00202
Si7 0.00007 -0.00074 0.00049
Si8 -0.00012 0.00051 -0.00104
Si9 0.00025 0.00053 -0.00240
Si10 -0.00025 -0.00024 0.00327
Si11 0.00013 0.00129 0.00269
Si12 -0.00014 -0.00111 -0.00153
Ni1 0.00026 0.00257 0.00009
Ni2 -0.00390 0.01287 0.00494
Ni3 0.00007 -0.00115 0.00068
Ni4 0.00063 0.00111 0.00028
Ni5 0.00980 0.02329 0.05360
Ni6 -0.00013 -0.00110 0.00176
Ni7 0.00137 -0.00049 -0.00429
Ni8 -0.00138 -0.00091 0.00346
Ni9 -0.00024 0.00326 -0.00882
Ni10 -0.00060 -0.00225 -0.00326
Ni11 -0.00027 0.00137 0.00135
Ni12 0.00030 -0.00148 -0.00327
In1 -0.00023 0.00072 -0.00478
In2 0.00040 0.00281 0.00363
In3 0.00019 -0.00099 0.00215
In4 -0.00158 -0.00791 -0.01941
In5 0.00005 -0.00063 0.00065
In6 -0.00006 0.00050 -0.00061
In7 -0.00022 0.00000 0.00033
In8 0.00022 -0.00009 0.00039

Ni7 moved by 0.01500 0.00000 0.00000; energy -122683.984730
Si1 0.00005 -0.00045 0.00053
Si2 0.00110 0.00043 -0.00047
Si3 0.00141 0.00023 -0.00007
Si4 0.00016 -0.00021 0.00010
Si5 -0.00063 0.00069 0.00154
Si6 0.00060 -0.00068 -0.00153
Si7 0.04367 -0.00018 -0.00071
Si8 -0.00011 0.00002 -0.00077
Si9 0.00032 0.00060 -0.00223
Si10 -0.00518 -0.00078 0.00224
Si11 0.07542 0.00243 0.00285
Si12 0.00012 -0.00093 -0.00143
Ni1 0.00022 0.00172 -0.00136
Ni2 -0.00064 -0.00169 0.00134
Ni3 0.00006 -0.00073 0.00063
Ni4 0.00070 0.00059 -0.00044
Ni5 0.00048 0.00183 0.00065
Ni6 -0.00015 -0.00183 -0.00067
Ni7 -0.14253 0.00069 -0.00368
Ni8 -0.00135 -0.00056 0.00263
Ni9 -0.01004 0.00078 -0.00050
Ni10 -0.01374 -0.00068 0.00060
Ni11 -0.00024 0.00124 0.00144
Ni12 0.05368 -0.00251 -0.00065
In1 -0.00026 0.00029 0.00132
In2 0.00039 -0.00028 -0.00133
In3 0.00022 0.00009 0.00026
In4 -0.00028 -0.00010 -0.00026
In5 0.00061 -0.00024 0.00058
In6 -0.00189 0.00024 -0.00059
In7 -0.00230 0.00032 -0.00039
In8 0.00013 -0.00029 0.00038

Ni7 moved by -0.01500 0.00000 0.00000; energy -122683.984666
Si1 0.00007 -0.00044 0.00053
Si2 -0.00122 0.00047 -0.00049
Si3 -0.00175 0.00024 -0.00007
Si4 0.00017 -0.00023 0.00008
Si5 -0.00047 0.00068 0.00157
Si6 0.00050 -0.00070 -0.00155
Si7 -0.04343 -0.00017 -0.00069
Si8 -0.00013 0.00003 -0.00076
Si9 0.00020 0.00061 -0.00221
Si10 0.00466 -0.00078 0.00222
Si11 -0.07510 0.00242 0.00282
Si12 -0.00043 -0.00096 -0.00146
Ni1 0.00032 0.00170 -0.00137
Ni2 0.00011 -0.00172 0.00132
Ni3 0.00007 -0.00072 0.00063
Ni4 0.00055 0.00058 -0.00044
Ni5 -0.00016 0.00184 0.00065
Ni6 -0.00017 -0.00183 -0.00065
Ni7 0.14530 0.00072 -0.00359
Ni8 -0.00142 -0.00054 0.00264
Ni9 0.00992 0.00078 -0.00058
Ni10 0.01248 -0.00071 0.00070
Ni11 -0.00027 0.00122 0.00142
Ni12 -0.05317 -0.00250 -0.00067
In1 -0.00038 0.00028 0.00136
In2 0.00026 -0.00030 -0.00135
In3 0.00021 0.00010 0.00025
In4 -0.00015 -0.00008 -0.00025
In5 -0.00050 -0.00024 0.00057
In6 0.00177 0.00025 -0.00058
In7 0.00185 0.00030 -0.00043
In8 0.00032 -0.00029 0.00037

Ni7 moved by 0.00000 0.01500 -0.00004; energy -122683.984525
Si1 0.00007 -0.00055 0.00070
Si2 -0.00007 0.00052 -0.00130
Si3 -0.00017 0.00129 0.00009
Si4 0.00016 -0.00017 -0.00011
Si5 -0.00053 0.00064 0.00167
Si6 0.00056 -0.00090 -0.00307
Si7 0.00014 0.00194 0.00681
Si8 -0.00013 0.00019 -0.00085
Si9 0.00026 0.00064 -0.00229
Si10 -0.00025 0.08651 0.00197
Si11 0.00016 0.02978 0.01827
Si12 -0.00017 -0.00075 -0.00185
Ni1 0.00028 0.00178 -0.00177
Ni2 -0.00026 -0.00318 0.00115
Ni3 0.00006 -0.00067 0.00053
Ni4 0.00063 0.00040 -0.00028
Ni5 0.00015 0.00162 0.00169
Ni6 -0.00017 -0.00191 -0.00030
Ni7 0.00134 -0.17247 0.01441
Ni8 -0.00140 -0.00062 0.00281
Ni9 -0.00006 0.00774 0.01219
Ni10 -0.00062 0.00589 -0.02704
Ni11 -0.00023 0.00126 0.00138
Ni12 0.00028 0.03877 -0.02067
In1 -0.00032 0.00059 0.00164
In2 0.00032 -0.00048 -0.00133
In3 0.00022 0.00021 0.00021
In4 -0.00022 -0.00020 -0.00036
In5 0.00006 0.00097 0.00033
In6 -0.00006 -0.00143 -0.00159
In7 -0.00022 0.00314 -0.00344
In8 0.00023 -0.00055 0.00038

Ni7 moved by 0.00000 -0.01500 0.00004; energy -122683.984440
Si1 0.00005 -0.00034 0.00035
Si2 -0.00005 0.00038 0.00014
Si3 -0.00017 -0.00085 -0.00026
Si4 0.00017 -0.00028 0.00029
Si5 -0.00057 0.00073 0.00144
Si6 0.00055 -0.00050 -0.00003
Si7 0.00010 -0.00198 -0.00509
Si8 -0.00012 -0.00014 -0.00069
Si9 0.00026 0.00057 -0.00215
Si10 -0.00026 -0.08621 0.00189
Si11 0.00016 -0.02779 -0.01480
Si12 -0.00015 -0.00112 -0.00105
Ni1 0.00026 0.00164 -0.00096
Ni2 -0.00027 -0.00022 0.00160
Ni3 0.00007 -0.00079 0.00074
Ni4 0.00062 0.00076 -0.00060
Ni5 0.00017 0.00206 -0.00039
Ni6 -0.00015 -0.00176 -0.00102
Ni7 0.00143 0.17242 -0.01990
Ni8 -0.00137 -0.00048 0.00246
Ni9 -0.00006 -0.00650 -0.01403
Ni10 -0.00063 -0.00716 0.02756
Ni11 -0.00027 0.00119 0.00149
Ni12 0.00023 -0.04141 0.01889
In1 -0.00032 -0.00002 0.00104
In2 0.00032 -0.00010 -0.00135
In3 0.00022 -0.00003 0.00031
In4 -0.00021 0.00002 -0.00017
In5 0.00005 -0.00145 0.00084
In6 -0.00005 0.00186 0.00050
In7 -0.00023 -0.00248 0.00260
In8 0.00022 -0.00004 0.00036

Ni7 moved by 0.00101 0.00122 0.01492; energy -122683.984772
Si1 0.00005 -0.00002 0.00040
Si2 0.00001 0.00172 0.00241
Si3 -0.00004 0.00055 0.00134
Si4 0.00017 -0.00052 0.00026
Si5 -0.00057 0.00053 0.00188
Si6 0.00056 -0.00160 0.00019
Si7 0.00285 -0.00173 0.02694
Si8 -0.00010 0.00003 -0.00148
Si9 0.00024 0.00080 -0.00168
Si10 -0.00061 0.00647 0.00688
Si11 0.00544 0.02527 0.02349
Si12 -0.00012 -0.00164 -0.00197
Ni1 0.00027 0.00169 -0.00145
Ni2 -0.00027 -0.00228 -0.00830
Ni3 0.00006 -0.00059 0.00125
Ni4 0.00063 0.00030 0.00018
Ni5 0.00019 0.00214 0.00239
Ni6 -0.00017 -0.00190 -0.00149
Ni7 -0.00843 0.00279 -0.14608
Ni8 -0.00139 -0.00039 0.00385
Ni9 -0.00072 0.00980 0.01977
Ni10 -0.00149 -0.02273 0.04851
Ni11 -0.00025 0.00140 0.00030
Ni12 0.00392 -0.01756 -0.00255
In1 -0.00032 -0.00043 0.00136
In2 0.00033 -0.00112 -0.00123
In3 0.00022 0.00039 0.00057
In4 -0.00022 0.00085 0.00057
In5 0.00008 0.00240 -0.00052
In6 -0.00017 -0.00135 0.00472
In7 -0.00036 -0.00222 0.01871
In8 0.00023 -0.00106 0.00079

Ni7 moved by -0.00101 -0.00122 -0.01492; energy -122683.984610
Si1 0.00007 -0.00089 0.00065
Si2 -0.00014 -0.00086 -0.00364
Si3 -0.00029 -0.00010 -0.00164
Si4 0.00016 0.00008 -0.00007
Si5 -0.00053 0.00085 0.00122
Si6 0.00054 0.00024 -0.00324
Si7 -0.00301 0.00138 -0.02654
Si8 -0.00014 0.00002 -0.00006
Si9 0.00027 0.00040 -0.00275
Si10 0.00010 -0.00780 -0.00232
Si11 -0.00469 -0.02257 -0.02027
Si12 -0.00020 -0.00023 -0.00085
Ni1 0.00026 0.00172 -0.00125
Ni2 -0.00026 -0.00107 0.01124
Ni3 0.00007 -0.00087 0.00003
Ni4 0.00062 0.00087 -0.00107
Ni5 0.00013 0.00159 -0.00103
Ni6 -0.00015 -0.00175 0.00013
Ni7 0.01093 -0.00234 0.14436
Ni8 -0.00138 -0.00073 0.00134
Ni9 0.00064 -0.00945 -0.02261
Ni10 0.00029 0.02296 -0.05016
Ni11 -0.00025 0.00105 0.00257
Ni12 -0.00326 0.01523 -0.00068
In1 -0.00032 0.00102 0.00130
In2 0.00031 0.00056 -0.00147
In3 0.00022 -0.00023 -0.00005
In4 -0.00021 -0.00107 -0.00112
In5 0.00003 -0.00290 0.00178
In6 0.00007 0.00196 -0.00580
In7 -0.00010 0.00247 -0.01793
In8 0.00023 0.00045 -0.00007

Ni11 moved by 0.01500 0.00000 0.00000; energy -122683.984692
Si1 0.00079 -0.00042 0.00051
Si2 -0.00005 0.00045 -0.00053
Si3 -0.00018 0.00022 -0.00011
Si4 0.00009 -0.00022 0.00008
Si5 -0.00006 0.00068 0.00156
Si6 0.00061 -0.00069 -0.00154
Si7 0.00011 -0.00002 0.00076
Si8 0.00187 -0.00007 -0.00071
Si9 0.07642 0.00216 -0.00069
Si10 -0.00024 -0.00060 0.00223
Si11 0.00014 0.00094 0.00144
Si12 -0.00003 -0.00114 -0.00138
Ni1 0.00075 0.00169 -0.00136
Ni2 -0.00026 -0.00172 0.00136
Ni3 0.00278 -0.00074 0.00058
Ni4 0.00070 0.00057 -0.00040
Ni5 0.00017 0.00183 0.00068
Ni6 -0.00067 -0.00183 -0.00067
Ni7 0.00140 0.00057 -0.00264
Ni8 0.05204 -0.00183 0.00332
Ni9 -0.00004 0.00073 -0.00063
Ni10 -0.00063 -0.00058 0.00045
Ni11 -0.14468 0.00138 -0.00060
Ni12 0.00048 -0.00124 -0.00143
In1 -0.00032 0.00028 0.00134
In2 0.00040 -0.00029 -0.00133
In3 0.00011 0.00010 0.00026
In4 -0.00022 -0.00008 -0.00026
In5 -0.00058 -0.00020 0.00058
In6 0.00031 0.00026 -0.00059
In7 -0.00003 0.00029 -0.00039
In8 0.00881 -0.00047 0.00011

Ni11 moved by -0.01500 0.00000 0.00000; energy -122683.984691
Si1 -0.00067 -0.00044 0.00053
Si2 -0.00007 0.00044 -0.00052
Si3 -0.00016 0.00023 -0.00008
Si4 0.00024 -0.00022 0.00009
Si5 -0.00104 0.00070 0.00154
Si6 0.00049 -0.00068 -0.00156
Si7 0.00013 -0.00002 0.00077
Si8 -0.00211 -0.00006 -0.00076
Si9 -0.07590 0.00212 -0.00075
Si10 -0.00028 -0.00061 0.00222
Si11 0.00017 0.00094 0.00145
Si12 -0.00029 -0.00111 -0.00136
Ni1 -0.00022 0.00170 -0.00136
Ni2 -0.00027 -0.00170 0.00137
Ni3 -0.00266 -0.00073 0.00065
Ni4 0.00056 0.00057 -0.00045
Ni5 0.00015 0.00183 0.00064
Ni6 0.00035 -0.00184 -0.00065
Ni7 0.00137 0.00053 -0.00264
Ni8 -0.05481 -0.00185 0.00331
Ni9 -0.00009 0.00073 -0.00064
Ni10 -0.00062 -0.00058 0.00043
Ni11 0.14418 0.00137 -0.00054
Ni12 0.00002 -0.00121 -0.00144
In1 -0.00032 0.00029 0.00134
In2 0.00024 -0.00028 -0.00135
In3 0.00032 0.00008 0.00025
In4 -0.00022 -0.00010 -0.00025
In5 0.00069 -0.00020 0.00058
In6 -0.00043 0.00024 -0.00058
In7 -0.00042 0.00030 -0.00036
In8 -0.00835 -0.00044 0.00012

Ni11 moved by 0.00000 0.01500 -0.00004; energy -122683.984584
Si1 0.00006 0.00034 0.00010
Si2 -0.00007 0.00044 -0.00054
Si3 -0.00017 0.00019 -0.00009
Si4 0.00017 -0.00044 0.00033
Si5 -0.00055 0.00062 0.00126
Si6 0.00054 -0.00065 -0.00129
Si7 0.00013 -0.00008 0.00069
Si8 -0.00012 -0.00205 -0.00209
Si9 0.00026 0.02796 0.01992
Si10 -0.00025 -0.00052 0.00221
Si11 0.00016 0.00082 0.00146
Si12 -0.00014 0.09453 0.00485
Ni1 0.00027 0.00159 -0.00139
Ni2 -0.00027 -0.00169 0.00131
Ni3 0.00007 -0.00159 0.00020
Ni4 0.00063 0.00318 -0.00158
Ni5 0.00017 0.00181 0.00052
Ni6 -0.00016 -0.00142 -0.00043
Ni7 0.00140 0.00059 -0.00246
Ni8 -0.00138 0.03951 -0.01666
Ni9 -0.00006 0.00080 -0.00056
Ni10 -0.00063 -0.00060 0.00041
Ni11 -0.00028 -0.16407 -0.00668
Ni12 0.00024 -0.00120 -0.00131
In1 -0.00032 0.00024 0.00118
In2 0.00031 -0.00024 -0.00108
In3 0.00022 0.00016 0.00033
In4 -0.00021 -0.00018 -0.00024
In5 0.00005 0.00096 -0.00416
In6 -0.00006 0.00024 -0.00018
In7 -0.00023 0.00041 -0.00054
In8 0.00022 0.00032 0.00648

Ni11 moved by 0.00000 -0.01500 0.00004; energy -122683.984510
Si1 0.00006 -0.00122 0.00093
Si2 -0.00005 0.00045 -0.00050
Si3 -0.00017 0.00026 -0.00010
Si4 0.00016 -0.00001 -0.00015
Si5 -0.00055 0.00075 0.00184
Si6 0.00056 -0.00073 -0.00181
Si7 0.00012 0.00003 0.00084
Si8 -0.00012 0.00191 0.00087
Si9 0.00025 -0.02635 -0.02345
Si10 -0.00026 -0.00068 0.00223
Si11 0.00015 0.00108 0.00144
Si12 -0.00017 -0.09370 -0.00819
Ni1 0.00027 0.00182 -0.00137
Ni2 -0.00026 -0.00173 0.00141
Ni3 0.00005 0.00012 0.00102
Ni4 0.00062 -0.00202 0.00080
Ni5 0.00015 0.00185 0.00079
Ni6 -0.00016 -0.00224 -0.00087
Ni7 0.00137 0.00051 -0.00281
Ni8 -0.00139 -0.04067 0.02291
Ni9 -0.00006 0.00067 -0.00071
Ni10 -0.00062 -0.00058 0.00047
Ni11 -0.00023 0.16361 0.00807
Ni12 0.00027 -0.00125 -0.00156
In1 -0.00032 0.00033 0.00149
In2 0.00033 -0.00034 -0.00160
In3 0.00022 0.00004 0.00018
In4 -0.00022 0.00000 -0.00027
In5 0.00006 -0.00145 0.00510
In6 -0.00005 0.00024 -0.00096
In7 -0.00023 0.00018 -0.00021
In8 0.00023 -0.00087 -0.00584

Ni11 moved by 0.00101 0.00122 0.01492; energy -122683.985362
Si1 0.00010 -0.00016 0.00117
Si2 -0.00006 0.00052 -0.00028
Si3 -0.00017 0.00020 -0.00018
Si4 0.00017 -0.00041 -0.00062
Si5 -0.00052 0.00028 0.00051
Si6 0.00056 -0.00066 -0.00142
Si7 0.00012 -0.00022 0.00153
Si8 -0.00001 0.00327 0.00321
Si9 0.00563 0.02920 0.02730
Si10 -0.00024 -0.00058 0.00207
Si11 0.00015 0.00113 0.00177
Si12 -0.00016 0.00187 0.00046
Ni1 0.00031 0.00277 -0.00042
Ni2 -0.00026 -0.00167 0.00109
Ni3 0.00026 -0.00329 0.00912
Ni4 0.00064 0.00223 0.00338
Ni5 0.00017 0.00162 0.00075
Ni6 -0.00020 -0.00183 0.00124
Ni7 0.00139 0.00050 -0.00374
Ni8 0.00228 -0.01693 0.00159
Ni9 -0.00007 0.00068 -0.00102
Ni10 -0.00063 -0.00052 0.00012
Ni11 -0.01024 -0.01984 -0.05969
Ni12 0.00027 -0.00110 -0.00106
In1 -0.00033 0.00025 0.00134
In2 0.00033 -0.00037 -0.00127
In3 0.00021 0.00075 -0.00012
In4 -0.00021 -0.00006 -0.00047
In5 0.00003 -0.00580 0.00802
In6 -0.00005 0.00184 -0.00224
In7 -0.00021 0.00027 -0.00069
In8 0.00076 0.00606 0.00854

Ni11 moved by -0.00101 -0.00122 -0.01492; energy -122683.985253
Si1 0.00002 -0.00064 -0.00008
Si2 -0.00006 0.00037 -0.00077
Si3 -0.00016 0.00025 -0.00002
Si4 0.00017 0.00000 0.00077
Si5 -0.00058 0.00109 0.00255
Si6 0.00054 -0.00071 -0.00167
Si7 0.00012 0.00018 -0.00002
Si8 -0.00024 -0.00401 -0.00363
Si9 -0.00464 -0.02690 -0.03149
Si10 -0.00028 -0.00063 0.00236
Si11 0.00017 0.00074 0.00112
Si12 -0.00016 -0.00392 -0.00292
Ni1 0.00023 0.00062 -0.00229
Ni2 -0.00027 -0.00175 0.00164
Ni3 -0.00013 0.00178 -0.00787
Ni4 0.00062 -0.00094 -0.00410
Ni5 0.00015 0.00204 0.00057
Ni6 -0.00012 -0.00183 -0.00251
Ni7 0.00138 0.00061 -0.00151
Ni8 -0.00491 0.01586 0.00347
Ni9 -0.00005 0.00078 -0.00022
Ni10 -0.00063 -0.00065 0.00077
Ni11 0.00920 0.02191 0.06180
Ni12 0.00023 -0.00135 -0.00180
In1 -0.00031 0.00031 0.00133
In2 0.00031 -0.00019 -0.00140
In3 0.00023 -0.00056 0.00063
In4 -0.00023 -0.00013 -0.00004
In5 0.00010 0.00572 -0.00761
In6 -0.00007 -0.00138 0.00114
In7 -0.00024 0.00036 -0.00007
In8 -0.00038 -0.00704 -0.00812

In1 moved by 0.01500 0.00000 0.00000; energy -122683.985535
Si1 0.00038 -0.00043 0.00052
Si2 0.00048 0.00044 -0.00051
Si3 0.00019 0.00022 -0.00008
Si4 -0.00035 -0.00023 0.00009
Si5 0.00114 0.00068 0.00152
Si6 -0.00025 -0.00072 -0.00169
Si7 0.00025 -0.00002 0.00077
Si8 -0.00003 0.00002 -0.00076
Si9 0.00017 0.00059 -0.00223
Si10 -0.00042 -0.00060 0.00224
Si11 0.00021 0.00094 0.00144
Si12 -0.00015 -0.00093 -0.00144
Ni1 0.00043 0.00170 -0.00134
Ni2 -0.00037 -0.00170 0.00138
Ni3 0.00003 -0.00071 0.00065
Ni4 0.00065 0.00057 -0.00044
Ni5 -0.00100 0.00185 0.00065
Ni6 -0.00151 -0.00184 -0.00065
Ni7 0.00144 0.00056 -0.00263
Ni8 -0.00132 -0.00055 0.00263
Ni9 0.00011 0.00072 -0.00064
Ni10 -0.00024 -0.00057 0.00043
Ni11 -0.00025 0.00123 0.00143
Ni12 0.00033 -0.00123 -0.00143
In1 -0.03133 0.00064 0.00126
In2 0.01084 -0.00017 -0.00158
In3 -0.00352 0.00011 0.00032
In4 0.02405 -0.00055 0.00010
In5 0.00000 -0.00025 0.00058
In6 -0.00005 0.00024 -0.00058
In7 -0.00024 0.00030 -0.00037
In8 0.00031 -0.00030 0.00037

In1 moved by -0.01500 0.00000 0.00000; energy -122683.985551
Si1 -0.00026 -0.00046 0.00054
Si2 -0.00060 0.00047 -0.00055
Si3 -0.00052 0.00021 -0.00009
Si4 0.00068 -0.00022 0.00010
Si5 -0.00224 0.00069 0.00154
Si6 0.00135 -0.00072 -0.00170
Si7 -0.00001 -0.00003 0.00076
Si8 -0.00022 0.00003 -0.00076
Si9 0.00035 0.00061 -0.00222
Si10 -0.00010 -0.00061 0.00220
Si11 0.00010 0.00095 0.00145
Si12 -0.00016 -0.00096 -0.00146
Ni1 0.00010 0.00170 -0.00139
Ni2 -0.00016 -0.00170 0.00141
Ni3 0.00009 -0.00075 0.00062
Ni4 0.00060 0.00060 -0.00044
Ni5 0.00132 0.00185 0.00066
Ni6 0.00119 -0.00183 -0.00066
Ni7 0.00133 0.00055 -0.00262
Ni8 -0.00145 -0.00055 0.00262
Ni9 -0.00024 0.00073 -0.00061
Ni10 -0.00102 -0.00059 0.00046
Ni11 -0.00026 0.00122 0.00144
Ni12 0.00018 -0.00122 -0.00144
In1 0.03068 0.00045 0.00143
In2 -0.01020 -0.00012 -0.00169
In3 0.00395 0.00012 0.00034
In4 -0.02448 -0.00043 0.00006
In5 0.00012 -0.00024 0.00057
In6 -0.00007 0.00024 -0.00056
In7 -0.00022 0.00029 -0.00038
In8 0.00015 -0.00029 0.00038

In1 moved by 0.00000 0.01500 -0.00004; energy -122683.985287
Si1 0.00007 -0.00048 -0.00014
Si2 -0.00006 0.00158 -0.00019
Si3 -0.00017 -0.00019 -0.00073
Si4 0.00017 -0.00023 0.00051
Si5 -0.00056 0.00112 0.00090
Si6 0.00054 0.00466 0.01589
Si7 0.00012 -0.00055 0.00125
Si8 -0.00011 0.00009 -0.00066
Si9 0.00025 0.00067 -0.00178
Si10 -0.00026 -0.00065 0.00231
Si11 0.00016 0.00115 0.00209
Si12 -0.00015 -0.00091 -0.00145
Ni1 0.00027 0.00218 -0.00063
Ni2 -0.00029 -0.00270 0.00286
Ni3 0.00006 -0.00065 0.00071
Ni4 0.00061 0.00060 -0.00010
Ni5 0.00016 0.00402 0.00017
Ni6 -0.00015 -0.00281 -0.00373
Ni7 0.00139 0.00085 -0.00339
Ni8 -0.00138 -0.00074 0.00180
Ni9 -0.00006 0.00063 -0.00029
Ni10 -0.00061 -0.00041 -0.00080
Ni11 -0.00026 0.00118 0.00141
Ni12 0.00025 -0.00117 -0.00154
In1 -0.00023 -0.06616 -0.00108
In2 0.00030 0.00942 -0.01363
In3 0.00023 -0.00056 0.00851
In4 -0.00027 0.05009 -0.00804
In5 0.00006 -0.00026 0.00041
In6 -0.00007 0.00018 -0.00067
In7 -0.00022 0.00034 -0.00045
In8 0.00022 -0.00029 0.00047

In1 moved by 0.00000 -0.01500 0.00004; energy -122683.985261
Si1 0.00005 -0.00041 0.00118
Si2 -0.00006 -0.00068 -0.00087
Si3 -0.00016 0.00063 0.00056
Si4 0.00017 -0.00022 -0.00030
Si5 -0.00055 0.00022 0.00213
Si6 0.00057 -0.00622 -0.01862
Si7 0.00013 0.00048 0.00029
Si8 -0.00013 -0.00004 -0.00087
Si9 0.00026 0.00053 -0.00267
Si10 -0.00026 -0.00056 0.00216
Si11 0.00016 0.00073 0.00082
Si12 -0.00016 -0.00097 -0.00144
Ni1 0.00026 0.00122 -0.00212
Ni2 -0.00025 -0.00073 -0.00009
Ni3 0.00006 -0.00082 0.00056
Ni4 0.00065 0.00057 -0.00079
Ni5 0.00016 -0.00030 0.00124
Ni6 -0.00017 -0.00088 0.00238
Ni7 0.00138 0.00025 -0.00189
Ni8 -0.00139 -0.00036 0.00346
Ni9 -0.00006 0.00084 -0.00096
Ni10 -0.00065 -0.00075 0.00167
Ni11 -0.00024 0.00127 0.00146
Ni12 0.00026 -0.00127 -0.00135
In1 -0.00040 0.06752 0.00276
In2 0.00034 -0.01009 0.01063
In3 0.00020 0.00088 -0.00816
In4 -0.00016 -0.05087 0.00858
In5 0.00005 -0.00022 0.00074
In6 -0.00005 0.00031 -0.00048
In7 -0.00023 0.00025 -0.00028
In8 0.00023 -0.00030 0.00028

In1 moved by 0.00101 0.00122 0.01492; energy -122683.985199
Si1 0.00009 -0.00007 -0.00034
Si2 -0.00001 0.00085 0.00099
Si3 -0.00015 0.00102 0.00496
Si4 0.00013 -0.00020 0.00134
Si5 -0.00044 0.00028 0.00282
Si6 0.00045 0.01857 0.03347
Si7 0.00013 -0.00004 0.00043
Si8 -0.00011 -0.00019 -0.00107
Si9 0.00025 0.00060 -0.00207
Si10 -0.00026 -0.00068 0.00219
Si11 0.00014 0.00089 0.00184
Si12 -0.00016 -0.00101 -0.00180
Ni1 0.00028 0.00188 -0.00331
Ni2 -0.00027 -0.00213 0.00431
Ni3 0.00004 -0.00040 0.00142
Ni4 0.00063 0.00017 -0.00001
Ni5 0.00008 -0.00155 0.00699
Ni6 -0.00024 -0.00237 -0.00578
Ni7 0.00137 0.00087 -0.00269
Ni8 -0.00137 -0.00056 0.00268
Ni9 -0.00004 -0.00008 -0.00109
Ni10 -0.00059 -0.00045 0.00113
Ni11 -0.00025 0.00107 0.00146
Ni12 0.00027 -0.00096 -0.00141
In1 -0.00246 -0.00776 -0.08257
In2 0.00105 -0.01132 0.01073
In3 -0.00004 0.01221 0.02744
In4 0.00148 -0.00876 -0.00245
In5 0.00005 -0.00027 0.00071
In6 -0.00005 0.00020 -0.00038
In7 -0.00023 0.00042 -0.00033
In8 0.00023 -0.00021 0.00039

In1 moved by -0.00101 -0.00122 -0.01492; energy -122683.985099
Si1 0.00003 -0.00084 0.00138
Si2 -0.00011 0.00002 -0.00204
Si3 -0.00019 -0.00056 -0.00508
Si4 0.00020 -0.00024 -0.00113
Si5 -0.00067 0.00108 0.00012
Si6 0.00063 -0.01881 -0.03438
Si7 0.00011 0.00000 0.00109
Si8 -0.00013 0.00026 -0.00045
Si9 0.00026 0.00061 -0.00237
Si10 -0.00025 -0.00053 0.00227
Si11 0.00017 0.00099 0.00104
Si12 -0.00016 -0.00087 -0.00110
Ni1 0.00025 0.00152 0.00058
Ni2 -0.00026 -0.00125 -0.00150
Ni3 0.00008 -0.00108 -0.00019
Ni4 0.00063 0.00099 -0.00084
Ni5 0.00024 0.00492 -0.00515
Ni6 -0.00008 -0.00131 0.00453
Ni7 0.00140 0.00022 -0.00258
Ni8 -0.00140 -0.00054 0.00258
Ni9 -0.00009 0.00157 -0.00015
Ni10 -0.00066 -0.00072 -0.00022
Ni11 -0.00025 0.00138 0.00143
Ni12 0.00024 -0.00150 -0.00148
In1 0.00183 0.00747 0.08441
In2 -0.00047 0.01115 -0.01363
In3 0.00050 -0.01257 -0.02837
In4 -0.00186 0.00877 0.00161
In5 0.00006 -0.00022 0.00045
In6 -0.00006 0.00029 -0.00077
In7 -0.00022 0.00017 -0.00042
In8 0.00022 -0.00038 0.00035

In3 moved by 0.01500 0.00000 0.00000; energy -122683.985382
Si1 0.00023 -0.00045 0.00052
Si2 -0.00014 0.00044 -0.00054
Si3 -0.00026 0.00023 -0.00010
Si4 0.00345 -0.00025 0.00014
Si5 0.01341 0.00091 0.00122
Si6 0.00068 -0.00069 -0.00156
Si7 0.00011 -0.00002 0.00076
Si8 0.00010 0.00003 -0.00077
Si9 0.00026 0.00060 -0.00224
Si10 -0.00028 -0.00060 0.00222
Si11 0.00015 0.00095 0.00144
Si12 -0.00012 -0.00096 -0.00144
Ni1 -0.00454 0.00169 -0.00133
Ni2 -0.00024 -0.00171 0.00139
Ni3 0.00031 -0.00071 0.00065
Ni4 0.00016 0.00058 -0.00044
Ni5 0.00052 0.00184 0.00066
Ni6 0.01836 -0.00206 -0.00118
Ni7 0.00139 0.00055 -0.00263
Ni8 -0.00145 -0.00056 0.00263
Ni9 -0.00015 0.00073 -0.00064
Ni10 -0.00056 -0.00058 0.00045
Ni11 -0.00036 0.00123 0.00143
Ni12 0.00025 -0.00123 -0.00143
In1 -0.00406 0.00028 0.00125
In2 0.02458 -0.00074 -0.00100
In3 -0.05264 0.00061 0.00075
In4 0.00079 -0.00010 -0.00024
In5 0.00007 -0.00024 0.00058
In6 -0.00004 0.00025 -0.00058
In7 -0.00024 0.00029 -0.00037
In8 0.00025 -0.00030 0.00038

In3 moved by -0.01500 0.00000 0.00000; energy -122683.985375
Si1 -0.00011 -0.00042 0.00053
Si2 0.00002 0.00045 -0.00051
Si3 -0.00007 0.00022 -0.00010
Si4 -0.00312 -0.00026 0.00016
Si5 -0.01451 0.00095 0.00117
Si6 0.00042 -0.00070 -0.00156
Si7 0.00013 -0.00002 0.00076
Si8 -0.00034 0.00001 -0.00076
Si9 0.00026 0.00060 -0.00221
Si10 -0.00024 -0.00060 0.00223
Si11 0.00016 0.00094 0.00145
Si12 -0.00019 -0.00093 -0.00146
Ni1 0.00508 0.00167 -0.00130
Ni2 -0.00030 -0.00171 0.00136
Ni3 -0.00019 -0.00074 0.00063
Ni4 0.00110 0.00059 -0.00046
Ni5 -0.00020 0.00183 0.00067
Ni6 -0.01868 -0.00208 -0.00128
Ni7 0.00138 0.00055 -0.00263
Ni8 -0.00132 -0.00055 0.00263
Ni9 0.00003 0.00073 -0.00063
Ni10 -0.00069 -0.00058 0.00043
Ni11 -0.00015 0.00123 0.00144
Ni12 0.00025 -0.00123 -0.00145
In1 0.00342 0.00025 0.00128
In2 -0.02394 -0.00062 -0.00110
In3 0.05307 0.00050 0.00093
In4 -0.00122 -0.00009 -0.00024
In5 0.00004 -0.00025 0.00057
In6 -0.00008 0.00024 -0.00057
In7 -0.00022 0.00029 -0.00037
In8 0.00020 -0.00028 0.00037

In3 moved by 0.00000 0.01500 -0.00004; energy -122683.985232
Si1 0.00006 -0.00167 0.00102
Si2 -0.00006 0.00045 0.00005
Si3 -0.00017 0.00012 -0.00038
Si4 0.00017 0.00608 0.00126
Si5 -0.00054 0.01300 -0.01207
Si6 0.00055 -0.00029 -0.00095
Si7 0.00012 -0.00007 0.00069
Si8 -0.00012 0.00048 -0.00083
Si9 0.00026 0.00062 -0.00274
Si10 -0.00025 -0.00065 0.00214
Si11 0.00015 0.00094 0.00128
Si12 -0.00016 -0.00118 -0.00214
Ni1 0.00029 0.00377 -0.00899
Ni2 -0.00027 -0.00162 -0.00006
Ni3 0.00006 -0.00097 -0.00066
Ni4 0.00062 0.00067 0.00164
Ni5 0.00015 0.00138 0.00180
Ni6 -0.00015 -0.00418 0.00708
Ni7 0.00138 0.00067 -0.00233
Ni8 -0.00139 -0.00066 0.00361
Ni9 -0.00007 0.00095 -0.00067
Ni10 -0.00062 -0.00074 0.00026
Ni11 -0.00024 0.00129 0.00210
Ni12 0.00026 -0.00132 -0.00140
In1 -0.00033 -0.00050 0.01387
In2 0.00027 0.04993 -0.01389
In3 0.00025 -0.06685 0.01177
In4 -0.00022 0.00027 -0.00157
In5 0.00006 -0.00026 0.00086
In6 -0.00006 0.00031 -0.00056
In7 -0.00022 0.00027 -0.00041
In8 0.00023 -0.00022 0.00025

In3 moved by 0.00000 -0.01500 0.00004; energy -122683.985309
Si1 0.00006 0.00075 0.00001
Si2 -0.00006 0.00044 -0.00109
Si3 -0.00017 0.00034 0.00018
Si4 0.00016 -0.00650 -0.00114
Si5 -0.00056 -0.01153 0.01482
Si6 0.00055 -0.00108 -0.00218
Si7 0.00012 0.00003 0.00084
Si8 -0.00013 -0.00041 -0.00070
Si9 0.00026 0.00058 -0.00171
Si10 -0.00026 -0.00056 0.00231
Si11 0.00017 0.00095 0.00161
Si12 -0.00015 -0.00070 -0.00076
Ni1 0.00025 -0.00047 0.00629
Ni2 -0.00027 -0.00178 0.00282
Ni3 0.00006 -0.00051 0.00193
Ni4 0.00063 0.00051 -0.00251
Ni5 0.00017 0.00229 -0.00044
Ni6 -0.00017 0.00071 -0.00847
Ni7 0.00139 0.00043 -0.00294
Ni8 -0.00138 -0.00045 0.00166
Ni9 -0.00005 0.00051 -0.00060
Ni10 -0.00064 -0.00042 0.00062
Ni11 -0.00026 0.00117 0.00078
Ni12 0.00024 -0.00114 -0.00148
In1 -0.00031 0.00092 -0.01099
In2 0.00037 -0.05101 0.01201
In3 0.00018 0.06748 -0.01181
In4 -0.00021 -0.00046 0.00107
In5 0.00005 -0.00023 0.00030
In6 -0.00005 0.00018 -0.00059
In7 -0.00023 0.00031 -0.00033
In8 0.00023 -0.00036 0.00049

In3 moved by 0.00101 0.00122 0.01492; energy -122683.985058
Si1 0.00007 -0.00092 0.00429
Si2 -0.00008 0.00086 -0.00025
Si3 -0.00016 0.00011 0.00007
Si4 0.00037 0.00194 0.00935
Si5 0.00038 -0.01010 0.01094
Si6 0.00057 -0.00215 -0.00169
Si7 0.00012 -0.00031 0.00049
Si8 -0.00012 -0.00024 -0.00080
Si9 0.00027 0.00057 -0.00263
Si10 -0.00027 -0.00060 0.00213
Si11 0.00017 0.00093 0.00157
Si12 -0.00017 -0.00086 -0.00102
Ni1 -0.00005 -0.00547 0.02716
Ni2 -0.00025 -0.00251 0.00029
Ni3 0.00008 -0.00026 0.00053
Ni4 0.00060 0.00116 -0.00160
Ni5 0.00018 0.00130 -0.00110
Ni6 0.00105 0.00786 0.01757
Ni7 0.00139 0.00051 -0.00229
Ni8 -0.00139 -0.00065 0.00359
Ni9 -0.00007 0.00082 -0.00034
Ni10 -0.00062 -0.00063 0.00014
Ni11 -0.00025 0.00130 0.00111
Ni12 0.00025 -0.00122 -0.00165
In1 -0.00060 0.00894 0.03031
In2 0.00200 -0.00440 -0.00391
In3 -0.00331 0.00551 -0.09415
In4 -0.00015 -0.00141 0.00161
In5 0.00006 -0.00030 0.00068
In6 -0.00005 0.00025 -0.00076
In7 -0.00023 0.00027 -0.00030
In8 0.00023 -0.00030 0.00066

In3 moved by -0.00101 -0.00122 -0.01492; energy -122683.985072
Si1 0.00005 0.00001 -0.00328
Si2 -0.00004 0.00004 -0.00080
Si3 -0.00017 0.00035 -0.00025
Si4 -0.00005 -0.00247 -0.00935
Si5 -0.00156 0.01179 -0.00803
Si6 0.00054 0.00077 -0.00146
Si7 0.00012 0.00026 0.00102
Si8 -0.00013 0.00032 -0.00076
Si9 0.00025 0.00064 -0.00184
Si10 -0.00025 -0.00061 0.00232
Si11 0.00014 0.00095 0.00133
Si12 -0.00015 -0.00102 -0.00188
Ni1 0.00061 0.00949 -0.03236
Ni2 -0.00029 -0.00089 0.00250
Ni3 0.00004 -0.00121 0.00071
Ni4 0.00065 0.00002 0.00070
Ni5 0.00014 0.00237 0.00243
Ni6 -0.00152 -0.01199 -0.01967
Ni7 0.00138 0.00059 -0.00297
Ni8 -0.00138 -0.00044 0.00172
Ni9 -0.00005 0.00065 -0.00092
Ni10 -0.00063 -0.00055 0.00076
Ni11 -0.00025 0.00115 0.00177
Ni12 0.00025 -0.00123 -0.00122
In1 -0.00006 -0.00771 -0.02617
In2 -0.00129 0.00390 0.00090
In3 0.00392 -0.00641 0.09706
In4 -0.00028 0.00115 -0.00199
In5 0.00006 -0.00019 0.00047
In6 -0.00006 0.00024 -0.00038
In7 -0.00022 0.00032 -0.00044
In8 0.00022 -0.00029 0.00009

In5 moved by 0.01500 0.00000 0.00000; energy -122683.985655
Si1 0.00012 -0.00044 0.00054
Si2 -0.00013 0.00044 -0.00054
Si3 -0.00014 0.00023 -0.00010
Si4 0.00003 -0.00022 0.00010
Si5 -0.00061 0.00069 0.00155
Si6 0.00056 -0.00069 -0.00156
Si7 0.00006 -0.00002 0.00080
Si8 0.00001 0.00001 -0.00080
Si9 0.00043 0.00060 -0.00219
Si10 -0.00022 -0.00061 0.00221
Si11 0.00033 0.00094 0.00146
Si12 -0.00095 -0.00093 -0.00153
Ni1 0.00035 0.00171 -0.00135
Ni2 -0.00028 -0.00171 0.00136
Ni3 0.00000 -0.00074 0.00062
Ni4 0.00118 0.00059 -0.00043
Ni5 0.00012 0.00183 0.00067
Ni6 -0.00002 -0.00183 -0.00066
Ni7 0.00194 0.00056 -0.00264
Ni8 -0.00321 -0.00055 0.00268
Ni9 0.00003 0.00074 -0.00064
Ni10 -0.00066 -0.00059 0.00043
Ni11 -0.00089 0.00123 0.00138
Ni12 0.00062 -0.00123 -0.00144
In1 -0.00038 0.00030 0.00134
In2 0.00033 -0.00030 -0.00134
In3 0.00023 0.00010 0.00025
In4 -0.00020 -0.00009 -0.00025
In5 -0.01670 0.00011 0.00025
In6 -0.00341 0.00018 -0.00042
In7 0.00123 0.00030 -0.00037
In8 0.02022 -0.00060 0.00061

In5 moved by -0.01500 0.00000 0.00000; energy -122683.985646
Si1 0.00000 -0.00046 0.00052
Si2 0.00001 0.00045 -0.00050
Si3 -0.00019 0.00022 -0.00009
Si4 0.00031 -0.00022 0.00009
Si5 -0.00049 0.00068 0.00155
Si6 0.00054 -0.00068 -0.00154
Si7 0.00018 -0.00003 0.00073
Si8 -0.00025 0.00001 -0.00073
Si9 0.00009 0.00060 -0.00221
Si10 -0.00030 -0.00060 0.00222
Si11 -0.00001 0.00096 0.00143
Si12 0.00063 -0.00096 -0.00149
Ni1 0.00019 0.00171 -0.00137
Ni2 -0.00025 -0.00171 0.00136
Ni3 0.00012 -0.00072 0.00062
Ni4 0.00007 0.00058 -0.00045
Ni5 0.00020 0.00184 0.00065
Ni6 -0.00030 -0.00184 -0.00066
Ni7 0.00083 0.00055 -0.00262
Ni8 0.00044 -0.00054 0.00266
Ni9 -0.00015 0.00071 -0.00063
Ni10 -0.00059 -0.00057 0.00045
Ni11 0.00038 0.00123 0.00136
Ni12 -0.00012 -0.00123 -0.00141
In1 -0.00026 0.00028 0.00134
In2 0.00031 -0.00028 -0.00135
In3 0.00020 0.00009 0.00026
In4 -0.00023 -0.00009 -0.00026
In5 0.01682 0.00004 0.00025
In6 0.00330 0.00023 -0.00041
In7 -0.00169 0.00029 -0.00042
In8 -0.01977 -0.00056 0.00063

In5 moved by 0.00000 0.01500 -0.00004; energy -122683.985342
Si1 0.00006 -0.00031 0.00044
Si2 -0.00006 0.00085 -0.00046
Si3 -0.00015 0.00012 -0.00013
Si4 0.00017 -0.00006 0.00008
Si5 -0.00055 0.00071 0.00165
Si6 0.00053 -0.00072 -0.00165
Si7 0.00013 -0.00043 0.00009
Si8 -0.00014 -0.00001 -0.00005
Si9 0.00025 0.00136 -0.00174
Si10 -0.00027 -0.00031 0.00162
Si11 0.00016 0.00177 0.00073
Si12 -0.00017 0.00433 0.01901
Ni1 0.00028 0.00151 -0.00149
Ni2 -0.00027 -0.00177 0.00112
Ni3 0.00007 -0.00055 0.00015
Ni4 0.00062 0.00070 -0.00068
Ni5 0.00015 0.00195 0.00103
Ni6 -0.00016 -0.00205 -0.00090
Ni7 0.00138 0.00178 -0.00003
Ni8 -0.00139 -0.00219 0.00103
Ni9 -0.00007 0.00060 -0.00078
Ni10 -0.00061 -0.00067 0.00127
Ni11 -0.00025 0.00241 -0.00441
Ni12 0.00026 -0.00123 0.00022
In1 -0.00033 0.00027 0.00131
In2 0.00032 -0.00035 -0.00138
In3 0.00023 0.00007 0.00021
In4 -0.00021 -0.00003 -0.00025
In5 0.00008 -0.05647 0.00094
In6 -0.00008 -0.00240 -0.01105
In7 -0.00022 0.00142 -0.00081
In8 0.00022 0.04969 -0.00508

In5 moved by 0.00000 -0.01500 0.00004; energy -122683.985366
Si1 0.00006 -0.00060 0.00059
Si2 -0.00006 0.00006 -0.00060
Si3 -0.00018 0.00032 -0.00005
Si4 0.00017 -0.00038 0.00011
Si5 -0.00056 0.00066 0.00145
Si6 0.00057 -0.00066 -0.00145
Si7 0.00012 0.00039 0.00141
Si8 -0.00011 0.00005 -0.00144
Si9 0.00026 -0.00017 -0.00270
Si10 -0.00025 -0.00089 0.00280
Si11 0.00016 0.00009 0.00212
Si12 -0.00015 -0.00640 -0.02163
Ni1 0.00025 0.00191 -0.00125
Ni2 -0.00027 -0.00165 0.00161
Ni3 0.00006 -0.00090 0.00113
Ni4 0.00063 0.00046 -0.00020
Ni5 0.00017 0.00172 0.00029
Ni6 -0.00016 -0.00161 -0.00043
Ni7 0.00139 -0.00066 -0.00517
Ni8 -0.00138 0.00110 0.00412
Ni9 -0.00006 0.00085 -0.00048
Ni10 -0.00064 -0.00049 -0.00037
Ni11 -0.00026 0.00001 0.00741
Ni12 0.00024 -0.00123 -0.00303
In1 -0.00032 0.00031 0.00137
In2 0.00032 -0.00022 -0.00130
In3 0.00021 0.00011 0.00031
In4 -0.00022 -0.00016 -0.00026
In5 0.00003 0.05670 -0.00132
In6 -0.00004 0.00266 0.01019
In7 -0.00023 -0.00078 0.00003
In8 0.00023 -0.05061 0.00676

In5 moved by 0.00101 0.00122 0.01492; energy -122683.984820
Si1 0.00007 -0.00030 0.00008
Si2 -0.00007 0.00029 -0.00060
Si3 -0.00016 0.00013 -0.00016
Si4 0.00016 -0.00034 0.00014
Si5 -0.00056 0.00059 0.00136
Si6 0.00055 -0.00068 -0.00125
Si7 0.00012 0.00035 0.00134
Si8 -0.00013 0.00018 0.00015
Si9 0.00026 0.00167 0.00319
Si10 -0.00025 -0.00034 0.00270
Si11 0.00017 0.00012 -0.00055
Si12 -0.00025 0.01817 0.03593
Ni1 0.00026 0.00184 -0.00104
Ni2 -0.00026 -0.00166 0.00145
Ni3 0.00007 -0.00136 0.00118
Ni4 0.00068 0.00052 0.00097
Ni5 0.00014 0.00178 0.00063
Ni6 -0.00013 -0.00156 -0.00067
Ni7 0.00143 0.00039 -0.00356
Ni8 -0.00151 -0.00169 0.00788
Ni9 -0.00006 0.00080 -0.00086
Ni10 -0.00064 -0.00063 -0.00002
Ni11 -0.00030 -0.00344 0.00955
Ni12 0.00028 -0.00084 -0.00303
In1 -0.00032 0.00012 0.00148
In2 0.00031 -0.00038 -0.00114
In3 0.00022 0.00038 0.00033
In4 -0.00022 -0.00008 -0.00045
In5 -0.00108 -0.00492 -0.11823
In6 -0.00027 -0.00999 0.06193
In7 -0.00013 0.00161 0.00199
In8 0.00162 -0.00071 -0.00069

In5 moved by -0.00101 -0.00122 -0.01492; energy -122683.984948
Si1 0.00005 -0.00058 0.00097
Si2 -0.00005 0.00059 -0.00043
Si3 -0.00017 0.00032 -0.00003
Si4 0.00017 -0.00011 0.00005
Si5 -0.00054 0.00078 0.00174
Si6 0.00055 -0.00069 -0.00184
Si7 0.00012 -0.00038 0.00021
Si8 -0.00012 -0.00018 -0.00166
Si9 0.00026 -0.00045 -0.00757
Si10 -0.00026 -0.00088 0.00173
Si11 0.00014 0.00179 0.00341
Si12 -0.00010 -0.01889 -0.03666
Ni1 0.00028 0.00157 -0.00169
Ni2 -0.00028 -0.00175 0.00128
Ni3 0.00006 -0.00010 0.00008
Ni4 0.00057 0.00064 -0.00181
Ni5 0.00017 0.00188 0.00069
Ni6 -0.00019 -0.00210 -0.00065
Ni7 0.00134 0.00070 -0.00172
Ni8 -0.00125 0.00063 -0.00256
Ni9 -0.00006 0.00067 -0.00040
Ni10 -0.00062 -0.00053 0.00087
Ni11 -0.00021 0.00553 -0.00588
Ni12 0.00023 -0.00160 0.00015
In1 -0.00032 0.00045 0.00120
In2 0.00033 -0.00019 -0.00154
In3 0.00021 -0.00018 0.00019
In4 -0.00022 -0.00011 -0.00007
In5 0.00112 0.00275 0.11999
In6 0.00021 0.01119 -0.06635
In7 -0.00033 -0.00106 -0.00273
In8 -0.00110 0.00031 0.00104

In7 moved by 0.01500 0.00000 0.00000; energy -122683.985430
Si1 0.00006 -0.00044 0.00053
Si2 0.00029 0.00044 -0.00054
Si3 -0.00022 0.00023 -0.00009
Si4 0.00018 -0.00024 0.00010
Si5 -0.00058 0.00069 0.00155
Si6 0.00067 -0.00069 -0.00154
Si7 0.00098 -0.00002 0.00077
Si8 -0.00009 0.00002 -0.00079
Si9 0.00030 0.00060 -0.00222
Si10 0.00208 -0.00063 0.00226
Si11 0.01522 0.00118 0.00106
Si12 0.00004 -0.00094 -0.00145
Ni1 0.00025 0.00170 -0.00136
Ni2 -0.00027 -0.00171 0.00135
Ni3 0.00004 -0.00073 0.00064
Ni4 0.00071 0.00058 -0.00044
Ni5 0.00004 0.00183 0.00066
Ni6 -0.00009 -0.00183 -0.00066
Ni7 -0.00069 0.00052 -0.00260
Ni8 -0.00148 -0.00055 0.00265
Ni9 0.00019 0.00075 -0.00063
Ni10 -0.00116 -0.00059 0.00043
Ni11 -0.00006 0.00123 0.00146
Ni12 0.00883 -0.00135 -0.00177
In1 -0.00033 0.00029 0.00134
In2 0.00040 -0.00029 -0.00134
In3 0.00021 0.00010 0.00025
In4 -0.00019 -0.00009 -0.00025
In5 0.00152 -0.00027 0.00059
In6 0.01994 0.00008 -0.00033
In7 -0.04680 0.00041 0.00000
In8 0.00004 -0.00028 0.00036

In7 moved by -0.01500 0.00000 0.00000; energy -122683.985424
Si1 0.00006 -0.00046 0.00051
Si2 -0.00041 0.00044 -0.00051
Si3 -0.00011 0.00022 -0.00009
Si4 0.00016 -0.00022 0.00009
Si5 -0.00052 0.00069 0.00155
Si6 0.00043 -0.00069 -0.00156
Si7 -0.00074 -0.00001 0.00077
Si8 -0.00015 0.00003 -0.00076
Si9 0.00022 0.00060 -0.00223
Si10 -0.00260 -0.00064 0.00226
Si11 -0.01490 0.00118 0.00107
Si12 -0.00036 -0.00094 -0.00145
Ni1 0.00029 0.00172 -0.00137
Ni2 -0.00027 -0.00171 0.00137
Ni3 0.00009 -0.00072 0.00064
Ni4 0.00055 0.00058 -0.00044
Ni5 0.00028 0.00184 0.00066
Ni6 -0.00023 -0.00183 -0.00066
Ni7 0.00346 0.00052 -0.00262
Ni8 -0.00129 -0.00055 0.00264
Ni9 -0.00032 0.00071 -0.00063
Ni10 -0.00010 -0.00056 0.00043
Ni11 -0.00045 0.00123 0.00146
Ni12 -0.00833 -0.00135 -0.00175
In1 -0.00031 0.00028 0.00135
In2 0.00024 -0.00028 -0.00134
In3 0.00023 0.00009 0.00026
In4 -0.00024 -0.00009 -0.00025
In5 -0.00140 -0.00028 0.00059
In6 -0.02005 0.00010 -0.00037
In7 0.04634 0.00039 0.00003
In8 0.00042 -0.00028 0.00039

In7 moved by 0.00000 0.01500 -0.00004; energy -122683.985243
Si1 0.00007 -0.00048 0.00040
Si2 -0.00007 0.00027 -0.00023
Si3 -0.00017 0.00000 -0.00014
Si4 0.00015 -0.00020 0.00015
Si5 -0.00053 0.00067 0.00158
Si6 0.00054 -0.00075 -0.00183
Si7 0.00013 0.00028 0.00052
Si8 -0.00012 -0.00008 -0.00071
Si9 0.00027 0.00064 -0.00202
Si10 -0.00025 0.00327 0.00232
Si11 0.00018 0.01103 -0.01574
Si12 -0.00017 -0.00107 -0.00141
Ni1 0.00027 0.00170 -0.00125
Ni2 -0.00028 -0.00155 0.00156
Ni3 0.00007 -0.00063 0.00057
Ni4 0.00062 0.00054 -0.00040
Ni5 0.00016 0.00199 0.00095
Ni6 -0.00016 -0.00188 -0.00086
Ni7 0.00139 0.00335 -0.00518
Ni8 -0.00138 -0.00081 0.00188
Ni9 -0.00006 0.00092 -0.00073
Ni10 -0.00063 -0.00063 0.00132
Ni11 -0.00026 0.00135 0.00139
Ni12 0.00024 -0.00057 0.00498
In1 -0.00031 0.00033 0.00146
In2 0.00032 -0.00028 -0.00126
In3 0.00021 0.00007 0.00023
In4 -0.00022 -0.00002 -0.00027
In5 0.00006 0.00085 0.00183
In6 -0.00007 0.05029 -0.00482
In7 -0.00023 -0.06817 0.01546
In8 0.00023 -0.00040 0.00022

In7 moved by 0.00000 -0.01500 0.00004; energy -122683.985281
Si1 0.00005 -0.00041 0.00065
Si2 -0.00005 0.00064 -0.00080
Si3 -0.00017 0.00045 -0.00005
Si4 0.00018 -0.00025 0.00003
Si5 -0.00058 0.00071 0.00152
Si6 0.00056 -0.00063 -0.00127
Si7 0.00012 -0.00032 0.00101
Si8 -0.00012 0.00012 -0.00081
Si9 0.00024 0.00056 -0.00242
Si10 -0.00027 -0.00448 0.00206
Si11 0.00014 -0.00909 0.01838
Si12 -0.00014 -0.00080 -0.00147
Ni1 0.00027 0.00172 -0.00148
Ni2 -0.00025 -0.00188 0.00117
Ni3 0.00006 -0.00083 0.00069
Ni4 0.00063 0.00062 -0.00049
Ni5 0.00016 0.00168 0.00038
Ni6 -0.00016 -0.00178 -0.00046
Ni7 0.00137 -0.00228 0.00010
Ni8 -0.00138 -0.00029 0.00336
Ni9 -0.00006 0.00053 -0.00055
Ni10 -0.00063 -0.00051 -0.00044
Ni11 -0.00025 0.00111 0.00149
Ni12 0.00027 -0.00176 -0.00804
In1 -0.00033 0.00024 0.00122
In2 0.00032 -0.00029 -0.00143
In3 0.00022 0.00011 0.00028
In4 -0.00021 -0.00016 -0.00025
In5 0.00005 -0.00136 -0.00066
In6 -0.00005 -0.05002 0.00443
In7 -0.00023 0.06883 -0.01667
In8 0.00023 -0.00019 0.00051

In7 moved by 0.00101 0.00122 0.01492; energy -122683.985402
Si1 0.00006 -0.00047 0.00039
Si2 -0.00004 0.00061 -0.00051
Si3 -0.00017 0.00018 -0.00006
Si4 0.00015 -0.00018 0.00023
Si5 -0.00055 0.00070 0.00145
Si6 0.00055 -0.00079 -0.00110
Si7 0.00019 -0.00002 0.00415
Si8 -0.00013 0.00005 -0.00107
Si9 0.00027 0.00065 -0.00215
Si10 -0.00010 0.00011 0.01106
Si11 0.00115 -0.01149 0.01026
Si12 -0.00015 -0.00101 -0.00127
Ni1 0.00027 0.00167 -0.00127
Ni2 -0.00027 -0.00168 0.00174
Ni3 0.00006 -0.00085 0.00063
Ni4 0.00063 0.00052 0.00003
Ni5 0.00015 0.00183 -0.00002
Ni6 -0.00014 -0.00171 -0.00070
Ni7 0.00127 -0.00204 0.01488
Ni8 -0.00139 -0.00056 0.00297
Ni9 -0.00006 0.00121 -0.00079
Ni10 -0.00066 -0.00026 -0.00079
Ni11 -0.00025 0.00107 0.00113
Ni12 0.00079 0.00482 0.00664
In1 -0.00032 0.00020 0.00140
In2 0.00032 -0.00019 -0.00132
In3 0.00021 0.00005 0.00033
In4 -0.00021 -0.00021 0.00004
In5 0.00018 -0.00057 0.00310
In6 0.00130 -0.00147 -0.00150
In7 -0.00330 0.01028 -0.04924
In8 0.00020 -0.00045 0.00132

In7 moved by -0.00101 -0.00122 -0.01492; energy -122683.985403
Si1 0.00006 -0.00043 0.00066
Si2 -0.00008 0.00029 -0.00057
Si3 -0.00016 0.00027 -0.00015
Si4 0.00018 -0.00026 -0.00005
Si5 -0.00056 0.00068 0.00165
Si6 0.00055 -0.00058 -0.00199
Si7 0.00005 -0.00003 -0.00267
Si8 -0.00011 -0.00001 -0.00044
Si9 0.00025 0.00055 -0.00229
Si10 -0.00042 -0.00136 -0.00674
Si11 -0.00092 0.01379 -0.00761
Si12 -0.00017 -0.00085 -0.00160
Ni1 0.00027 0.00175 -0.00146
Ni2 -0.00027 -0.00173 0.00101
Ni3 0.00006 -0.00060 0.00063
Ni4 0.00062 0.00064 -0.00092
Ni5 0.00017 0.00182 0.00134
Ni6 -0.00018 -0.00195 -0.00062
Ni7 0.00152 0.00341 -0.02183
Ni8 -0.00138 -0.00054 0.00224
Ni9 -0.00007 0.00026 -0.00048
Ni10 -0.00059 -0.00090 0.00165
Ni11 -0.00025 0.00138 0.00173
Ni12 -0.00036 -0.00758 -0.01008
In1 -0.00032 0.00037 0.00128
In2 0.00032 -0.00038 -0.00136
In3 0.00022 0.00013 0.00019
In4 -0.00022 0.00002 -0.00054
In5 -0.00007 0.00007 -0.00187
In6 -0.00136 0.00212 0.00001
In7 0.00295 -0.01019 0.05145
In8 0.00025 -0.00015 -0.00054
```

The force constants are Φ(iα, jβ) = −ΔF(jβ)/Δu(iα), with the forces at rest taken off. In the first cell the force on Si1 changes by -0.20895 eV/Å along its shift, so its spring that way is 0.20895/0.015 = 13.930 eV/Å² from this one sense. The two senses are averaged, and symmetry supplies the other atoms.

An exact Φ is symmetric, and each row sums to zero over the atoms, since moving the whole crystal costs nothing. The raw one is asymmetric by 0.00013 eV/Å² in root mean square and 0.0016 at most, and its sums miss zero by up to 0.00014. Both faults were taken out. That repair, weighted by the masses and applied to a mode's eigenvector, measures the mode's noise, which is taken as no less than the root-mean-square asymmetry divided by the mode's mean mass, weighted by the squared displacements. For the lowest mode its size is 7.01e-06 eV/Å²/amu, which is worth 521.47 × √7.01e-06 = 1.4 cm⁻¹. A mode whose frequency is under its own noise can't be told from zero.

Each site's own block of Φ gives the springs that hold it when all other atoms stand still, and the frequencies at which it would rattle alone:

| Site | Atoms | Principal springs (eV/Å²) | Lone frequencies (cm⁻¹) |
| --- | --- | --- | --- |
| Si1 | 2 | 4.62 7.90 13.93 | 211 277 367 |
| Si3 | 2 | 8.11 9.96 11.90 | 280 310 339 |
| Si5 | 2 | 7.06 8.84 11.57 | 261 293 335 |
| Si7 | 2 | 4.41 8.06 13.97 | 207 279 368 |
| Si9 | 2 | 8.51 9.41 11.85 | 287 302 339 |
| Si11 | 2 | 7.09 8.97 11.54 | 262 295 334 |
| Ni1 | 2 | 8.81 9.45 12.13 | 202 209 237 |
| Ni3 | 2 | 7.47 9.06 19.81 | 186 205 303 |
| Ni4 | 2 | 4.39 9.43 20.35 | 143 209 307 |
| Ni5 | 2 | 3.48 9.77 10.80 | 127 213 224 |
| Ni7 | 2 | 9.27 9.59 12.05 | 207 211 236 |
| Ni11 | 2 | 3.99 9.63 10.96 | 136 211 225 |
| In1 | 2 | 2.07 4.44 5.60 | 70 103 115 |
| In3 | 2 | 3.52 4.21 6.73 | 91 100 126 |
| In5 | 2 | 1.12 3.77 7.99 | 51 95 138 |
| In7 | 2 | 2.82 3.10 5.21 | 82 86 111 |

### The modes

Dividing Φ by the square roots of the two masses gives the dynamical matrix, whose eigenvalues are the squared frequencies. Three are the crystal's rigid translations, which leaves 93 optical modes. The matrix was first split by the point group's representations, so that each mode has a label however close two frequencies lie. By symmetry the optical modes are 48Ag, allowed in Raman spectra alone; 45Au, allowed in infrared spectra alone.

For the highest mode the eigenvalue is 0.5823 eV/Å²/amu, and 521.47 × √0.5823 = 397.9 cm⁻¹. The number of atoms that take part is the inverse of the sum of the squares of their shares of the kinetic energy.

| Mode | cm⁻¹ | THz | Symmetry | Allowed in | Atoms taking part | Kinetic energy and motion |
| --- | --- | --- | --- | --- | --- | --- |
| 1 | 13.2 | 0.39 | Ag | Raman | 20.5 | In 48%, Ni 35%, Si 17% |
| 2 | 14.8 | 0.45 | Ag | Raman | 20.4 | In 44%, Ni 38%, Si 18% |
| 3 | 29.7 | 0.89 | Ag | Raman | 6.2 | In 81% |
| 4 | 30.8 | 0.92 | Au | infrared | 8.4 | In 91% |
| 5 | 32.1 | 0.96 | Au | infrared | 9.3 | In 92% |
| 6 | 34.6 | 1.04 | Ag | Raman | 21.0 | Ni 43%, In 40%, Si 17% |
| 7 | 40.9 | 1.23 | Ag | Raman | 15.3 | In 67%, Ni 25% |
| 8 | 48.8 | 1.46 | Au | infrared | 11.2 | In 60%, Ni 29% |
| 9 | 50.3 | 1.51 | Au | infrared | 19.8 | In 56%, Ni 30% |
| 10 | 52.1 | 1.56 | Ag | Raman | 13.8 | In 58%, Ni 30% |
| 11 | 56.4 | 1.69 | Ag | Raman | 10.5 | In 70%, Ni 21% |
| 12 | 67.2 | 2.02 | Au | infrared | 10.0 | In 82% |
| 13 | 70.0 | 2.10 | Au | infrared | 18.8 | Ni 42%, In 40%, Si 17% |
| 14 | 75.2 | 2.25 | Ag | Raman | 15.9 | In 46%, Ni 39%, Si 15% |
| 15 | 75.3 | 2.26 | Ag | Raman | 16.4 | In 45%, Ni 43% |
| 16 | 77.0 | 2.31 | Au | infrared | 12.7 | Ni 47%, In 40% |
| 17 | 86.0 | 2.58 | Ag | Raman | 7.3 | In 77%, Ni 16% |
| 18 | 90.2 | 2.70 | Au | infrared | 12.4 | In 49%, Ni 42% |
| 19 | 91.4 | 2.74 | Ag | Raman | 16.9 | In 52%, Ni 38% |
| 20 | 91.5 | 2.74 | Ag | Raman | 17.5 | In 50%, Ni 40% |
| 21 | 92.3 | 2.77 | Au | infrared | 8.8 | In 63%, Ni 28% |
| 22 | 104.9 | 3.15 | Au | infrared | 14.4 | Ni 51%, In 38% |
| 23 | 105.6 | 3.16 | Au | infrared | 9.0 | In 61%, Ni 31% |
| 24 | 105.6 | 3.16 | Ag | Raman | 10.1 | Ni 46%, In 44% |
| 25 | 109.2 | 3.27 | Ag | Raman | 18.3 | Ni 60%, Si 24%, In 16% |
| 26 | 110.2 | 3.30 | Au | infrared | 8.4 | In 50%, Ni 42% |
| 27 | 114.8 | 3.44 | Au | infrared | 23.1 | In 44%, Ni 40%, Si 16% |
| 28 | 115.3 | 3.46 | Ag | Raman | 6.0 | In 75%, Ni 21% |
| 29 | 115.7 | 3.47 | Ag | Raman | 18.4 | In 45%, Ni 43% |
| 30 | 118.6 | 3.56 | Ag | Raman | 7.0 | Ni 57%, In 37% |
| 31 | 118.7 | 3.56 | Au | infrared | 14.7 | Ni 53%, In 33% |
| 32 | 120.6 | 3.61 | Au | infrared | 10.0 | Ni 55%, In 39% |
| 33 | 128.6 | 3.85 | Ag | Raman | 4.3 | Ni 94% |
| 34 | 128.7 | 3.86 | Au | infrared | 4.3 | Ni 94% |
| 35 | 129.8 | 3.89 | Ag | Raman | 16.2 | Ni 63%, In 29% |
| 36 | 130.5 | 3.91 | Au | infrared | 8.5 | In 85% |
| 37 | 136.2 | 4.08 | Au | infrared | 14.4 | Ni 52%, In 41% |
| 38 | 140.3 | 4.21 | Au | infrared | 13.2 | In 57%, Ni 37% |
| 39 | 141.5 | 4.24 | Ag | Raman | 13.3 | In 53%, Ni 35% |
| 40 | 149.4 | 4.48 | Ag | Raman | 8.5 | In 71%, Ni 24% |
| 41 | 154.9 | 4.64 | Au | infrared | 10.6 | Ni 69%, Si 17% |
| 42 | 155.6 | 4.66 | Ag | Raman | 12.1 | Ni 57%, In 28% |
| 43 | 166.9 | 5.00 | Ag | Raman | 4.2 | In 81% |
| 44 | 181.5 | 5.44 | Au | infrared | 10.9 | Ni 62%, Si 28% |
| 45 | 184.7 | 5.54 | Ag | Raman | 13.1 | Ni 53%, In 26%, Si 20% |
| 46 | 201.8 | 6.05 | Au | infrared | 12.4 | Ni 76%, Si 24% |
| 47 | 202.0 | 6.06 | Ag | Raman | 11.4 | Ni 76%, Si 24% |
| 48 | 204.6 | 6.13 | Au | infrared | 12.3 | Ni 77%, Si 23% |
| 49 | 204.7 | 6.14 | Ag | Raman | 11.1 | Ni 78%, Si 22% |
| 50 | 218.6 | 6.55 | Ag | Raman | 13.9 | Ni 82%, Si 18% |
| 51 | 218.8 | 6.56 | Au | infrared | 14.9 | Ni 82%, Si 18% |
| 52 | 223.7 | 6.71 | Au | infrared | 10.1 | Si 63%, Ni 37%; stretches Ni–Si |
| 53 | 223.7 | 6.71 | Ag | Raman | 9.6 | Si 63%, Ni 37%; stretches Ni–Si |
| 54 | 234.4 | 7.03 | Au | infrared | 12.0 | Si 55%, Ni 44%; stretches Ni–Si |
| 55 | 235.5 | 7.06 | Ag | Raman | 12.0 | Si 55%, Ni 44%; stretches Ni–Si |
| 56 | 239.6 | 7.18 | Ag | Raman | 10.3 | Ni 75%, Si 24% |
| 57 | 240.2 | 7.20 | Au | infrared | 10.6 | Ni 74%, Si 25% |
| 58 | 252.3 | 7.56 | Au | infrared | 16.5 | Si 57%, Ni 41% |
| 59 | 254.4 | 7.63 | Ag | Raman | 18.9 | Si 57%, Ni 40% |
| 60 | 256.6 | 7.69 | Ag | Raman | 8.4 | Si 84% |
| 61 | 257.7 | 7.73 | Au | infrared | 8.4 | Si 85% |
| 62 | 262.5 | 7.87 | Au | infrared | 14.5 | Si 63%, Ni 35% |
| 63 | 262.8 | 7.88 | Ag | Raman | 12.3 | Si 63%, Ni 35% |
| 64 | 279.1 | 8.37 | Au | infrared | 7.9 | Si 72%, Ni 28%; stretches Ni–Si |
| 65 | 279.8 | 8.39 | Ag | Raman | 8.9 | Si 72%, Ni 28%; stretches Ni–Si |
| 66 | 282.8 | 8.48 | Au | infrared | 8.0 | Si 72%, Ni 28%; stretches Ni–Si |
| 67 | 282.9 | 8.48 | Ag | Raman | 9.0 | Si 72%, Ni 28%; stretches Ni–Si |
| 68 | 289.4 | 8.68 | Au | infrared | 8.1 | Si 69%, Ni 30%; stretches Ni–Si |
| 69 | 289.6 | 8.68 | Ag | Raman | 10.5 | Si 65%, Ni 34%; stretches Ni–Si |
| 70 | 291.1 | 8.73 | Au | infrared | 6.4 | Si 87%; stretches Ni–Si |
| 71 | 291.9 | 8.75 | Ag | Raman | 7.2 | Si 92%; stretches Ni–Si |
| 72 | 327.6 | 9.82 | Au | infrared | 7.3 | Si 74%, Ni 26%; stretches Ni–Si |
| 73 | 328.0 | 9.83 | Ag | Raman | 7.8 | Si 72%, Ni 27%; stretches Ni–Si |
| 74 | 335.1 | 10.05 | Ag | Raman | 6.6 | Si 92%; stretches Ni–Si |
| 75 | 337.5 | 10.12 | Au | infrared | 6.2 | Si 91%; stretches Ni–Si |
| 76 | 352.4 | 10.56 | Au | infrared | 6.5 | Si 79%, Ni 21%; stretches Ni–Si |
| 77 | 352.7 | 10.57 | Ag | Raman | 6.4 | Si 80%, Ni 20%; stretches Ni–Si |
| 78 | 356.4 | 10.69 | Au | infrared | 6.3 | Si 82%, Ni 18%; stretches Ni–Si |
| 79 | 356.6 | 10.69 | Ag | Raman | 6.3 | Si 82%, Ni 18%; stretches Ni–Si |
| 80 | 370.4 | 11.11 | Ag | Raman | 10.7 | Si 74%, Ni 25%; stretches Ni–Si |
| 81 | 370.6 | 11.11 | Au | infrared | 9.4 | Si 74%, Ni 26%; stretches Ni–Si |
| 82 | 372.4 | 11.17 | Ag | Raman | 12.2 | Si 77%, Ni 23%; stretches Ni–Si |
| 83 | 372.9 | 11.18 | Au | infrared | 9.9 | Si 77%, Ni 23%; stretches Ni–Si |
| 84 | 378.3 | 11.34 | Ag | Raman | 6.5 | Si 79%, Ni 21%; stretches Ni–Si |
| 85 | 378.3 | 11.34 | Au | infrared | 6.7 | Si 79%, Ni 21%; stretches Ni–Si |
| 86 | 378.9 | 11.36 | Au | infrared | 6.2 | Si 87%; stretches Ni–Si |
| 87 | 379.5 | 11.38 | Ag | Raman | 6.4 | Si 86%; stretches Ni–Si |
| 88 | 389.8 | 11.69 | Ag | Raman | 4.7 | Si 95%; stretches Ni–Si |
| 89 | 389.8 | 11.69 | Au | infrared | 4.7 | Si 95%; stretches Ni–Si |
| 90 | 396.6 | 11.89 | Ag | Raman | 5.1 | Ni 91% |
| 91 | 396.7 | 11.89 | Au | infrared | 5.1 | Ni 91% |
| 92 | 397.7 | 11.92 | Ag | Raman | 6.6 | Si 75%, Ni 25%; stretches Ni–Si |
| 93 | 397.9 | 11.93 | Au | infrared | 6.7 | Si 76%, Ni 24%; stretches Ni–Si |

The eigenvectors of the lowest and highest modes follow, weighted by mass and of unit length, with one partner of any degenerate set:

| Atom | 13 cm⁻¹ (Ag) | 15 cm⁻¹ (Ag) | 30 cm⁻¹ (Ag) | 398 cm⁻¹ (Ag) | 398 cm⁻¹ (Au) |
| --- | --- | --- | --- | --- | --- |
| Si1 | -0.120 0.002 0.001 | -0.002 -0.123 -0.013 | -0.072 -0.001 0.001 | -0.418 -0.001 -0.002 | -0.425 -0.001 -0.001 |
| Si2 | 0.120 -0.002 -0.001 | 0.002 0.123 0.013 | 0.072 0.001 -0.001 | 0.418 0.001 0.002 | -0.425 -0.001 -0.001 |
| Si3 | 0.123 -0.002 -0.001 | 0.002 0.115 0.014 | 0.104 0.001 -0.001 | -0.034 0.001 -0.003 | 0.037 -0.001 0.002 |
| Si4 | -0.123 0.002 0.001 | -0.002 -0.115 -0.014 | -0.104 -0.001 0.001 | 0.034 -0.001 0.003 | 0.037 -0.001 0.002 |
| Si5 | -0.118 0.002 0.001 | -0.002 -0.111 -0.013 | -0.101 -0.001 0.001 | -0.036 0.002 0.000 | -0.040 0.002 0.000 |
| Si6 | 0.118 -0.002 -0.001 | 0.002 0.111 0.013 | 0.101 0.001 -0.001 | 0.036 -0.002 0.000 | -0.040 0.002 0.000 |
| Si7 | 0.118 -0.002 -0.001 | 0.002 0.126 0.018 | 0.056 0.001 -0.001 | 0.443 0.000 0.002 | -0.436 0.000 -0.001 |
| Si8 | -0.118 0.002 0.001 | -0.002 -0.126 -0.018 | -0.056 -0.001 0.001 | -0.443 0.000 -0.002 | -0.436 0.000 -0.001 |
| Si9 | -0.114 0.002 0.001 | -0.002 -0.124 -0.016 | -0.022 -0.001 0.001 | 0.038 -0.002 0.002 | 0.037 -0.001 0.002 |
| Si10 | 0.114 -0.002 -0.001 | 0.002 0.124 0.016 | 0.022 0.001 -0.001 | -0.038 0.002 -0.002 | 0.037 -0.001 0.002 |
| Si11 | 0.113 -0.002 -0.001 | 0.002 0.127 0.023 | 0.015 0.001 0.000 | 0.048 -0.002 0.000 | -0.046 0.001 0.000 |
| Si12 | -0.113 0.002 0.001 | -0.002 -0.127 -0.023 | -0.015 -0.001 0.000 | -0.048 0.002 0.000 | -0.046 0.001 0.000 |
| Ni1 | -0.175 0.003 0.001 | -0.002 -0.167 -0.021 | -0.146 -0.001 0.001 | 0.095 0.001 -0.002 | 0.097 0.000 -0.001 |
| Ni2 | 0.175 -0.003 -0.001 | 0.002 0.167 0.021 | 0.146 0.001 -0.001 | -0.095 -0.001 0.002 | 0.097 0.000 -0.001 |
| Ni3 | -0.172 0.003 0.001 | -0.002 -0.177 -0.025 | -0.095 -0.001 0.001 | 0.265 0.014 0.000 | 0.265 0.009 0.000 |
| Ni4 | -0.173 0.003 0.001 | -0.002 -0.178 -0.019 | -0.091 -0.001 0.001 | 0.173 -0.013 0.002 | 0.173 -0.009 0.001 |
| Ni5 | 0.180 -0.003 -0.002 | 0.002 0.166 0.026 | 0.156 0.001 -0.001 | 0.022 0.001 0.000 | -0.023 -0.001 0.000 |
| Ni6 | -0.180 0.003 0.002 | -0.002 -0.166 -0.026 | -0.156 -0.001 0.001 | -0.022 -0.001 0.000 | -0.023 -0.001 0.000 |
| Ni7 | 0.161 -0.003 -0.001 | 0.002 0.182 0.021 | 0.043 0.001 -0.001 | -0.109 -0.001 0.002 | 0.107 0.000 -0.001 |
| Ni8 | -0.161 0.003 0.001 | -0.002 -0.182 -0.021 | -0.043 -0.001 0.001 | 0.109 0.001 -0.002 | 0.107 0.000 -0.001 |
| Ni9 | 0.172 -0.003 -0.001 | 0.002 0.177 0.025 | 0.095 0.001 -0.001 | -0.265 -0.014 0.000 | 0.265 0.009 0.000 |
| Ni10 | 0.173 -0.003 -0.001 | 0.002 0.178 0.019 | 0.091 0.001 -0.001 | -0.173 0.013 -0.002 | 0.173 -0.009 0.001 |
| Ni11 | -0.163 0.003 0.001 | -0.002 -0.184 -0.014 | -0.030 -0.001 0.001 | -0.025 -0.001 0.000 | -0.024 -0.001 0.000 |
| Ni12 | 0.163 -0.003 -0.001 | 0.002 0.184 0.014 | 0.030 0.001 -0.001 | 0.025 0.001 0.000 | -0.024 -0.001 0.000 |
| In1 | 0.150 -0.002 -0.001 | 0.002 0.135 0.029 | 0.180 0.001 -0.001 | 0.000 0.000 0.000 | 0.001 0.000 0.000 |
| In2 | -0.150 0.002 0.001 | -0.002 -0.135 -0.029 | -0.180 -0.001 0.001 | 0.000 0.000 0.000 | 0.001 0.000 0.000 |
| In3 | -0.223 0.002 0.001 | -0.003 -0.149 -0.002 | -0.239 -0.002 0.001 | 0.003 0.000 0.000 | 0.003 0.000 0.000 |
| In4 | 0.223 -0.002 -0.001 | 0.003 0.149 0.002 | 0.239 0.002 -0.001 | -0.003 0.000 0.000 | 0.003 0.000 0.000 |
| In5 | -0.323 0.004 0.001 | -0.007 -0.306 -0.041 | 0.519 0.000 0.000 | 0.000 0.000 0.000 | 0.000 0.000 0.000 |
| In6 | 0.323 -0.004 -0.001 | 0.007 0.306 0.041 | -0.519 0.000 0.000 | 0.000 0.000 0.000 | 0.000 0.000 0.000 |
| In7 | 0.255 -0.004 -0.002 | 0.004 0.289 0.041 | -0.214 0.000 -0.001 | -0.003 0.000 0.000 | 0.003 0.000 0.000 |
| In8 | -0.255 0.004 0.002 | -0.004 -0.289 -0.041 | 0.214 0.000 0.001 | 0.003 0.000 0.000 | 0.003 0.000 0.000 |

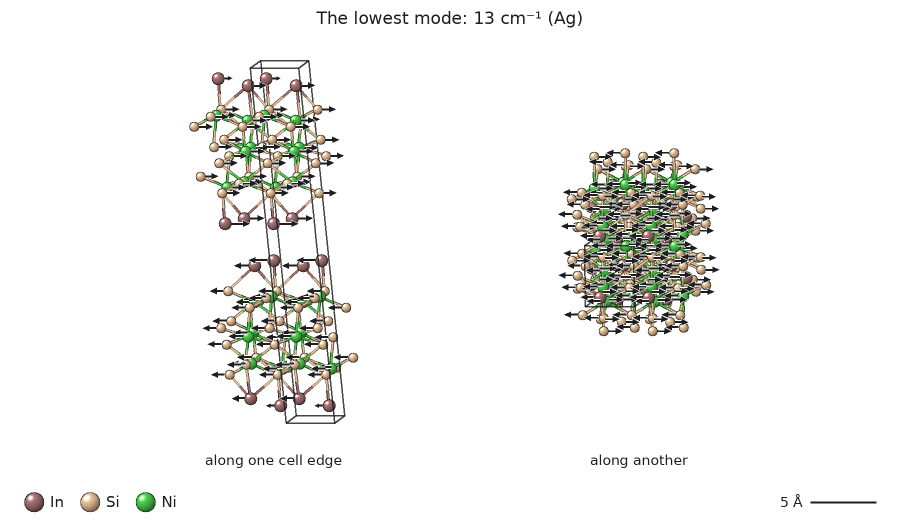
The lowest mode of polymorph S7 of In2Ni3Si3, at 13 cm⁻¹ (Ag). Its kinetic energy and motion: In 48%, Ni 35%, Si 17%. The arrows give the atoms' displacements, much enlarged and seen along two edges of the cell. Those under 15% of the largest are left out.

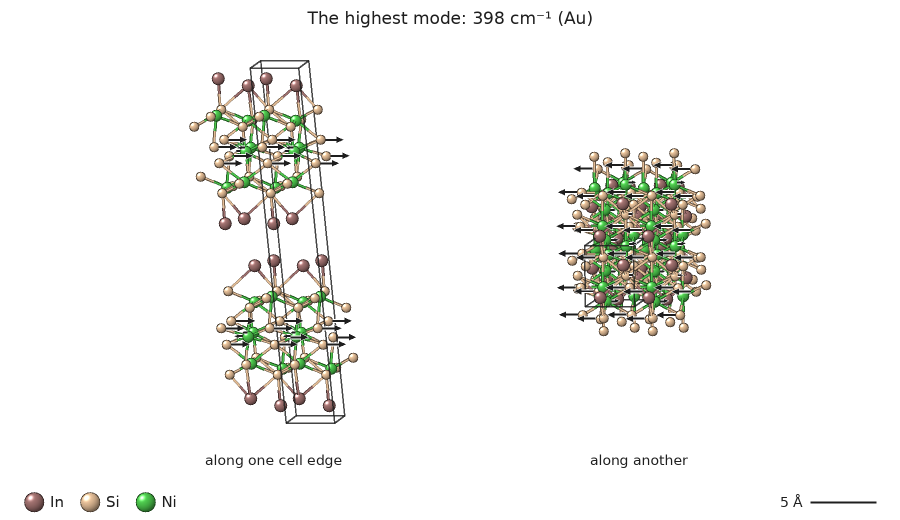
The highest mode of polymorph S7 of In2Ni3Si3, at 398 cm⁻¹ (Au). Its kinetic energy and motion: Si 76%, Ni 24%; stretches Ni–Si. The arrows give the atoms' displacements, much enlarged and seen along two edges of the cell. Those under 15% of the largest are left out.

### Convergence and error bars

To test the settings, a mode was frozen in, by 0.03 Å for the atom that moves most, in both senses. The table has its normal coordinate Q in Å √amu, and the returned forces projected on it, in eV/(Å √amu). The frequency is 521.47 times the root of (F₋ − F₊)/2Q.

| Mode | k-mesh | Cutoff (eV) | Q | F₊ | F₋ | cm⁻¹ |
| --- | --- | --- | --- | --- | --- | --- |
| 13 cm⁻¹ (Ag) | 10×8×2 | 500 | 0.99421 | -0.000631 | 0.000662 | 13.30 |
| 13 cm⁻¹ (Ag) | 14×11×2 | 500 | 0.99421 | -0.000825 | 0.000847 | 15.12 |
| 13 cm⁻¹ (Ag) | 10×8×2 | 650 | 0.99421 | -0.000631 | 0.000663 | 13.30 |
| 398 cm⁻¹ (Au) | 10×8×2 | 500 | 0.36460 | -0.212745 | 0.212745 | 398.34 |
| 398 cm⁻¹ (Au) | 14×11×2 | 500 | 0.36460 | -0.212902 | 0.212902 | 398.48 |
| 398 cm⁻¹ (Au) | 10×8×2 | 650 | 0.36460 | -0.212734 | 0.212734 | 398.33 |

So the mode at 13 cm⁻¹ (Ag) moves by 1.82 for the finer mesh, 0.00 for the higher cutoff, 0.14 for freezing the mode in place of single atoms and 0.07 for the noise in the force constants, which add in quadrature to ±1.9 cm⁻¹.

So the mode at 398 cm⁻¹ (Au) moves by 0.15 for the finer mesh, 0.01 for the higher cutoff, 0.43 for freezing the mode in place of single atoms and 0.01 for the noise in the force constants, which add in quadrature to ±0.5 cm⁻¹.

The error bars are numerical, and rounded up. They leave out the functional's own error, which is usually the larger, and all effects of temperature.

### Against the learned potential

The search kept no frequencies for this cell, so they can't be compared.


```
Our DFT code, r²SCAN+rVV10, a relaxation of the cell and the atoms: 32 atoms (P-1 at rest), 10×8×2 k-points, 500 eV, 14 s on one NVIDIA H100 GPU
Our DFT code, r²SCAN+rVV10, the forces and stress at rest: 32 atoms (P-1 at rest), 10×8×2 k-points, 500 eV, 6 s on one NVIDIA H100 GPU
Our DFT code, r²SCAN+rVV10, the forces of a displaced cell: 32 atoms (P-1 at rest), 10×8×2 k-points, 500 eV, 6 s (median of 96 runs) on one NVIDIA H100 GPU
Our DFT code, r²SCAN+rVV10, the forces of a frozen mode: 32 atoms (P-1 at rest), 10×8×2 k-points, 500 eV, 6 s (median of 4 runs) on one NVIDIA H100 GPU
Our DFT code, r²SCAN+rVV10, the forces of a frozen mode: 32 atoms (P-1 at rest), 14×11×2 k-points, 500 eV, 9 s (median of 4 runs) on one NVIDIA H100 GPU
Our DFT code, r²SCAN+rVV10, the forces of a frozen mode: 32 atoms (P-1 at rest), 10×8×2 k-points, 650 eV, 7 s (median of 4 runs) on one NVIDIA H100 GPU
```

### Limits

Only Γ was calculated, so these modes say nothing of distortions that enlarge the cell. They are harmonic, at 0 K.

## Isotope shifts of the vibrations: polymorph S7 of In2Ni3Si3

The modes are from r²SCAN+rVV10, in our DFT code. The log of the vibrations tells of the occupations.

Changing an isotope changes the masses and leaves the force constants alone, so the shifts show which atoms each line belongs to. The dynamical matrix was built again from the force constants that were calculated for the vibrations at Γ, with each of the elements below in turn given another mass, and modes were paired by the overlap of their eigenvectors. A star marks a pair whose squared overlap is under 0.7, where the new mass mixes neighbouring modes and the shift means little. The masses are physical constants.

| Element | Usual mass (amu) | Substituted mass (amu) |
| --- | --- | --- |
| Si | 28.085 | 29.974 |
| Ni | 58.693 | 61.928 |

| cm⁻¹ | Symmetry | Si's share (%), and shift with ³⁰Si (cm⁻¹) | Ni's share (%), and shift with ⁶²Ni (cm⁻¹) |
| --- | --- | --- | --- |
| 13.2 | Ag | 17, -0.07 | 35, -0.13 |
| 14.8 | Ag | 18, -0.09 | 38, -0.15 |
| 29.7 | Ag | 6, -0.06 | 13, -0.11 |
| 30.8 | Au | 3, -0.03 | 6, -0.05 |
| 32.1 | Au | 2, -0.03 | 5, -0.05 |
| 34.6 | Ag | 17, -0.19 | 43, -0.41 |
| 40.9 | Ag | 8, -0.11 | 25, -0.27 |
| 48.8 | Au | 12, -0.19 | 29, -0.37 |
| 50.3 | Au | 13, -0.22 | 30, -0.41 |
| 52.1 | Ag | 13, -0.22 | 30, -0.42 |
| 56.4 | Ag | 10, -0.18 | 21, -0.31 |
| 67.2 | Au | 6, -0.15 | 11, -0.21 |
| 70.0 | Au | 17, -0.41 | 42, -0.81 |
| 75.2 | Ag | 15, -0.39 | 39, -0.82* |
| 75.3 | Ag | 12, -0.30 | 43, -0.87* |
| 77.0 | Au | 13, -0.33 | 47, -0.99 |
| 86.0 | Ag | 7, -0.20 | 16, -0.40 |
| 90.2 | Au | 9, -0.27 | 42, -1.07 |
| 91.4 | Ag | 11, -0.33 | 38, -0.77* |
| 91.5 | Ag | 10, -0.30 | 40, -1.14* |
| 92.3 | Au | 9, -0.28 | 28, -0.67 |
| 104.9 | Au | 11, -0.38 | 51, -1.45 |
| 105.6 | Au | 8, -0.28 | 31, -0.86 |
| 105.6 | Ag | 10, -0.34 | 46, -1.27 |
| 109.2 | Ag | 24, -0.87 | 60, -1.80 |
| 110.2 | Au | 7, -0.27 | 42, -1.19 |
| 114.8 | Au | 16, -0.64 | 40, -1.28 |
| 115.3 | Ag | 4, -0.14 | 21, -0.63 |
| 115.7 | Ag | 12, -0.48 | 43, -1.45 |
| 118.6 | Ag | 6, -0.22 | 57, -1.76 |
| 118.7 | Au | 14, -0.56 | 53, -1.74 |
| 120.6 | Au | 6, -0.25 | 55, -1.85 |
| 128.6 | Ag | 5, -0.20 | 94, -3.20 |
| 128.7 | Au | 5, -0.20 | 94, -3.21 |
| 129.8 | Ag | 7, -0.33 | 63, -2.12 |
| 130.5 | Au | 3, -0.12 | 12, -0.40 |
| 136.2 | Au | 7, -0.33 | 52, -1.81 |
| 140.3 | Au | 6, -0.27 | 37, -1.31 |
| 141.5 | Ag | 12, -0.56 | 35, -1.34 |
| 149.4 | Ag | 5, -0.24 | 24, -1.06 |
| 154.9 | Au | 17, -0.88 | 69, -2.80 |
| 155.6 | Ag | 15, -0.75 | 57, -2.20 |
| 166.9 | Ag | 7, -0.43 | 12, -0.56 |
| 181.5 | Au | 28, -1.79 | 62, -3.10 |
| 184.7 | Ag | 20, -1.33 | 53, -2.65 |
| 201.8 | Au | 24, -1.63 | 76, -4.12 |
| 202.0 | Ag | 24, -1.63 | 76, -4.12 |
| 204.6 | Au | 23, -1.58 | 77, -4.23 |
| 204.7 | Ag | 22, -1.55 | 78, -4.26 |
| 218.6 | Ag | 18, -1.53 | 82, -4.86 |
| 218.8 | Au | 18, -1.46 | 82, -4.82 |
| 223.7 | Au | 63, -4.53 | 37, -2.30 |
| 223.7 | Ag | 63, -4.34 | 37, -2.27 |
| 234.4 | Au | 55, -4.05 | 44, -2.71 |
| 235.5 | Ag | 55, -4.14 | 44, -2.75 |
| 239.6 | Ag | 24, -1.79 | 75, -4.67 |
| 240.2 | Au | 25, -1.86 | 74, -4.60 |
| 252.3 | Au | 57, -4.89 | 41, -2.96 |
| 254.4 | Ag | 57, -5.20* | 40, -2.95 |
| 256.6 | Ag | 84, -6.40* | 11, -0.68 |
| 257.7 | Au | 85, -6.79 | 11, -0.64 |
| 262.5 | Au | 63, -5.44 | 35, -2.51 |
| 262.8 | Ag | 63, -5.39 | 35, -2.39 |
| 279.1 | Au | 72, -6.39 | 28, -2.04 |
| 279.8 | Ag | 72, -6.39 | 28, -2.05 |
| 282.8 | Au | 72, -6.48 | 28, -2.06 |
| 282.9 | Ag | 72, -6.48 | 28, -2.07 |
| 289.4 | Au | 69, -4.81* | 30, -2.58 |
| 289.6 | Ag | 65, -5.11* | 34, -2.59 |
| 291.1 | Au | 87, -9.52* | 13, -0.58 |
| 291.9 | Ag | 92, -9.37* | 8, -0.45 |
| 327.6 | Au | 74, -7.79 | 26, -2.22 |
| 328.0 | Ag | 72, -7.74 | 27, -2.36 |
| 335.1 | Ag | 92, -9.50 | 8, -0.57 |
| 337.5 | Au | 91, -9.61 | 8, -0.65 |
| 352.4 | Au | 79, -8.87 | 21, -1.88 |
| 352.7 | Ag | 80, -8.92 | 20, -1.85 |
| 356.4 | Au | 82, -9.25 | 18, -1.68 |
| 356.6 | Ag | 82, -9.27 | 18, -1.67 |
| 370.4 | Ag | 74, -8.79 | 25, -2.53 |
| 370.6 | Au | 74, -8.77 | 26, -2.55 |
| 372.4 | Ag | 77, -9.10 | 23, -2.21 |
| 372.9 | Au | 77, -9.13 | 23, -2.21 |
| 378.3 | Ag | 79, -9.76 | 21, -2.38 |
| 378.3 | Au | 79, -9.51* | 21, -2.32 |
| 378.9 | Au | 87, -10.60* | 13, -1.24 |
| 379.5 | Ag | 86, -10.29 | 14, -1.28 |
| 389.8 | Ag | 95, -11.79 | 5, -0.50 |
| 389.8 | Au | 95, -11.79 | 5, -0.50 |
| 396.6 | Ag | 9, -0.91 | 91, -9.11 |
| 396.7 | Au | 9, -0.89 | 91, -9.16 |
| 397.7 | Ag | 75, -9.56 | 25, -2.54 |
| 397.9 | Au | 76, -9.57 | 24, -2.54 |

For a small change of mass, or a mode that the element dominates, and unless the mode mixes with a near one of its own symmetry, a shift is close to ω[√(1 − s(1 − m/m′)) − 1], where m and m′ are the two masses and s is the element's share of the kinetic energy. That is exact for a diatomic molecule, and for any mode to first order in the change of mass. For the mode at 390 cm⁻¹ (Au) with ³⁰Si that is 389.8 × [√(1 − 0.949 × 0.0630) − 1] = -11.83 cm⁻¹, against -11.79 from the whole matrix. The shifts are harmonic, and leave out the change of volume and the disorder of a mixture of isotopes.

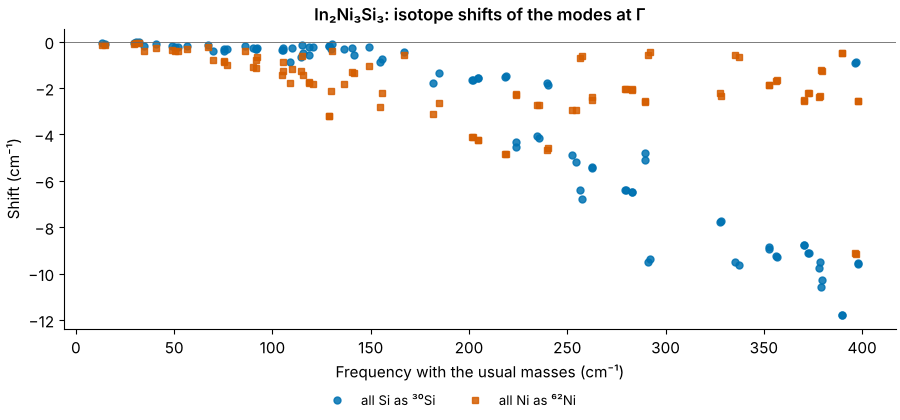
How far each real mode at Γ of polymorph S7 of In2Ni3Si3 moves when all atoms of one element are given another isotope's mass.

## The vibrations under pressure: polymorph S7 of In2Ni3Si3

The modes are from r²SCAN+rVV10, in our DFT code. The log of the vibrations tells of the occupations.

Pressure shortens bonds and usually raises their frequencies, and a mode that falls instead may point to a coming distortion. The elastic constants and the atoms' shifts under strain, from strained cells, gave the cell and the atoms for a small pressure of each sign. Each of those cells then had its force constants calculated as the relaxed one had, by displacements of 0.015 Å in r²SCAN+rVV10, in our DFT code.

The relaxed cell was strained in each of the six ways, in both senses, with the atoms held at their fractional places. The stress in GPa, positive in tension, and the forces in eV/Å are from r²SCAN+rVV10 on a mesh of 11×8×2 k-points. Shears are engineering strains, and tensors are listed as xx, yy, zz, yz, xz and xy. Our DFT code returned:

```
strain xx +1%
stress 2.3651 0.8637 0.7153 0.0010 -0.0077 -0.0064
Si1 -0.00009 -0.02472 -0.01421
Si2 0.00009 0.02472 0.01421
Si3 -0.00057 -0.02577 -0.06290
Si4 0.00057 0.02577 0.06290
Si5 -0.00097 -0.05407 -0.06425
Si6 0.00097 0.05407 0.06425
Si7 -0.00023 -0.02898 -0.02484
Si8 0.00023 0.02898 0.02484
Si9 -0.00013 -0.03097 -0.07389
Si10 0.00013 0.03097 0.07389
Si11 0.00006 -0.05553 -0.04394
Si12 -0.00006 0.05553 0.04394
Ni1 -0.00009 -0.00612 -0.00353
Ni2 0.00009 0.00612 0.00353
Ni3 -0.00043 -0.00377 -0.00650
Ni4 0.00080 -0.00599 0.00294
Ni5 0.00012 -0.02916 0.04576
Ni6 -0.00012 0.02916 -0.04576
Ni7 0.00031 -0.01414 -0.00872
Ni8 -0.00031 0.01414 0.00872
Ni9 0.00043 0.00377 0.00650
Ni10 -0.00080 0.00599 -0.00294
Ni11 -0.00079 -0.02162 0.07391
Ni12 0.00079 0.02162 -0.07391
In1 -0.00060 -0.02599 0.00413
In2 0.00060 0.02599 -0.00413
In3 0.00007 -0.02018 -0.03538
In4 -0.00007 0.02018 0.03538
In5 -0.00114 -0.02156 0.03435
In6 0.00114 0.02156 -0.03435
In7 -0.00077 -0.00729 -0.03210
In8 0.00077 0.00729 0.03210

strain xx -1%
stress -2.5213 -1.0800 -0.7977 -0.0282 -0.0071 -0.0030
Si1 -0.00035 0.01837 0.03380
Si2 0.00035 -0.01837 -0.03380
Si3 -0.00071 0.03556 0.05673
Si4 0.00071 -0.03556 -0.05673
Si5 -0.00106 0.06031 0.04940
Si6 0.00106 -0.06031 -0.04940
Si7 -0.00039 0.01400 0.02545
Si8 0.00039 -0.01400 -0.02545
Si9 0.00002 0.02518 0.06190
Si10 -0.00002 -0.02518 -0.06190
Si11 0.00013 0.04678 0.05028
Si12 -0.00013 -0.04678 -0.05028
Ni1 0.00026 0.00412 -0.05700
Ni2 -0.00026 -0.00412 0.05700
Ni3 -0.00081 -0.00005 0.00325
Ni4 0.00074 -0.00590 -0.00235
Ni5 0.00039 0.02881 -0.06338
Ni6 -0.00039 -0.02881 0.06338
Ni7 0.00049 -0.00505 -0.03339
Ni8 -0.00049 0.00505 0.03339
Ni9 0.00081 0.00005 -0.00325
Ni10 -0.00074 0.00590 0.00235
Ni11 -0.00082 0.01306 -0.08014
Ni12 0.00082 -0.01306 0.08014
In1 -0.00079 0.00310 0.01788
In2 0.00079 -0.00310 -0.01788
In3 -0.00004 0.02120 0.03124
In4 0.00004 -0.02120 -0.03124
In5 -0.00116 0.01830 -0.01546
In6 0.00116 -0.01830 0.01546
In7 -0.00094 0.00891 0.01631
In8 0.00094 -0.00891 -0.01631

strain yy +1%
stress 0.9802 2.4382 0.7355 0.0602 -0.0076 -0.0035
Si1 -0.00014 -0.00123 0.01841
Si2 0.00014 0.00123 -0.01841
Si3 -0.00069 0.03185 -0.01753
Si4 0.00069 -0.03185 0.01753
Si5 -0.00103 0.05014 -0.02930
Si6 0.00103 -0.05014 0.02930
Si7 -0.00033 -0.00453 0.00547
Si8 0.00033 0.00453 -0.00547
Si9 -0.00020 0.01618 -0.01956
Si10 0.00020 -0.01618 0.01956
Si11 0.00009 0.03522 -0.02325
Si12 -0.00009 -0.03522 0.02325
Ni1 -0.00006 0.04710 -0.02837
Ni2 0.00006 -0.04710 0.02837
Ni3 -0.00059 -0.00363 -0.00275
Ni4 0.00074 -0.00438 -0.00092
Ni5 0.00023 0.06624 0.02699
Ni6 -0.00023 -0.06624 -0.02699
Ni7 0.00044 0.02838 -0.02795
Ni8 -0.00044 -0.02838 0.02795
Ni9 0.00059 0.00363 0.00275
Ni10 -0.00074 0.00438 0.00092
Ni11 -0.00080 0.07299 0.04011
Ni12 0.00080 -0.07299 -0.04011
In1 -0.00060 -0.03137 0.02444
In2 0.00060 0.03137 -0.02444
In3 0.00001 -0.01948 0.00375
In4 -0.00001 0.01948 -0.00375
In5 -0.00118 -0.01239 0.05114
In6 0.00118 0.01239 -0.05114
In7 -0.00093 -0.01053 -0.01454
In8 0.00093 0.01053 0.01454

strain yy -1%
stress -0.9654 -2.8763 -0.8106 -0.0955 -0.0073 -0.0065
Si1 -0.00027 -0.00296 0.00148
Si2 0.00027 0.00296 -0.00148
Si3 -0.00058 -0.02679 0.00691
Si4 0.00058 0.02679 -0.00691
Si5 -0.00099 -0.05208 0.01156
Si6 0.00099 0.05208 -0.01156
Si7 -0.00033 -0.00850 -0.00359
Si8 0.00033 0.00850 0.00359
Si9 0.00009 -0.02693 0.00259
Si10 -0.00009 0.02693 -0.00259
Si11 0.00010 -0.05271 0.02665
Si12 -0.00010 0.05271 -0.02665
Ni1 0.00020 -0.05111 -0.02940
Ni2 -0.00020 0.05111 0.02940
Ni3 -0.00058 0.00091 0.00019
Ni4 0.00073 -0.00801 0.00104
Ni5 0.00023 -0.07057 -0.03819
Ni6 -0.00023 0.07057 0.03819
Ni7 0.00041 -0.04906 -0.01084
Ni8 -0.00041 0.04906 0.01084
Ni9 0.00058 -0.00091 -0.00019
Ni10 -0.00073 0.00801 -0.00104
Ni11 -0.00082 -0.08695 -0.04111
Ni12 0.00082 0.08695 0.04111
In1 -0.00082 0.00898 -0.00121
In2 0.00082 -0.00898 0.00121
In3 0.00001 0.01856 -0.01319
In4 -0.00001 -0.01856 0.01319
In5 -0.00109 0.00985 -0.03410
In6 0.00109 -0.00985 0.03410
In7 -0.00076 0.01262 -0.00362
In8 0.00076 -0.01262 0.00362

strain zz +1%
stress 0.7487 0.6760 1.8335 -0.0506 -0.0054 -0.0043
Si1 -0.00032 0.00269 0.02355
Si2 0.00032 -0.00269 -0.02355
Si3 -0.00069 -0.02202 0.06238
Si4 0.00069 0.02202 -0.06238
Si5 -0.00096 -0.00821 -0.03201
Si6 0.00096 0.00821 0.03201
Si7 -0.00041 -0.00116 0.02011
Si8 0.00041 0.00116 -0.02011
Si9 0.00008 -0.02751 0.06084
Si10 -0.00008 0.02751 -0.06084
Si11 0.00018 -0.01619 -0.01858
Si12 -0.00018 0.01619 0.01858
Ni1 0.00037 -0.00583 -0.10639
Ni2 -0.00037 0.00583 0.10639
Ni3 -0.00066 0.00045 0.00366
Ni4 0.00052 -0.00478 -0.00012
Ni5 0.00019 0.00021 0.05023
Ni6 -0.00019 -0.00021 -0.05023
Ni7 0.00041 -0.00208 -0.08850
Ni8 -0.00041 0.00208 0.08850
Ni9 0.00066 -0.00045 -0.00366
Ni10 -0.00052 0.00478 0.00012
Ni11 -0.00076 -0.00970 0.03748
Ni12 0.00076 0.00970 -0.03748
In1 -0.00095 0.01750 0.03981
In2 0.00095 -0.01750 -0.03981
In3 -0.00011 0.02131 -0.06261
In4 0.00011 -0.02131 0.06261
In5 -0.00113 0.02350 0.00882
In6 0.00113 -0.02350 -0.00882
In7 -0.00083 0.01258 -0.07549
In8 0.00083 -0.01258 0.07549

strain zz -1%
stress -0.7660 -0.8672 -2.0531 0.0391 -0.0090 -0.0052
Si1 -0.00019 -0.01015 -0.01044
Si2 0.00019 0.01015 0.01044
Si3 -0.00065 0.03029 -0.08632
Si4 0.00065 -0.03029 0.08632
Si5 -0.00111 0.00865 0.00959
Si6 0.00111 -0.00865 -0.00959
Si7 -0.00001 -0.01490 -0.02595
Si8 0.00001 0.01490 0.02595
Si9 -0.00018 0.02075 -0.09052
Si10 0.00018 -0.02075 0.09052
Si11 0.00005 0.00291 0.01905
Si12 -0.00005 -0.00291 -0.01905
Ni1 -0.00010 0.00429 0.04979
Ni2 0.00010 -0.00429 -0.04979
Ni3 -0.00051 -0.00448 -0.00852
Ni4 0.00109 -0.00769 0.00196
Ni5 0.00031 -0.00052 -0.06606
Ni6 -0.00031 0.00052 0.06606
Ni7 0.00028 -0.01802 0.05124
Ni8 -0.00028 0.01802 -0.05124
Ni9 0.00051 0.00448 0.00852
Ni10 -0.00109 0.00769 -0.00196
Ni11 -0.00087 0.00200 -0.03586
Ni12 0.00087 -0.00200 0.03586
In1 -0.00041 -0.04066 -0.02366
In2 0.00041 0.04066 0.02366
In3 0.00014 -0.02317 0.06281
In4 -0.00014 0.02317 -0.06281
In5 -0.00114 -0.03165 0.01362
In6 0.00114 0.03165 -0.01362
In7 -0.00087 -0.01215 0.06723
In8 0.00087 0.01215 -0.06723

strain yz +2%
stress 0.0164 0.0567 -0.1768 1.1068 -0.0066 -0.0062
Si1 -0.00035 -0.07192 0.03368
Si2 0.00035 0.07192 -0.03368
Si3 -0.00060 -0.00659 -0.04951
Si4 0.00060 0.00659 0.04951
Si5 -0.00098 -0.06290 -0.00104
Si6 0.00098 0.06290 0.00104
Si7 -0.00004 -0.07198 0.02552
Si8 0.00004 0.07198 -0.02552
Si9 0.00012 -0.01780 -0.04136
Si10 -0.00012 0.01780 0.04136
Si11 0.00015 -0.07747 0.00352
Si12 -0.00015 0.07747 -0.00352
Ni1 0.00017 0.03223 0.00184
Ni2 -0.00017 -0.03223 -0.00184
Ni3 -0.00073 0.00202 -0.00353
Ni4 0.00094 -0.00662 0.00462
Ni5 0.00035 0.07365 0.02111
Ni6 -0.00035 -0.07365 -0.02111
Ni7 -0.00007 0.02412 0.04458
Ni8 0.00007 -0.02412 -0.04458
Ni9 0.00073 -0.00202 0.00353
Ni10 -0.00094 0.00662 -0.00462
Ni11 -0.00090 0.05102 0.01936
Ni12 0.00090 -0.05102 -0.01936
In1 -0.00078 0.04870 0.03475
In2 0.00078 -0.04870 -0.03475
In3 0.00002 0.00720 0.01413
In4 -0.00002 -0.00720 -0.01413
In5 -0.00112 0.05778 0.06985
In6 0.00112 -0.05778 -0.06985
In7 -0.00077 -0.00231 0.00508
In8 0.00077 0.00231 -0.00508

strain yz -2%
stress -0.0431 -0.2492 -0.0009 -1.1158 -0.0069 -0.0034
Si1 -0.00013 0.06715 -0.01752
Si2 0.00013 -0.06715 0.01752
Si3 -0.00072 0.01110 0.02396
Si4 0.00072 -0.01110 -0.02396
Si5 -0.00113 0.06558 -0.02439
Si6 0.00113 -0.06558 0.02439
Si7 -0.00051 0.05745 -0.02910
Si8 0.00051 -0.05745 0.02910
Si9 -0.00027 0.00664 0.01107
Si10 0.00027 -0.00664 -0.01107
Si11 -0.00015 0.06521 -0.00114
Si12 0.00015 -0.06521 0.00114
Ni1 0.00011 -0.03315 -0.05291
Ni2 -0.00011 0.03315 0.05291
Ni3 -0.00044 -0.00733 -0.00330
Ni4 0.00057 -0.00575 -0.00246
Ni5 0.00013 -0.07194 -0.04001
Ni6 -0.00013 0.07194 0.04001
Ni7 0.00080 -0.04235 -0.07694
Ni8 -0.00080 0.04235 0.07694
Ni9 0.00044 0.00733 0.00330
Ni10 -0.00057 0.00575 0.00246
Ni11 -0.00067 -0.05917 -0.02078
Ni12 0.00067 0.05917 0.02078
In1 -0.00066 -0.07238 -0.01974
In2 0.00066 0.07238 0.01974
In3 0.00007 -0.00733 -0.01834
In4 -0.00007 0.00733 0.01834
In5 -0.00100 -0.06373 -0.05815
In6 0.00100 0.06373 0.05815
In7 -0.00076 0.00193 -0.01472
In8 0.00076 -0.00193 0.01472

strain xz +2%
stress -0.0627 -0.0764 -0.0825 -0.0244 1.1286 0.0623
Si1 -0.08385 -0.00199 0.00583
Si2 0.08385 0.00199 -0.00583
Si3 -0.11556 0.00479 -0.00541
Si4 0.11556 -0.00479 0.00541
Si5 -0.13590 0.00228 -0.00836
Si6 0.13590 -0.00228 0.00836
Si7 -0.07865 -0.00645 -0.00501
Si8 0.07865 0.00645 0.00501
Si9 -0.12866 -0.00385 -0.00732
Si10 0.12866 0.00385 0.00732
Si11 -0.13541 -0.00489 0.00301
Si12 0.13541 0.00489 -0.00301
Ni1 0.11949 -0.00184 -0.03212
Ni2 -0.11949 0.00184 0.03212
Ni3 -0.00460 -0.00207 -0.00264
Ni4 -0.00058 -0.00570 -0.00074
Ni5 0.14057 0.00193 -0.00084
Ni6 -0.14057 -0.00193 0.00084
Ni7 0.11452 -0.00938 -0.01655
Ni8 -0.11452 0.00938 0.01655
Ni9 0.00460 0.00207 0.00264
Ni10 0.00058 0.00570 0.00074
Ni11 0.15193 -0.00363 0.00125
Ni12 -0.15193 0.00363 -0.00125
In1 0.01229 -0.00773 0.01139
In2 -0.01229 0.00773 -0.01139
In3 -0.04929 0.00459 -0.00056
In4 0.04929 -0.00459 0.00056
In5 0.00630 -0.00339 0.00946
In6 -0.00630 0.00339 -0.00946
In7 -0.03834 0.00011 -0.00401
In8 0.03834 -0.00011 0.00401

strain xz -2%
stress -0.0618 -0.0753 -0.0889 -0.0251 -1.1414 -0.0695
Si1 0.08356 -0.00160 0.00511
Si2 -0.08356 0.00160 -0.00511
Si3 0.11431 0.00501 -0.00504
Si4 -0.11431 -0.00501 0.00504
Si5 0.13400 0.00221 -0.00911
Si6 -0.13400 -0.00221 0.00911
Si7 0.07800 -0.00617 -0.00604
Si8 -0.07800 0.00617 0.00604
Si9 0.12855 -0.00366 -0.00698
Si10 -0.12855 0.00366 0.00698
Si11 0.13576 -0.00549 0.00197
Si12 -0.13576 0.00549 -0.00197
Ni1 -0.11935 -0.00210 -0.03172
Ni2 0.11935 0.00210 0.03172
Ni3 0.00343 -0.00215 -0.00271
Ni4 0.00204 -0.00601 -0.00101
Ni5 -0.14012 0.00176 -0.00076
Ni6 0.14012 -0.00176 0.00076
Ni7 -0.11372 -0.00952 -0.01566
Ni8 0.11372 0.00952 0.01566
Ni9 -0.00343 0.00215 0.00271
Ni10 -0.00204 0.00601 0.00101
Ni11 -0.15349 -0.00367 0.00049
Ni12 0.15349 0.00367 -0.00049
In1 -0.01358 -0.00664 0.01110
In2 0.01358 0.00664 -0.01110
In3 0.04935 0.00557 -0.00093
In4 -0.04935 -0.00557 0.00093
In5 -0.00855 -0.00301 0.00841
In6 0.00855 0.00301 -0.00841
In7 0.03651 0.00074 -0.00509
In8 -0.03651 -0.00074 0.00509

strain xy +2%
stress -0.0801 -0.1168 -0.0492 -0.0113 0.0590 1.6480
Si1 -0.01554 -0.00132 0.01510
Si2 0.01554 0.00132 -0.01510
Si3 -0.03374 0.00375 -0.00228
Si4 0.03374 -0.00375 0.00228
Si5 -0.06275 0.00123 -0.00575
Si6 0.06275 -0.00123 0.00575
Si7 -0.01605 -0.00635 0.00646
Si8 0.01605 0.00635 -0.00646
Si9 -0.03166 -0.00471 -0.00477
Si10 0.03166 0.00471 0.00477
Si11 -0.06319 -0.00588 0.00427
Si12 0.06319 0.00588 -0.00427
Ni1 -0.05684 -0.00103 -0.03461
Ni2 0.05684 0.00103 0.03461
Ni3 0.00208 -0.00146 -0.00096
Ni4 0.00104 -0.00568 0.00019
Ni5 -0.05902 0.00137 -0.00901
Ni6 0.05902 -0.00137 0.00901
Ni7 -0.05502 -0.00899 -0.02456
Ni8 0.05502 0.00899 0.02456
Ni9 -0.00208 0.00146 0.00096
Ni10 -0.00104 0.00568 -0.00019
Ni11 -0.03495 -0.00374 -0.00288
Ni12 0.03495 0.00374 0.00288
In1 -0.02917 -0.00775 0.00846
In2 0.02917 0.00775 -0.00846
In3 -0.05678 0.00161 -0.00122
In4 0.05678 -0.00161 0.00122
In5 -0.03974 -0.00059 0.00571
In6 0.03974 0.00059 -0.00571
In7 -0.01256 0.00158 -0.00570
In8 0.01256 -0.00158 0.00570

strain xy -2%
stress -0.0732 -0.1220 -0.0513 -0.0088 -0.0718 -1.6543
Si1 0.01523 -0.00141 0.01528
Si2 -0.01523 0.00141 -0.01528
Si3 0.03251 0.00405 -0.00194
Si4 -0.03251 -0.00405 0.00194
Si5 0.06085 0.00116 -0.00512
Si6 -0.06085 -0.00116 0.00512
Si7 0.01545 -0.00649 0.00644
Si8 -0.01545 0.00649 -0.00644
Si9 0.03158 -0.00477 -0.00528
Si10 -0.03158 0.00477 0.00528
Si11 0.06338 -0.00596 0.00381
Si12 -0.06338 0.00596 -0.00381
Ni1 0.05697 -0.00104 -0.03558
Ni2 -0.05697 0.00104 0.03558
Ni3 -0.00321 -0.00085 -0.00055
Ni4 0.00042 -0.00593 -0.00007
Ni5 0.05945 0.00151 -0.00882
Ni6 -0.05945 -0.00151 0.00882
Ni7 0.05596 -0.00890 -0.02503
Ni8 -0.05596 0.00890 0.02503
Ni9 0.00321 0.00085 0.00055
Ni10 -0.00042 0.00593 0.00007
Ni11 0.03332 -0.00380 -0.00321
Ni12 -0.03332 0.00380 0.00321
In1 0.02770 -0.00803 0.00879
In2 -0.02770 0.00803 -0.00879
In3 0.05680 0.00125 -0.00048
In4 -0.05680 -0.00125 0.00048
In5 0.03763 -0.00086 0.00584
In6 -0.03763 0.00086 -0.00584
In7 0.01083 0.00162 -0.00615
In8 -0.01083 -0.00162 0.00615
```

### The squeezed cell

Its vectors, as rows in Å, are:

```
 3.7445  -0.0004   0.0009
 0.0005   4.7132  -0.0230
 1.8646   2.2122  27.4352
```

It returned this stress in GPa, positive in tension:

```
-1.0835  -0.0006   0.0038
-0.0006  -1.0624   0.0231
 0.0038   0.0231  -1.0798
```

So its pressure is +1.0786 GPa from the relaxed cell's -0.0033, at a volume -1.20% from it. The largest force left on an atom is 10.1 meV/Å. Its displaced cells returned these forces in eV/Å, with the shifts in Å:

```
at rest
Si1 0.00007 -0.00255 0.00000
Si2 -0.00007 0.00255 0.00000
Si3 -0.00019 -0.00027 -0.00225
Si4 0.00019 0.00027 0.00225
Si5 -0.00026 -0.00086 -0.00520
Si6 0.00026 0.00086 0.00520
Si7 0.00015 -0.00325 0.00075
Si8 -0.00015 0.00325 -0.00075
Si9 0.00031 0.00019 -0.00205
Si10 -0.00031 -0.00019 0.00205
Si11 0.00027 0.00041 0.00072
Si12 -0.00027 -0.00041 -0.00072
Ni1 0.00063 -0.00039 -0.00554
Ni2 -0.00063 0.00039 0.00554
Ni3 0.00017 -0.00058 -0.00165
Ni4 0.00066 0.00095 0.00043
Ni5 0.00013 0.00120 0.00520
Ni6 -0.00013 -0.00120 -0.00520
Ni7 0.00147 0.00011 -0.00519
Ni8 -0.00147 -0.00011 0.00519
Ni9 -0.00017 0.00058 0.00165
Ni10 -0.00066 -0.00095 -0.00043
Ni11 -0.00012 0.00005 0.00338
Ni12 0.00012 -0.00005 -0.00338
In1 -0.00047 0.00879 -0.00359
In2 0.00047 -0.00879 0.00359
In3 0.00012 0.00187 -0.00588
In4 -0.00012 -0.00187 0.00588
In5 0.00000 0.00159 -0.00993
In6 0.00000 -0.00159 0.00993
In7 -0.00027 0.00315 0.00055
In8 0.00027 -0.00315 -0.00055

Si1 moved by 0.01500 0.00000 0.00000
Si1 -0.21493 -0.00239 0.00055
Si2 -0.00017 0.00256 0.00000
Si3 -0.00012 -0.00028 -0.00225
Si4 0.00533 0.00028 0.00228
Si5 0.00310 -0.00083 -0.00519
Si6 0.00019 0.00086 0.00517
Si7 0.00011 -0.00325 0.00076
Si8 0.01972 0.00327 -0.00085
Si9 0.00135 0.00018 -0.00209
Si10 -0.00032 -0.00018 0.00207
Si11 0.00024 0.00040 0.00071
Si12 0.00060 -0.00040 -0.00068
Ni1 0.04090 -0.00024 -0.00401
Ni2 -0.00059 0.00039 0.00557
Ni3 0.08275 -0.00241 -0.00285
Ni4 0.05765 0.00244 -0.00046
Ni5 0.00019 0.00120 0.00522
Ni6 0.00150 -0.00121 -0.00516
Ni7 0.00145 0.00011 -0.00520
Ni8 -0.00028 -0.00013 0.00517
Ni9 -0.00011 0.00058 0.00163
Ni10 -0.00065 -0.00095 -0.00043
Ni11 0.00062 0.00006 0.00339
Ni12 0.00014 -0.00005 -0.00337
In1 -0.00009 0.00881 -0.00358
In2 0.00100 -0.00880 0.00359
In3 0.00030 0.00186 -0.00586
In4 -0.00020 -0.00186 0.00586
In5 0.00006 0.00159 -0.00992
In6 -0.00007 -0.00159 0.00992
In7 -0.00026 0.00316 0.00056
In8 0.00060 -0.00316 -0.00056

Si1 moved by -0.01500 0.00000 0.00000
Si1 0.21507 -0.00222 0.00081
Si2 0.00002 0.00255 0.00000
Si3 -0.00027 -0.00027 -0.00226
Si4 -0.00494 0.00026 0.00234
Si5 -0.00363 -0.00083 -0.00522
Si6 0.00034 0.00086 0.00522
Si7 0.00020 -0.00325 0.00074
Si8 -0.02002 0.00325 -0.00084
Si9 -0.00072 0.00021 -0.00205
Si10 -0.00030 -0.00019 0.00204
Si11 0.00030 0.00041 0.00072
Si12 -0.00114 -0.00043 -0.00073
Ni1 -0.03964 -0.00027 -0.00415
Ni2 -0.00066 0.00040 0.00553
Ni3 -0.08241 -0.00254 -0.00300
Ni4 -0.05633 0.00242 -0.00048
Ni5 0.00006 0.00119 0.00519
Ni6 -0.00175 -0.00120 -0.00514
Ni7 0.00149 0.00010 -0.00519
Ni8 -0.00267 -0.00011 0.00520
Ni9 -0.00023 0.00059 0.00166
Ni10 -0.00066 -0.00095 -0.00043
Ni11 -0.00086 0.00006 0.00341
Ni12 0.00010 -0.00004 -0.00338
In1 -0.00085 0.00879 -0.00361
In2 -0.00006 -0.00879 0.00359
In3 -0.00006 0.00187 -0.00585
In4 -0.00004 -0.00187 0.00588
In5 -0.00007 0.00159 -0.00993
In6 0.00007 -0.00158 0.00993
In7 -0.00027 0.00314 0.00055
In8 -0.00006 -0.00314 -0.00056

Si1 moved by 0.00000 0.01500 -0.00007
Si1 -0.00004 -0.09381 -0.02394
Si2 -0.00007 0.00255 0.00014
Si3 -0.00019 -0.00028 -0.00232
Si4 0.00021 0.01146 0.00375
Si5 -0.00026 0.00295 0.00185
Si6 0.00024 0.00061 0.00541
Si7 0.00016 -0.00314 0.00046
Si8 -0.00014 0.02471 0.00439
Si9 0.00029 -0.00157 -0.00298
Si10 -0.00030 -0.00012 0.00204
Si11 0.00025 0.00039 0.00032
Si12 -0.00027 -0.00069 -0.00014
Ni1 0.00065 0.00173 -0.00740
Ni2 -0.00062 0.00051 0.00505
Ni3 0.00022 0.02884 0.01571
Ni4 0.00071 0.02771 -0.01065
Ni5 0.00011 0.00125 0.00580
Ni6 -0.00012 -0.00360 -0.00150
Ni7 0.00147 -0.00003 -0.00467
Ni8 -0.00149 -0.00006 0.00636
Ni9 -0.00017 0.00056 0.00167
Ni10 -0.00066 -0.00101 -0.00027
Ni11 -0.00011 0.00089 0.00342
Ni12 0.00012 -0.00005 -0.00333
In1 -0.00045 0.00874 -0.00311
In2 0.00045 -0.00755 0.00383
In3 0.00011 0.00050 -0.00626
In4 -0.00012 -0.00181 0.00627
In5 0.00001 0.00170 -0.00982
In6 0.00000 -0.00123 0.00977
In7 -0.00026 0.00313 0.00050
In8 0.00027 -0.00330 -0.00039

Si1 moved by 0.00000 -0.01500 0.00007
Si1 0.00018 0.08911 0.02608
Si2 -0.00007 0.00254 -0.00015
Si3 -0.00020 -0.00027 -0.00219
Si4 0.00017 -0.01092 0.00085
Si5 -0.00026 -0.00477 -0.01224
Si6 0.00029 0.00111 0.00497
Si7 0.00014 -0.00335 0.00103
Si8 -0.00016 -0.01862 -0.00673
Si9 0.00033 0.00190 -0.00103
Si10 -0.00032 -0.00025 0.00206
Si11 0.00029 0.00043 0.00112
Si12 -0.00027 -0.00010 -0.00124
Ni1 0.00060 -0.00252 -0.00379
Ni2 -0.00063 0.00029 0.00605
Ni3 0.00012 -0.03046 -0.01980
Ni4 0.00060 -0.02513 0.01078
Ni5 0.00014 0.00114 0.00464
Ni6 -0.00014 0.00110 -0.00875
Ni7 0.00148 0.00024 -0.00572
Ni8 -0.00145 -0.00014 0.00397
Ni9 -0.00017 0.00062 0.00164
Ni10 -0.00065 -0.00089 -0.00060
Ni11 -0.00012 -0.00083 0.00333
Ni12 0.00011 -0.00004 -0.00343
In1 -0.00048 0.00885 -0.00410
In2 0.00048 -0.01000 0.00336
In3 0.00013 0.00323 -0.00554
In4 -0.00012 -0.00193 0.00547
In5 -0.00001 0.00146 -0.01005
In6 0.00001 -0.00196 0.01007
In7 -0.00027 0.00318 0.00060
In8 0.00026 -0.00300 -0.00067

Si1 moved by 0.00101 0.00120 0.01492
Si1 -0.01448 -0.03515 -0.10231
Si2 -0.00008 0.00270 0.00054
Si3 -0.00018 -0.00037 -0.00243
Si4 0.00056 0.00299 -0.00656
Si5 -0.00003 0.00919 0.01908
Si6 0.00027 0.00055 0.00569
Si7 0.00016 -0.00358 0.00074
Si8 0.00118 0.01133 0.00807
Si9 0.00036 0.00023 0.01040
Si10 -0.00032 -0.00009 0.00178
Si11 0.00027 0.00046 0.00103
Si12 -0.00019 -0.00070 0.00080
Ni1 0.00362 0.00413 0.01927
Ni2 -0.00061 0.00036 0.00473
Ni3 0.00560 0.01614 0.01300
Ni4 0.00440 -0.00671 0.01378
Ni5 0.00012 0.00099 0.00606
Ni6 0.00000 -0.00230 -0.00257
Ni7 0.00147 0.00026 -0.00530
Ni8 -0.00139 -0.00069 0.00849
Ni9 -0.00017 0.00072 0.00150
Ni10 -0.00066 -0.00093 -0.00085
Ni11 -0.00009 -0.00036 0.00406
Ni12 0.00012 -0.00003 -0.00313
In1 -0.00044 0.00789 -0.00413
In2 0.00052 -0.00814 0.00486
In3 0.00013 0.00212 -0.00216
In4 -0.00014 -0.00119 0.00618
In5 0.00002 0.00152 -0.01035
In6 -0.00002 -0.00141 0.00978
In7 -0.00025 0.00296 0.00044
In8 0.00027 -0.00289 -0.00048

Si1 moved by -0.00101 -0.00120 -0.01492
Si1 0.01482 0.03027 0.09969
Si2 -0.00006 0.00241 -0.00053
Si3 -0.00020 -0.00018 -0.00208
Si4 -0.00017 -0.00229 0.01086
Si5 -0.00049 -0.01047 -0.02855
Si6 0.00025 0.00117 0.00471
Si7 0.00014 -0.00292 0.00074
Si8 -0.00150 -0.00529 -0.00995
Si9 0.00026 0.00017 -0.01459
Si10 -0.00031 -0.00027 0.00232
Si11 0.00028 0.00036 0.00041
Si12 -0.00035 -0.00004 -0.00226
Ni1 -0.00195 -0.00471 -0.02920
Ni2 -0.00064 0.00042 0.00637
Ni3 -0.00565 -0.01764 -0.01609
Ni4 -0.00330 0.00870 -0.01287
Ni5 0.00013 0.00141 0.00438
Ni6 -0.00025 -0.00049 -0.00697
Ni7 0.00148 -0.00004 -0.00507
Ni8 -0.00156 0.00047 0.00189
Ni9 -0.00017 0.00044 0.00179
Ni10 -0.00066 -0.00097 -0.00001
Ni11 -0.00015 0.00042 0.00271
Ni12 0.00012 -0.00006 -0.00362
In1 -0.00049 0.00969 -0.00310
In2 0.00042 -0.00944 0.00237
In3 0.00011 0.00162 -0.00951
In4 -0.00010 -0.00253 0.00557
In5 -0.00002 0.00166 -0.00950
In6 0.00003 -0.00176 0.01005
In7 -0.00028 0.00334 0.00066
In8 0.00026 -0.00342 -0.00062

Si3 moved by 0.01500 0.00000 0.00000
Si1 0.00015 -0.00254 0.00000
Si2 0.00506 0.00253 -0.00004
Si3 -0.12155 0.00032 0.00030
Si4 0.00017 0.00027 0.00226
Si5 -0.00030 -0.00085 -0.00520
Si6 0.03816 0.00175 0.00452
Si7 0.00133 -0.00327 0.00077
Si8 -0.00009 0.00324 -0.00076
Si9 0.00030 0.00019 -0.00206
Si10 -0.00047 -0.00017 0.00203
Si11 0.00030 0.00041 0.00071
Si12 -0.00022 -0.00039 -0.00071
Ni1 0.00059 -0.00040 -0.00554
Ni2 -0.00668 0.00023 0.00551
Ni3 0.00016 -0.00058 -0.00163
Ni4 0.00062 0.00095 0.00043
Ni5 0.07058 -0.00007 0.00378
Ni6 -0.00013 -0.00120 -0.00523
Ni7 0.00309 0.00011 -0.00523
Ni8 -0.00148 -0.00011 0.00519
Ni9 0.00143 0.00062 0.00145
Ni10 0.00611 -0.00097 -0.00054
Ni11 -0.00013 0.00004 0.00337
Ni12 0.00005 -0.00004 -0.00337
In1 -0.00004 0.00880 -0.00361
In2 0.00000 -0.00880 0.00359
In3 0.00005 0.00187 -0.00587
In4 0.00311 -0.00190 0.00589
In5 0.00002 0.00160 -0.00992
In6 -0.00013 -0.00159 0.00993
In7 -0.00034 0.00315 0.00055
In8 0.00027 -0.00317 -0.00057

Si3 moved by -0.01500 0.00000 0.00000
Si1 -0.00001 -0.00256 -0.00001
Si2 -0.00520 0.00249 -0.00007
Si3 0.12116 0.00031 0.00024
Si4 0.00021 0.00028 0.00225
Si5 -0.00023 -0.00086 -0.00520
Si6 -0.03763 0.00172 0.00451
Si7 -0.00103 -0.00323 0.00079
Si8 -0.00022 0.00326 -0.00073
Si9 0.00033 0.00018 -0.00205
Si10 -0.00015 -0.00018 0.00202
Si11 0.00025 0.00042 0.00072
Si12 -0.00032 -0.00043 -0.00072
Ni1 0.00066 -0.00039 -0.00554
Ni2 0.00543 0.00022 0.00555
Ni3 0.00017 -0.00059 -0.00166
Ni4 0.00070 0.00095 0.00043
Ni5 -0.07033 -0.00003 0.00375
Ni6 -0.00013 -0.00120 -0.00521
Ni7 -0.00014 0.00010 -0.00527
Ni8 -0.00147 -0.00010 0.00519
Ni9 -0.00177 0.00063 0.00150
Ni10 -0.00742 -0.00098 -0.00051
Ni11 -0.00011 0.00005 0.00338
Ni12 0.00019 -0.00005 -0.00339
In1 -0.00089 0.00880 -0.00361
In2 0.00093 -0.00879 0.00359
In3 0.00019 0.00186 -0.00588
In4 -0.00335 -0.00190 0.00590
In5 -0.00003 0.00157 -0.00993
In6 0.00014 -0.00159 0.00992
In7 -0.00020 0.00315 0.00056
In8 0.00026 -0.00314 -0.00054

Si3 moved by 0.00000 0.01500 -0.00007
Si1 0.00007 -0.00256 -0.00011
Si2 -0.00006 0.01374 0.00184
Si3 -0.00022 -0.18224 0.00153
Si4 0.00019 0.00018 0.00213
Si5 -0.00025 -0.00043 -0.00456
Si6 0.00027 0.02339 -0.01497
Si7 0.00014 -0.00529 0.00102
Si8 -0.00016 0.00322 -0.00070
Si9 0.00031 0.00016 -0.00193
Si10 -0.00031 0.00337 0.00049
Si11 0.00026 0.00073 0.00115
Si12 -0.00026 -0.00036 -0.00063
Ni1 0.00062 -0.00044 -0.00531
Ni2 -0.00062 0.08866 0.00469
Ni3 0.00017 -0.00055 -0.00153
Ni4 0.00065 0.00093 0.00044
Ni5 0.00010 0.02701 0.03005
Ni6 -0.00012 -0.00130 -0.00561
Ni7 0.00147 0.00127 -0.00492
Ni8 -0.00146 -0.00005 0.00488
Ni9 -0.00016 0.01383 -0.02151
Ni10 -0.00065 0.01111 0.01146
Ni11 -0.00013 0.00001 0.00336
Ni12 0.00012 -0.00024 -0.00352
In1 -0.00046 0.00850 -0.00276
In2 0.00047 -0.00891 0.00356
In3 0.00012 0.00176 -0.00594
In4 -0.00012 0.00461 0.00761
In5 0.00000 0.00151 -0.01005
In6 0.00000 -0.00147 0.00982
In7 -0.00026 0.00297 0.00053
In8 0.00026 -0.00313 -0.00052

Si3 moved by 0.00000 -0.01500 0.00007
Si1 0.00007 -0.00255 0.00009
Si2 -0.00008 -0.00864 -0.00174
Si3 -0.00017 0.17944 -0.00538
Si4 0.00020 0.00037 0.00237
Si5 -0.00028 -0.00129 -0.00584
Si6 0.00026 -0.02142 0.02479
Si7 0.00016 -0.00123 0.00036
Si8 -0.00015 0.00328 -0.00079
Si9 0.00031 0.00021 -0.00217
Si10 -0.00031 -0.00372 0.00362
Si11 0.00028 0.00008 0.00028
Si12 -0.00029 -0.00046 -0.00081
Ni1 0.00063 -0.00035 -0.00578
Ni2 -0.00063 -0.08591 0.00565
Ni3 0.00017 -0.00062 -0.00177
Ni4 0.00066 0.00096 0.00043
Ni5 0.00015 -0.02483 -0.02040
Ni6 -0.00014 -0.00109 -0.00480
Ni7 0.00148 -0.00106 -0.00551
Ni8 -0.00148 -0.00017 0.00551
Ni9 -0.00018 -0.01268 0.02565
Ni10 -0.00067 -0.01276 -0.01159
Ni11 -0.00011 0.00008 0.00339
Ni12 0.00011 0.00015 -0.00324
In1 -0.00047 0.00910 -0.00440
In2 0.00046 -0.00866 0.00362
In3 0.00012 0.00197 -0.00582
In4 -0.00012 -0.00834 0.00405
In5 -0.00001 0.00167 -0.00980
In6 0.00001 -0.00170 0.01003
In7 -0.00027 0.00333 0.00056
In8 0.00027 -0.00317 -0.00058

Si3 moved by 0.00101 0.00120 0.01492
Si1 0.00008 -0.00263 -0.00019
Si2 0.00025 0.00482 -0.00874
Si3 -0.00798 -0.01157 -0.15706
Si4 0.00019 0.00015 0.00249
Si5 -0.00026 -0.00105 -0.00427
Si6 0.00274 -0.01267 0.01979
Si7 0.00021 -0.00382 0.01354
Si8 -0.00013 0.00338 -0.00078
Si9 0.00030 0.00019 -0.00199
Si10 -0.00033 -0.00119 0.01355
Si11 0.00028 0.00079 0.00199
Si12 -0.00026 -0.00060 -0.00086
Ni1 0.00061 -0.00004 -0.00552
Ni2 -0.00104 0.00710 0.01168
Ni3 0.00017 -0.00045 -0.00138
Ni4 0.00064 0.00102 0.00034
Ni5 0.00465 0.02475 0.03284
Ni6 -0.00012 -0.00124 -0.00559
Ni7 0.00158 0.00038 -0.00367
Ni8 -0.00147 -0.00029 0.00539
Ni9 -0.00010 -0.01965 0.04789
Ni10 -0.00019 0.01145 0.02479
Ni11 -0.00013 0.00007 0.00327
Ni12 0.00011 0.00012 -0.00402
In1 -0.00044 0.00827 0.00155
In2 0.00044 -0.00870 0.00487
In3 0.00012 0.00171 -0.00565
In4 0.00008 -0.00027 0.01552
In5 -0.00001 0.00157 -0.00998
In6 0.00000 -0.00164 0.00999
In7 -0.00027 0.00312 0.00060
In8 0.00027 -0.00309 -0.00039

Si3 moved by -0.00101 -0.00120 -0.01492
Si1 0.00006 -0.00249 0.00017
Si2 -0.00039 0.00022 0.00862
Si3 0.00829 0.01204 0.14760
Si4 0.00019 0.00040 0.00202
Si5 -0.00026 -0.00066 -0.00614
Si6 -0.00239 0.01486 -0.00930
Si7 0.00010 -0.00267 -0.01195
Si8 -0.00017 0.00313 -0.00071
Si9 0.00033 0.00018 -0.00212
Si10 -0.00029 0.00082 -0.00920
Si11 0.00026 0.00001 -0.00056
Si12 -0.00028 -0.00022 -0.00058
Ni1 0.00064 -0.00074 -0.00560
Ni2 -0.00022 -0.00656 -0.00028
Ni3 0.00017 -0.00072 -0.00193
Ni4 0.00067 0.00087 0.00054
Ni5 -0.00485 -0.02314 -0.02275
Ni6 -0.00014 -0.00115 -0.00481
Ni7 0.00137 -0.00016 -0.00674
Ni8 -0.00148 0.00008 0.00501
Ni9 -0.00028 0.01903 -0.04167
Ni10 -0.00114 -0.01189 -0.02348
Ni11 -0.00010 0.00002 0.00348
Ni12 0.00013 -0.00019 -0.00274
In1 -0.00050 0.00937 -0.00888
In2 0.00049 -0.00889 0.00229
In3 0.00012 0.00202 -0.00614
In4 -0.00033 -0.00362 -0.00392
In5 0.00000 0.00161 -0.00986
In6 0.00001 -0.00154 0.00985
In7 -0.00026 0.00320 0.00048
In8 0.00026 -0.00322 -0.00071

Si5 moved by 0.01500 0.00000 0.00000
Si1 0.00344 -0.00255 -0.00001
Si2 -0.00014 0.00253 0.00002
Si3 -0.00023 -0.00027 -0.00226
Si4 0.03809 0.00107 0.00156
Si5 -0.13777 0.00038 -0.00330
Si6 0.00085 0.00086 0.00521
Si7 0.00009 -0.00323 0.00076
Si8 0.00130 0.00325 -0.00074
Si9 0.00016 0.00019 -0.00206
Si10 -0.00028 -0.00019 0.00208
Si11 0.00025 0.00038 0.00071
Si12 -0.00057 -0.00039 -0.00072
Ni1 0.08180 -0.00192 -0.00701
Ni2 -0.00059 0.00040 0.00555
Ni3 -0.00225 -0.00062 -0.00166
Ni4 0.00223 0.00093 0.00046
Ni5 -0.00026 0.00119 0.00521
Ni6 -0.00169 -0.00137 -0.00519
Ni7 0.00140 0.00012 -0.00522
Ni8 -0.00138 -0.00011 0.00519
Ni9 -0.00004 0.00058 0.00164
Ni10 -0.00059 -0.00094 -0.00045
Ni11 0.00038 0.00005 0.00338
Ni12 0.00018 -0.00006 -0.00338
In1 0.00148 0.00877 -0.00360
In2 -0.00094 -0.00883 0.00345
In3 0.01490 0.00162 -0.00552
In4 0.00015 -0.00188 0.00589
In5 -0.00007 0.00159 -0.00994
In6 0.00001 -0.00160 0.00993
In7 -0.00030 0.00318 0.00056
In8 0.00040 -0.00316 -0.00056

Si5 moved by -0.01500 0.00000 0.00000
Si1 -0.00330 -0.00255 -0.00001
Si2 0.00000 0.00258 -0.00001
Si3 -0.00016 -0.00029 -0.00226
Si4 -0.03771 0.00107 0.00155
Si5 0.13724 0.00030 -0.00327
Si6 -0.00032 0.00088 0.00521
Si7 0.00022 -0.00327 0.00074
Si8 -0.00160 0.00325 -0.00076
Si9 0.00046 0.00018 -0.00206
Si10 -0.00034 -0.00018 0.00203
Si11 0.00029 0.00044 0.00073
Si12 0.00003 -0.00043 -0.00068
Ni1 -0.08055 -0.00185 -0.00702
Ni2 -0.00066 0.00038 0.00555
Ni3 0.00258 -0.00059 -0.00165
Ni4 -0.00092 0.00092 0.00045
Ni5 0.00051 0.00120 0.00521
Ni6 0.00143 -0.00138 -0.00518
Ni7 0.00155 0.00009 -0.00518
Ni8 -0.00156 -0.00011 0.00517
Ni9 -0.00029 0.00059 0.00166
Ni10 -0.00072 -0.00095 -0.00043
Ni11 -0.00061 0.00005 0.00337
Ni12 0.00005 -0.00003 -0.00338
In1 -0.00241 0.00878 -0.00361
In2 0.00188 -0.00883 0.00347
In3 -0.01466 0.00162 -0.00555
In4 -0.00039 -0.00186 0.00589
In5 0.00006 0.00158 -0.00992
In6 0.00000 -0.00158 0.00993
In7 -0.00023 0.00313 0.00054
In8 0.00013 -0.00314 -0.00054

Si5 moved by 0.00000 0.01500 -0.00007
Si1 0.00007 0.00135 0.00937
Si2 -0.00007 0.00230 -0.00029
Si3 -0.00019 0.00015 -0.00249
Si4 0.00022 0.02279 -0.01381
Si5 -0.00026 -0.17865 -0.02077
Si6 0.00025 0.00098 0.00363
Si7 0.00016 -0.00316 0.00085
Si8 -0.00015 0.00304 -0.00098
Si9 0.00032 0.00041 -0.00125
Si10 -0.00032 -0.00012 0.00197
Si11 0.00028 0.00043 0.00072
Si12 -0.00028 -0.00058 -0.00071
Ni1 0.00060 0.02958 0.01868
Ni2 -0.00063 0.00054 0.00595
Ni3 0.00017 0.00168 -0.00003
Ni4 0.00065 0.00239 -0.00011
Ni5 0.00013 0.00120 0.00646
Ni6 -0.00011 0.09675 -0.01311
Ni7 0.00147 0.00006 -0.00541
Ni8 -0.00147 -0.00030 0.00429
Ni9 -0.00016 0.00058 0.00132
Ni10 -0.00067 -0.00113 0.00005
Ni11 -0.00013 -0.00001 0.00297
Ni12 0.00011 -0.00003 -0.00334
In1 -0.00048 0.00965 -0.00395
In2 0.00047 -0.00291 0.02401
In3 0.00012 0.01484 -0.01836
In4 -0.00012 -0.00174 0.00454
In5 0.00000 0.00166 -0.01002
In6 0.00000 -0.00165 0.00996
In7 -0.00026 0.00316 0.00056
In8 0.00026 -0.00325 -0.00069

Si5 moved by 0.00000 -0.01500 0.00007
Si1 0.00007 -0.00640 -0.00954
Si2 -0.00007 0.00280 0.00029
Si3 -0.00020 -0.00070 -0.00202
Si4 0.00017 -0.02206 0.01763
Si5 -0.00027 0.17412 0.01170
Si6 0.00027 0.00077 0.00680
Si7 0.00015 -0.00334 0.00065
Si8 -0.00015 0.00354 -0.00046
Si9 0.00031 -0.00004 -0.00282
Si10 -0.00030 -0.00025 0.00215
Si11 0.00026 0.00039 0.00071
Si12 -0.00027 -0.00023 -0.00071
Ni1 0.00065 -0.03053 -0.03047
Ni2 -0.00062 0.00024 0.00517
Ni3 0.00017 -0.00284 -0.00338
Ni4 0.00067 -0.00052 0.00099
Ni5 0.00012 0.00119 0.00393
Ni6 -0.00014 -0.09632 0.00218
Ni7 0.00147 0.00016 -0.00499
Ni8 -0.00148 0.00010 0.00611
Ni9 -0.00018 0.00059 0.00199
Ni10 -0.00065 -0.00076 -0.00092
Ni11 -0.00011 0.00010 0.00378
Ni12 0.00012 -0.00007 -0.00342
In1 -0.00046 0.00795 -0.00323
In2 0.00046 -0.01485 -0.01647
In3 0.00012 -0.01109 0.00696
In4 -0.00012 -0.00201 0.00722
In5 -0.00001 0.00151 -0.00984
In6 0.00001 -0.00154 0.00989
In7 -0.00027 0.00315 0.00055
In8 0.00027 -0.00305 -0.00041

Si5 moved by 0.00101 0.00120 0.01492
Si1 0.00031 0.00457 0.02349
Si2 -0.00010 0.00276 0.00045
Si3 -0.00020 0.00040 -0.00138
Si4 0.00266 -0.01730 0.01720
Si5 -0.00927 -0.03167 -0.12060
Si6 0.00030 -0.00071 0.00200
Si7 0.00012 -0.00324 0.00039
Si8 -0.00003 0.00381 0.00070
Si9 0.00028 0.00064 -0.00083
Si10 -0.00030 -0.00028 0.00172
Si11 0.00026 0.00047 0.00117
Si12 -0.00028 -0.00032 -0.00137
Ni1 0.00588 0.02040 0.01613
Ni2 -0.00061 0.00032 0.00617
Ni3 -0.00002 0.00085 -0.00367
Ni4 0.00073 0.00189 0.00714
Ni5 0.00009 0.00137 0.00480
Ni6 -0.00023 0.01147 -0.00656
Ni7 0.00146 0.00026 -0.00492
Ni8 -0.00147 -0.00174 0.00697
Ni9 -0.00014 -0.00017 0.00081
Ni10 -0.00063 -0.00063 0.00006
Ni11 -0.00008 -0.00028 0.00236
Ni12 0.00014 0.00025 -0.00319
In1 -0.00036 0.00880 -0.00149
In2 0.00036 0.01077 0.04217
In3 0.00120 -0.01102 0.00405
In4 -0.00011 -0.00145 0.00577
In5 -0.00001 0.00175 -0.01017
In6 0.00000 -0.00171 0.01032
In7 -0.00027 0.00320 0.00045
In8 0.00028 -0.00346 -0.00012

Si5 moved by -0.00101 -0.00120 -0.01492
Si1 -0.00016 -0.01031 -0.02453
Si2 -0.00004 0.00235 -0.00046
Si3 -0.00019 -0.00095 -0.00311
Si4 -0.00246 0.01850 -0.01256
Si5 0.00928 0.03006 0.10814
Si6 0.00023 0.00246 0.00848
Si7 0.00019 -0.00326 0.00111
Si8 -0.00028 0.00281 -0.00229
Si9 0.00034 -0.00028 -0.00329
Si10 -0.00032 -0.00009 0.00239
Si11 0.00029 0.00034 0.00026
Si12 -0.00027 -0.00052 -0.00010
Ni1 -0.00506 -0.02184 -0.02733
Ni2 -0.00064 0.00045 0.00489
Ni3 0.00035 -0.00202 0.00027
Ni4 0.00059 -0.00001 -0.00613
Ni5 0.00017 0.00103 0.00554
Ni6 -0.00002 -0.01429 -0.00348
Ni7 0.00148 -0.00005 -0.00546
Ni8 -0.00148 0.00154 0.00345
Ni9 -0.00020 0.00135 0.00251
Ni10 -0.00069 -0.00127 -0.00093
Ni11 -0.00016 0.00036 0.00444
Ni12 0.00010 -0.00035 -0.00358
In1 -0.00057 0.00877 -0.00564
In2 0.00054 -0.02712 -0.03238
In3 -0.00086 0.01440 -0.01568
In4 -0.00013 -0.00230 0.00593
In5 0.00000 0.00144 -0.00964
In6 0.00001 -0.00146 0.00952
In7 -0.00026 0.00311 0.00066
In8 0.00025 -0.00285 -0.00097

Si7 moved by 0.01500 0.00000 0.00000
Si1 0.00003 -0.00255 0.00001
Si2 0.01980 0.00258 -0.00008
Si3 0.00099 -0.00028 -0.00230
Si4 0.00026 0.00027 0.00227
Si5 -0.00033 -0.00085 -0.00522
Si6 0.00171 0.00086 0.00525
Si7 -0.21579 -0.00292 0.00133
Si8 -0.00016 0.00325 -0.00077
Si9 0.00027 0.00020 -0.00206
Si10 0.00372 -0.00021 0.00210
Si11 0.00360 0.00044 0.00073
Si12 -0.00023 -0.00040 -0.00073
Ni1 0.00067 -0.00039 -0.00553
Ni2 0.00076 0.00037 0.00552
Ni3 0.00021 -0.00060 -0.00166
Ni4 0.00067 0.00095 0.00044
Ni5 0.00098 0.00121 0.00521
Ni6 -0.00011 -0.00120 -0.00521
Ni7 0.04690 0.00027 -0.00362
Ni8 -0.00147 -0.00012 0.00521
Ni9 0.08086 -0.00129 0.00037
Ni10 0.05331 0.00041 -0.00127
Ni11 -0.00012 0.00005 0.00338
Ni12 0.00208 -0.00005 -0.00336
In1 -0.00038 0.00879 -0.00361
In2 0.00057 -0.00878 0.00361
In3 0.00012 0.00186 -0.00587
In4 0.00013 -0.00186 0.00586
In5 -0.00006 0.00159 -0.00992
In6 0.00016 -0.00160 0.00990
In7 0.00057 0.00315 0.00057
In8 0.00030 -0.00315 -0.00056

Si7 moved by -0.01500 0.00000 0.00000
Si1 0.00011 -0.00256 -0.00002
Si2 -0.01994 0.00256 -0.00008
Si3 -0.00138 -0.00027 -0.00225
Si4 0.00013 0.00028 0.00223
Si5 -0.00020 -0.00086 -0.00516
Si6 -0.00119 0.00086 0.00519
Si7 0.21609 -0.00313 0.00140
Si8 -0.00014 0.00325 -0.00072
Si9 0.00035 0.00018 -0.00204
Si10 -0.00434 -0.00019 0.00210
Si11 -0.00306 0.00045 0.00069
Si12 -0.00031 -0.00042 -0.00071
Ni1 0.00058 -0.00040 -0.00556
Ni2 -0.00201 0.00038 0.00556
Ni3 0.00013 -0.00057 -0.00163
Ni4 0.00064 0.00094 0.00042
Ni5 -0.00073 0.00122 0.00523
Ni6 -0.00014 -0.00120 -0.00521
Ni7 -0.04395 0.00025 -0.00362
Ni8 -0.00148 -0.00010 0.00517
Ni9 -0.08119 -0.00126 0.00037
Ni10 -0.05463 0.00057 -0.00140
Ni11 -0.00011 0.00004 0.00337
Ni12 -0.00184 -0.00004 -0.00332
In1 -0.00055 0.00881 -0.00359
In2 0.00037 -0.00881 0.00358
In3 0.00012 0.00187 -0.00588
In4 -0.00037 -0.00187 0.00588
In5 0.00006 0.00160 -0.00994
In6 -0.00015 -0.00158 0.00993
In7 -0.00110 0.00315 0.00054
In8 0.00022 -0.00315 -0.00053

Si7 moved by 0.00000 0.01500 -0.00007
Si1 0.00007 -0.00244 -0.00034
Si2 -0.00006 0.02402 0.00609
Si3 -0.00021 -0.00231 -0.00268
Si4 0.00019 0.00025 0.00238
Si5 -0.00024 -0.00076 -0.00520
Si6 0.00026 0.00062 0.00577
Si7 0.00023 -0.09114 -0.02447
Si8 -0.00015 0.00310 -0.00052
Si9 0.00031 0.00018 -0.00197
Si10 -0.00029 0.01043 0.00382
Si11 0.00028 0.00430 0.00769
Si12 -0.00026 -0.00041 -0.00059
Ni1 0.00063 -0.00052 -0.00526
Ni2 -0.00065 0.00033 0.00641
Ni3 0.00017 -0.00052 -0.00160
Ni4 0.00066 0.00094 0.00051
Ni5 0.00013 0.00178 0.00583
Ni6 -0.00012 -0.00129 -0.00568
Ni7 0.00147 0.00186 -0.00686
Ni8 -0.00148 0.00006 0.00508
Ni9 -0.00021 0.02969 0.01905
Ni10 -0.00070 0.02429 -0.01110
Ni11 -0.00012 -0.00002 0.00315
Ni12 0.00012 -0.00216 0.00089
In1 -0.00046 0.00827 -0.00352
In2 0.00046 -0.00879 0.00322
In3 0.00012 0.00180 -0.00623
In4 -0.00011 -0.00133 0.00555
In5 0.00000 0.00121 -0.00953
In6 0.00000 -0.00153 0.01005
In7 -0.00028 0.00340 0.00051
In8 0.00027 -0.00328 -0.00048

Si7 moved by 0.00000 -0.01500 0.00007
Si1 0.00007 -0.00265 0.00034
Si2 -0.00008 -0.01932 -0.00704
Si3 -0.00017 0.00175 -0.00173
Si4 0.00020 0.00031 0.00213
Si5 -0.00028 -0.00095 -0.00520
Si6 0.00026 0.00111 0.00473
Si7 0.00008 0.08504 0.02803
Si8 -0.00015 0.00339 -0.00096
Si9 0.00031 0.00019 -0.00213
Si10 -0.00033 -0.01078 0.00038
Si11 0.00027 -0.00360 -0.00617
Si12 -0.00028 -0.00039 -0.00085
Ni1 0.00063 -0.00027 -0.00584
Ni2 -0.00060 0.00045 0.00463
Ni3 0.00017 -0.00066 -0.00171
Ni4 0.00065 0.00096 0.00036
Ni5 0.00013 0.00059 0.00456
Ni6 -0.00014 -0.00109 -0.00473
Ni7 0.00148 -0.00168 -0.00364
Ni8 -0.00147 -0.00027 0.00530
Ni9 -0.00013 -0.02891 -0.01650
Ni10 -0.00061 -0.02553 0.00951
Ni11 -0.00012 0.00011 0.00360
Ni12 0.00012 0.00195 -0.00749
In1 -0.00047 0.00930 -0.00370
In2 0.00047 -0.00880 0.00398
In3 0.00013 0.00194 -0.00550
In4 -0.00013 -0.00239 0.00622
In5 0.00000 0.00197 -0.01030
In6 0.00000 -0.00162 0.00979
In7 -0.00025 0.00289 0.00053
In8 0.00026 -0.00303 -0.00062

Si7 moved by 0.00101 0.00120 0.01492
Si1 0.00008 -0.00282 0.00000
Si2 0.00126 0.00961 0.00887
Si3 -0.00013 -0.00003 0.01036
Si4 0.00018 0.00032 0.00223
Si5 -0.00026 -0.00075 -0.00558
Si6 0.00037 0.00063 0.00679
Si7 -0.01437 -0.03680 -0.10467
Si8 -0.00018 0.00346 -0.00066
Si9 0.00032 0.00001 -0.00214
Si10 -0.00003 0.00252 -0.00560
Si11 0.00052 0.01104 0.02480
Si12 -0.00028 -0.00002 -0.00056
Ni1 0.00063 -0.00049 -0.00531
Ni2 -0.00053 -0.00015 0.00812
Ni3 0.00017 -0.00048 -0.00168
Ni4 0.00066 0.00090 0.00019
Ni5 0.00015 0.00078 0.00552
Ni6 -0.00011 -0.00129 -0.00498
Ni7 0.00475 0.00652 0.02273
Ni8 -0.00148 -0.00022 0.00435
Ni9 0.00512 0.01713 0.01678
Ni10 0.00290 -0.00812 0.01208
Ni11 -0.00013 -0.00003 0.00405
Ni12 0.00028 -0.00187 0.00070
In1 -0.00046 0.00923 -0.00396
In2 0.00047 -0.00869 0.00318
In3 0.00012 0.00175 -0.00621
In4 -0.00011 -0.00183 0.00596
In5 0.00003 0.00093 -0.00938
In6 -0.00002 -0.00101 0.01089
In7 -0.00021 0.00295 0.00391
In8 0.00025 -0.00316 -0.00080

Si7 moved by -0.00101 -0.00120 -0.01492
Si1 0.00006 -0.00228 0.00001
Si2 -0.00142 -0.00501 -0.00931
Si3 -0.00026 -0.00048 -0.01499
Si4 0.00020 0.00023 0.00228
Si5 -0.00027 -0.00096 -0.00484
Si6 0.00016 0.00118 0.00368
Si7 0.01484 0.03055 0.10339
Si8 -0.00013 0.00304 -0.00083
Si9 0.00030 0.00035 -0.00196
Si10 -0.00059 -0.00279 0.00947
Si11 0.00003 -0.00967 -0.02241
Si12 -0.00026 -0.00078 -0.00086
Ni1 0.00062 -0.00030 -0.00577
Ni2 -0.00073 0.00095 0.00296
Ni3 0.00017 -0.00070 -0.00163
Ni4 0.00066 0.00100 0.00067
Ni5 0.00010 0.00155 0.00486
Ni6 -0.00014 -0.00109 -0.00542
Ni7 -0.00137 -0.00608 -0.03193
Ni8 -0.00147 0.00000 0.00601
Ni9 -0.00585 -0.01632 -0.01324
Ni10 -0.00443 0.00635 -0.01289
Ni11 -0.00011 0.00013 0.00271
Ni12 -0.00004 0.00132 -0.00647
In1 -0.00047 0.00836 -0.00326
In2 0.00046 -0.00887 0.00404
In3 0.00012 0.00199 -0.00552
In4 -0.00013 -0.00192 0.00581
In5 -0.00003 0.00224 -0.01044
In6 0.00003 -0.00217 0.00895
In7 -0.00032 0.00335 -0.00275
In8 0.00028 -0.00315 -0.00031

Si9 moved by 0.01500 0.00000 0.00000
Si1 0.00111 -0.00258 0.00000
Si2 -0.00008 0.00256 0.00000
Si3 -0.00021 -0.00027 -0.00226
Si4 0.00003 0.00029 0.00221
Si5 -0.00042 -0.00085 -0.00521
Si6 0.00030 0.00085 0.00521
Si7 0.00011 -0.00325 0.00076
Si8 0.00388 0.00323 -0.00079
Si9 -0.12963 0.00080 0.00045
Si10 -0.00027 -0.00019 0.00206
Si11 0.00018 0.00040 0.00070
Si12 0.04044 0.00053 -0.00138
Ni1 0.00216 -0.00040 -0.00556
Ni2 -0.00061 0.00039 0.00554
Ni3 0.00197 -0.00056 -0.00179
Ni4 0.00720 0.00093 0.00038
Ni5 0.00011 0.00120 0.00522
Ni6 -0.00019 -0.00119 -0.00520
Ni7 0.00153 0.00012 -0.00521
Ni8 -0.00653 -0.00027 0.00514
Ni9 -0.00023 0.00058 0.00164
Ni10 -0.00063 -0.00095 -0.00044
Ni11 0.07726 -0.00131 0.00188
Ni12 0.00013 -0.00004 -0.00336
In1 -0.00054 0.00878 -0.00359
In2 0.00032 -0.00879 0.00360
In3 0.00011 0.00187 -0.00587
In4 -0.00014 -0.00185 0.00587
In5 0.00020 0.00159 -0.00995
In6 0.00006 -0.00159 0.00992
In7 -0.00023 0.00317 0.00056
In8 0.00261 -0.00318 -0.00054

Si9 moved by -0.01500 0.00000 0.00000
Si1 -0.00096 -0.00253 0.00004
Si2 -0.00006 0.00255 0.00001
Si3 -0.00018 -0.00028 -0.00224
Si4 0.00035 0.00028 0.00222
Si5 -0.00011 -0.00086 -0.00517
Si6 0.00023 0.00087 0.00519
Si7 0.00019 -0.00325 0.00074
Si8 -0.00419 0.00320 -0.00080
Si9 0.13025 0.00078 0.00058
Si10 -0.00035 -0.00018 0.00205
Si11 0.00036 0.00042 0.00074
Si12 -0.04098 0.00054 -0.00147
Ni1 -0.00091 -0.00040 -0.00563
Ni2 -0.00064 0.00040 0.00554
Ni3 -0.00164 -0.00053 -0.00179
Ni4 -0.00588 0.00091 0.00036
Ni5 0.00014 0.00120 0.00519
Ni6 -0.00006 -0.00121 -0.00520
Ni7 0.00141 0.00010 -0.00518
Ni8 0.00358 -0.00026 0.00521
Ni9 -0.00011 0.00058 0.00164
Ni10 -0.00068 -0.00095 -0.00043
Ni11 -0.07750 -0.00130 0.00184
Ni12 0.00010 -0.00005 -0.00340
In1 -0.00039 0.00880 -0.00360
In2 0.00061 -0.00880 0.00358
In3 0.00013 0.00187 -0.00589
In4 -0.00010 -0.00187 0.00589
In5 -0.00020 0.00161 -0.00994
In6 -0.00006 -0.00158 0.00993
In7 -0.00030 0.00314 0.00054
In8 -0.00208 -0.00319 -0.00054

Si9 moved by 0.00000 0.01500 -0.00007
Si1 0.00006 -0.00429 0.00005
Si2 -0.00007 0.00262 0.00009
Si3 -0.00019 -0.00030 -0.00225
Si4 0.00020 0.00384 0.00091
Si5 -0.00026 -0.00064 -0.00476
Si6 0.00026 0.00092 0.00510
Si7 0.00016 -0.00326 0.00058
Si8 -0.00016 0.01385 0.00117
Si9 0.00029 -0.18153 0.00321
Si10 -0.00031 -0.00011 0.00199
Si11 0.00027 0.00029 0.00061
Si12 -0.00026 0.02363 -0.02252
Ni1 0.00064 0.00077 -0.00524
Ni2 -0.00062 0.00043 0.00549
Ni3 0.00017 0.01079 -0.02196
Ni4 0.00065 0.01216 0.00946
Ni5 0.00012 0.00119 0.00529
Ni6 -0.00012 -0.00164 -0.00554
Ni7 0.00147 0.00015 -0.00495
Ni8 -0.00147 0.08915 0.00460
Ni9 -0.00017 0.00050 0.00159
Ni10 -0.00066 -0.00098 -0.00026
Ni11 -0.00009 0.02742 0.02926
Ni12 0.00012 0.00004 -0.00336
In1 -0.00048 0.00887 -0.00360
In2 0.00047 -0.00885 0.00355
In3 0.00012 0.00190 -0.00588
In4 -0.00012 -0.00191 0.00588
In5 -0.00001 0.00234 -0.00889
In6 0.00000 -0.00130 0.01018
In7 -0.00027 0.00318 0.00055
In8 0.00027 0.00075 -0.00035

Si9 moved by 0.00000 -0.01500 0.00007
Si1 0.00009 -0.00083 -0.00017
Si2 -0.00007 0.00249 -0.00008
Si3 -0.00020 -0.00025 -0.00226
Si4 0.00019 -0.00326 0.00361
Si5 -0.00027 -0.00109 -0.00564
Si6 0.00027 0.00080 0.00530
Si7 0.00014 -0.00324 0.00092
Si8 -0.00014 -0.00736 -0.00254
Si9 0.00034 0.17985 -0.00665
Si10 -0.00031 -0.00026 0.00212
Si11 0.00027 0.00052 0.00081
Si12 -0.00028 -0.02421 0.02044
Ni1 0.00061 -0.00156 -0.00589
Ni2 -0.00063 0.00036 0.00561
Ni3 0.00016 -0.01195 0.01941
Ni4 0.00067 -0.01004 -0.00794
Ni5 0.00013 0.00121 0.00512
Ni6 -0.00013 -0.00075 -0.00488
Ni7 0.00148 0.00006 -0.00543
Ni8 -0.00148 -0.08765 0.00514
Ni9 -0.00017 0.00066 0.00171
Ni10 -0.00066 -0.00091 -0.00061
Ni11 -0.00014 -0.02750 -0.02323
Ni12 0.00011 -0.00013 -0.00340
In1 -0.00046 0.00872 -0.00359
In2 0.00047 -0.00874 0.00364
In3 0.00012 0.00183 -0.00588
In4 -0.00012 -0.00183 0.00587
In5 0.00000 0.00087 -0.01092
In6 0.00001 -0.00187 0.00966
In7 -0.00026 0.00312 0.00057
In8 0.00026 -0.00706 -0.00083

Si9 moved by 0.00101 0.00120 0.01492
Si1 0.00012 -0.00360 0.01264
Si2 -0.00006 0.00255 -0.00026
Si3 -0.00020 -0.00016 -0.00220
Si4 0.00019 -0.00094 0.01377
Si5 -0.00027 -0.00007 -0.00401
Si6 0.00029 0.00077 0.00487
Si7 0.00014 -0.00317 0.00064
Si8 0.00012 0.00574 -0.00833
Si9 -0.00814 -0.00963 -0.14720
Si10 -0.00030 -0.00024 0.00214
Si11 0.00025 0.00020 0.00050
Si12 0.00240 -0.01553 0.01248
Ni1 0.00073 0.00021 -0.00341
Ni2 -0.00062 0.00044 0.00568
Ni3 0.00028 -0.01812 0.04160
Ni4 0.00109 0.01059 0.02077
Ni5 0.00011 0.00128 0.00530
Ni6 -0.00014 -0.00121 -0.00623
Ni7 0.00147 0.00003 -0.00474
Ni8 -0.00181 0.00695 0.00993
Ni9 -0.00017 0.00051 0.00169
Ni10 -0.00066 -0.00099 -0.00013
Ni11 0.00491 0.02380 0.03333
Ni12 0.00013 -0.00003 -0.00356
In1 -0.00048 0.00925 -0.00344
In2 0.00047 -0.00873 0.00352
In3 0.00011 0.00135 -0.00626
In4 -0.00013 -0.00198 0.00581
In5 0.00001 0.00209 -0.00436
In6 0.00000 -0.00208 0.01051
In7 -0.00026 0.00336 0.00067
In8 0.00042 -0.00267 0.00828

Si9 moved by -0.00101 -0.00120 -0.01492
Si1 0.00003 -0.00150 -0.01252
Si2 -0.00008 0.00256 0.00027
Si3 -0.00019 -0.00039 -0.00231
Si4 0.00020 0.00149 -0.00901
Si5 -0.00025 -0.00167 -0.00642
Si6 0.00024 0.00095 0.00554
Si7 0.00016 -0.00333 0.00086
Si8 -0.00043 0.00069 0.00672
Si9 0.00947 0.01093 0.13821
Si10 -0.00032 -0.00013 0.00198
Si11 0.00030 0.00060 0.00091
Si12 -0.00313 0.01519 -0.01373
Ni1 0.00053 -0.00100 -0.00770
Ni2 -0.00063 0.00035 0.00542
Ni3 0.00002 0.01528 -0.04210
Ni4 0.00022 -0.00739 -0.01789
Ni5 0.00014 0.00111 0.00510
Ni6 -0.00011 -0.00115 -0.00417
Ni7 0.00148 0.00018 -0.00566
Ni8 -0.00114 -0.00731 0.00069
Ni9 -0.00017 0.00066 0.00161
Ni10 -0.00066 -0.00091 -0.00075
Ni11 -0.00561 -0.02449 -0.02683
Ni12 0.00011 -0.00006 -0.00321
In1 -0.00046 0.00834 -0.00377
In2 0.00046 -0.00885 0.00367
In3 0.00013 0.00238 -0.00552
In4 -0.00011 -0.00175 0.00593
In5 -0.00002 0.00109 -0.01560
In6 0.00001 -0.00110 0.00929
In7 -0.00027 0.00295 0.00045
In8 0.00010 -0.00371 -0.00946

Si11 moved by 0.01500 0.00000 0.00000
Si1 0.00004 -0.00257 -0.00001
Si2 0.00080 0.00255 0.00003
Si3 -0.00017 -0.00028 -0.00225
Si4 0.00025 0.00029 0.00226
Si5 -0.00029 -0.00085 -0.00521
Si6 -0.00003 0.00085 0.00522
Si7 0.00348 -0.00323 0.00076
Si8 -0.00012 0.00325 -0.00075
Si9 0.00022 0.00019 -0.00207
Si10 0.04040 0.00067 0.00132
Si11 -0.13733 0.00147 0.00260
Si12 -0.00006 -0.00039 -0.00069
Ni1 0.00064 -0.00039 -0.00554
Ni2 -0.00062 0.00039 0.00552
Ni3 0.00023 -0.00059 -0.00164
Ni4 0.00062 0.00095 0.00044
Ni5 0.00053 0.00120 0.00519
Ni6 -0.00017 -0.00119 -0.00521
Ni7 0.07828 -0.00137 -0.00660
Ni8 -0.00117 -0.00012 0.00521
Ni9 -0.00216 0.00057 0.00166
Ni10 0.00146 -0.00095 -0.00045
Ni11 -0.00012 0.00005 0.00336
Ni12 0.00020 -0.00020 -0.00336
In1 -0.00042 0.00879 -0.00361
In2 0.00048 -0.00878 0.00360
In3 0.00012 0.00185 -0.00586
In4 -0.00008 -0.00187 0.00587
In5 0.00012 0.00158 -0.00991
In6 -0.00094 -0.00160 0.00979
In7 0.01533 0.00291 0.00093
In8 0.00050 -0.00317 -0.00056

Si11 moved by -0.01500 0.00000 0.00000
Si1 0.00010 -0.00253 0.00000
Si2 -0.00094 0.00255 -0.00001
Si3 -0.00022 -0.00026 -0.00227
Si4 0.00014 0.00026 0.00225
Si5 -0.00024 -0.00087 -0.00518
Si6 0.00056 0.00086 0.00519
Si7 -0.00318 -0.00325 0.00070
Si8 -0.00019 0.00324 -0.00073
Si9 0.00040 0.00018 -0.00203
Si10 -0.04102 0.00067 0.00128
Si11 0.13787 0.00148 0.00268
Si12 -0.00048 -0.00043 -0.00072
Ni1 0.00061 -0.00040 -0.00555
Ni2 -0.00064 0.00040 0.00556
Ni3 0.00011 -0.00057 -0.00165
Ni4 0.00070 0.00094 0.00042
Ni5 -0.00027 0.00120 0.00520
Ni6 -0.00008 -0.00120 -0.00520
Ni7 -0.07533 -0.00135 -0.00663
Ni8 -0.00178 -0.00009 0.00515
Ni9 0.00182 0.00057 0.00166
Ni10 -0.00278 -0.00098 -0.00037
Ni11 -0.00011 0.00004 0.00338
Ni12 0.00004 -0.00022 -0.00336
In1 -0.00051 0.00880 -0.00357
In2 0.00045 -0.00880 0.00360
In3 0.00012 0.00188 -0.00589
In4 -0.00016 -0.00186 0.00589
In5 -0.00012 0.00160 -0.00992
In6 0.00095 -0.00159 0.00982
In7 -0.01586 0.00288 0.00087
In8 0.00004 -0.00314 -0.00056

Si11 moved by 0.00000 0.01500 -0.00007
Si1 0.00007 -0.00257 0.00005
Si2 -0.00006 0.00228 -0.00030
Si3 -0.00020 0.00004 -0.00189
Si4 0.00021 0.00033 0.00205
Si5 -0.00029 -0.00084 -0.00514
Si6 0.00028 0.00068 0.00532
Si7 0.00014 0.00076 0.01059
Si8 -0.00015 0.00324 -0.00037
Si9 0.00030 0.00007 -0.00224
Si10 -0.00030 0.02384 -0.01577
Si11 0.00024 -0.17543 -0.01276
Si12 -0.00025 -0.00001 -0.00073
Ni1 0.00061 -0.00045 -0.00552
Ni2 -0.00062 0.00009 0.00523
Ni3 0.00017 -0.00050 -0.00172
Ni4 0.00065 0.00089 0.00015
Ni5 0.00012 0.00133 0.00485
Ni6 -0.00011 -0.00123 -0.00504
Ni7 0.00148 0.02929 0.01674
Ni8 -0.00146 0.00011 0.00451
Ni9 -0.00017 0.00290 0.00300
Ni10 -0.00066 0.00070 -0.00088
Ni11 -0.00012 -0.00007 0.00363
Ni12 0.00012 0.09752 -0.00859
In1 -0.00048 0.00897 -0.00369
In2 0.00048 -0.00876 0.00351
In3 0.00013 0.00186 -0.00586
In4 -0.00013 -0.00209 0.00596
In5 -0.00001 0.00247 -0.01081
In6 0.00001 0.00467 0.02950
In7 -0.00026 0.01318 -0.01322
In8 0.00027 -0.00328 -0.00057

Si11 moved by 0.00000 -0.01500 0.00007
Si1 0.00008 -0.00253 -0.00005
Si2 -0.00008 0.00288 0.00032
Si3 -0.00019 -0.00060 -0.00261
Si4 0.00018 0.00022 0.00245
Si5 -0.00024 -0.00088 -0.00526
Si6 0.00025 0.00104 0.00509
Si7 0.00016 -0.00718 -0.00935
Si8 -0.00016 0.00326 -0.00113
Si9 0.00032 0.00030 -0.00187
Si10 -0.00032 -0.02404 0.01912
Si11 0.00031 0.17332 0.01563
Si12 -0.00029 -0.00080 -0.00070
Ni1 0.00064 -0.00034 -0.00558
Ni2 -0.00064 0.00070 0.00589
Ni3 0.00017 -0.00067 -0.00158
Ni4 0.00066 0.00100 0.00072
Ni5 0.00013 0.00105 0.00554
Ni6 -0.00014 -0.00116 -0.00536
Ni7 0.00147 -0.02926 -0.02776
Ni8 -0.00148 -0.00032 0.00589
Ni9 -0.00017 -0.00174 0.00021
Ni10 -0.00065 -0.00258 0.00003
Ni11 -0.00012 0.00016 0.00314
Ni12 0.00012 -0.09481 0.00134
In1 -0.00045 0.00861 -0.00350
In2 0.00045 -0.00882 0.00369
In3 0.00011 0.00187 -0.00588
In4 -0.00011 -0.00164 0.00580
In5 0.00000 0.00070 -0.00902
In6 0.00000 -0.00791 -0.00929
In7 -0.00027 -0.00683 0.01467
In8 0.00026 -0.00302 -0.00055

Si11 moved by 0.00101 0.00120 0.01492
Si1 0.00006 -0.00295 0.00034
Si2 0.00001 0.00312 0.00142
Si3 -0.00020 0.00019 -0.00099
Si4 0.00021 0.00037 0.00209
Si5 -0.00027 -0.00084 -0.00473
Si6 0.00022 0.00083 0.00458
Si7 0.00040 0.00378 0.02409
Si8 -0.00016 0.00338 -0.00058
Si9 0.00028 0.00008 -0.00225
Si10 0.00238 -0.01928 0.01559
Si11 -0.00878 -0.02820 -0.11392
Si12 -0.00025 -0.00039 -0.00026
Ni1 0.00062 -0.00038 -0.00557
Ni2 -0.00065 -0.00106 0.00717
Ni3 0.00019 -0.00044 -0.00159
Ni4 0.00065 0.00123 -0.00072
Ni5 0.00016 0.00133 0.00403
Ni6 -0.00011 -0.00115 -0.00511
Ni7 0.00646 0.01921 0.01743
Ni8 -0.00145 -0.00048 0.00469
Ni9 -0.00030 0.00216 -0.00081
Ni10 -0.00052 0.00011 0.00575
Ni11 -0.00013 0.00010 0.00366
Ni12 0.00012 0.01390 -0.00279
In1 -0.00047 0.00940 -0.00329
In2 0.00048 -0.00878 0.00329
In3 0.00011 0.00172 -0.00569
In4 -0.00011 -0.00251 0.00623
In5 0.00002 0.00135 -0.01203
In6 -0.00011 0.02105 0.04922
In7 0.00083 -0.01371 0.01090
In8 0.00029 -0.00317 -0.00013

Si11 moved by -0.00101 -0.00120 -0.01492
Si1 0.00008 -0.00215 -0.00035
Si2 -0.00015 0.00206 -0.00151
Si3 -0.00019 -0.00074 -0.00353
Si4 0.00018 0.00018 0.00241
Si5 -0.00025 -0.00086 -0.00565
Si6 0.00030 0.00087 0.00582
Si7 -0.00008 -0.01089 -0.02360
Si8 -0.00015 0.00313 -0.00093
Si9 0.00034 0.00029 -0.00182
Si10 -0.00320 0.01947 -0.01126
Si11 0.00986 0.02914 0.11363
Si12 -0.00030 -0.00044 -0.00120
Ni1 0.00063 -0.00039 -0.00553
Ni2 -0.00061 0.00188 0.00394
Ni3 0.00015 -0.00072 -0.00170
Ni4 0.00066 0.00065 0.00161
Ni5 0.00010 0.00105 0.00641
Ni6 -0.00014 -0.00125 -0.00531
Ni7 -0.00394 -0.01969 -0.02803
Ni8 -0.00150 0.00026 0.00572
Ni9 -0.00004 -0.00100 0.00400
Ni10 -0.00079 -0.00201 -0.00658
Ni11 -0.00011 -0.00001 0.00303
Ni12 0.00012 -0.01437 -0.00356
In1 -0.00046 0.00819 -0.00388
In2 0.00045 -0.00882 0.00391
In3 0.00013 0.00201 -0.00606
In4 -0.00013 -0.00122 0.00551
In5 -0.00003 0.00192 -0.00784
In6 0.00009 -0.02302 -0.02704
In7 -0.00126 0.01963 -0.00966
In8 0.00025 -0.00315 -0.00096

Ni1 moved by 0.01500 0.00000 0.00000
Si1 0.04035 -0.00266 -0.00134
Si2 -0.00003 0.00255 0.00000
Si3 -0.00023 -0.00028 -0.00226
Si4 -0.00587 0.00008 0.00228
Si5 0.08091 0.00066 -0.00377
Si6 0.00029 0.00086 0.00522
Si7 0.00020 -0.00325 0.00075
Si8 0.00123 0.00323 -0.00068
Si9 0.00184 0.00021 -0.00203
Si10 -0.00030 -0.00018 0.00206
Si11 0.00029 0.00039 0.00071
Si12 -0.00026 -0.00041 -0.00073
Ni1 -0.14442 -0.00023 -0.00679
Ni2 -0.00054 0.00039 0.00555
Ni3 -0.01019 -0.00057 -0.00159
Ni4 -0.01306 0.00086 0.00064
Ni5 0.00041 0.00120 0.00517
Ni6 0.05481 -0.00256 -0.00437
Ni7 0.00143 0.00011 -0.00520
Ni8 -0.00186 -0.00009 0.00519
Ni9 -0.00020 0.00059 0.00167
Ni10 -0.00065 -0.00095 -0.00044
Ni11 0.00038 0.00006 0.00337
Ni12 0.00013 -0.00006 -0.00338
In1 -0.00017 0.00879 -0.00360
In2 0.00033 -0.00880 0.00361
In3 -0.00486 0.00194 -0.00593
In4 0.00000 -0.00188 0.00589
In5 0.00006 0.00160 -0.00994
In6 -0.00001 -0.00159 0.00994
In7 -0.00029 0.00315 0.00056
In8 0.00027 -0.00317 -0.00055

Ni1 moved by -0.01500 0.00000 0.00000
Si1 -0.04021 -0.00270 -0.00146
Si2 -0.00011 0.00255 -0.00002
Si3 -0.00016 -0.00027 -0.00224
Si4 0.00625 0.00008 0.00227
Si5 -0.08144 0.00072 -0.00376
Si6 0.00023 0.00087 0.00519
Si7 0.00011 -0.00325 0.00074
Si8 -0.00154 0.00327 -0.00070
Si9 -0.00122 0.00018 -0.00203
Si10 -0.00033 -0.00019 0.00205
Si11 0.00026 0.00043 0.00072
Si12 -0.00028 -0.00043 -0.00069
Ni1 0.14568 -0.00028 -0.00669
Ni2 -0.00072 0.00040 0.00559
Ni3 0.01053 -0.00053 -0.00155
Ni4 0.01437 0.00081 0.00069
Ni5 -0.00016 0.00120 0.00520
Ni6 -0.05506 -0.00252 -0.00440
Ni7 0.00152 0.00009 -0.00520
Ni8 -0.00109 -0.00010 0.00513
Ni9 -0.00014 0.00058 0.00165
Ni10 -0.00066 -0.00095 -0.00043
Ni11 -0.00062 0.00005 0.00337
Ni12 0.00011 -0.00004 -0.00338
In1 -0.00076 0.00881 -0.00359
In2 0.00060 -0.00880 0.00359
In3 0.00509 0.00191 -0.00595
In4 -0.00023 -0.00189 0.00587
In5 -0.00007 0.00157 -0.00992
In6 0.00001 -0.00159 0.00992
In7 -0.00024 0.00315 0.00055
In8 0.00027 -0.00314 -0.00056

Ni1 moved by 0.00000 0.01500 -0.00007
Si1 0.00009 -0.00041 0.00425
Si2 -0.00007 0.00267 -0.00003
Si3 -0.00020 -0.00032 -0.00189
Si4 0.00020 0.08843 0.00170
Si5 -0.00029 0.02921 0.01382
Si6 0.00027 0.00100 0.00512
Si7 0.00016 -0.00338 0.00066
Si8 -0.00016 0.00318 -0.00137
Si9 0.00031 0.00135 -0.00155
Si10 -0.00031 -0.00015 0.00210
Si11 0.00028 0.00035 0.00072
Si12 -0.00027 -0.00073 -0.00217
Ni1 0.00061 -0.17583 0.01495
Ni2 -0.00063 0.00040 0.00517
Ni3 0.00016 0.00590 0.01162
Ni4 0.00067 0.00670 -0.02697
Ni5 0.00013 0.00102 0.00439
Ni6 -0.00013 0.04064 -0.02347
Ni7 0.00148 0.00019 -0.00522
Ni8 -0.00145 -0.00156 0.00476
Ni9 -0.00017 0.00062 0.00167
Ni10 -0.00066 -0.00102 -0.00026
Ni11 -0.00013 -0.00008 0.00448
Ni12 0.00010 -0.00002 -0.00330
In1 -0.00047 0.00932 -0.00342
In2 0.00047 -0.00966 0.00332
In3 0.00013 0.00415 -0.01423
In4 -0.00012 -0.00186 0.00505
In5 0.00000 0.00141 -0.00979
In6 0.00000 -0.00170 0.00998
In7 -0.00027 0.00317 0.00047
In8 0.00026 -0.00300 -0.00054

Ni1 moved by 0.00000 -0.01500 0.00007
Si1 0.00005 -0.00471 -0.00405
Si2 -0.00007 0.00244 0.00004
Si3 -0.00019 -0.00024 -0.00260
Si4 0.00018 -0.08616 0.00209
Si5 -0.00024 -0.03084 -0.02361
Si6 0.00026 0.00070 0.00529
Si7 0.00015 -0.00312 0.00083
Si8 -0.00015 0.00332 -0.00025
Si9 0.00031 -0.00098 -0.00256
Si10 -0.00031 -0.00022 0.00201
Si11 0.00026 0.00046 0.00070
Si12 -0.00027 -0.00011 0.00075
Ni1 0.00064 0.17367 -0.02629
Ni2 -0.00062 0.00038 0.00593
Ni3 0.00018 -0.00728 -0.01549
Ni4 0.00064 -0.00493 0.02751
Ni5 0.00012 0.00137 0.00599
Ni6 -0.00013 -0.04322 0.01415
Ni7 0.00146 0.00002 -0.00516
Ni8 -0.00149 0.00138 0.00566
Ni9 -0.00017 0.00056 0.00164
Ni10 -0.00065 -0.00088 -0.00061
Ni11 -0.00011 0.00019 0.00226
Ni12 0.00013 -0.00007 -0.00345
In1 -0.00046 0.00826 -0.00375
In2 0.00046 -0.00799 0.00396
In3 0.00011 -0.00026 0.00241
In4 -0.00012 -0.00188 0.00672
In5 0.00000 0.00177 -0.01005
In6 0.00000 -0.00148 0.00987
In7 -0.00026 0.00314 0.00062
In8 0.00026 -0.00330 -0.00056

Ni1 moved by 0.00101 0.00120 0.01492
Si1 0.00267 -0.00417 0.02418
Si2 -0.00005 0.00207 -0.00078
Si3 -0.00020 -0.00005 -0.00221
Si4 -0.00024 0.00673 0.00837
Si5 0.00545 0.02644 0.01618
Si6 0.00027 0.00127 0.00586
Si7 0.00017 -0.00299 0.00094
Si8 -0.00009 0.00412 0.00161
Si9 0.00045 0.00062 0.00004
Si10 -0.00031 -0.00024 0.00219
Si11 0.00028 0.00043 0.00070
Si12 -0.00029 -0.00074 0.00082
Ni1 -0.00935 0.00523 -0.15172
Ni2 -0.00064 0.00000 0.00501
Ni3 -0.00051 0.00848 0.01972
Ni4 -0.00025 -0.02075 0.04737
Ni5 0.00016 0.00150 0.00415
Ni6 0.00367 -0.01996 -0.00936
Ni7 0.00147 -0.00032 -0.00540
Ni8 -0.00149 -0.00051 -0.00456
Ni9 -0.00019 0.00081 0.00196
Ni10 -0.00067 -0.00088 -0.00065
Ni11 -0.00008 0.00017 0.00437
Ni12 0.00011 -0.00017 -0.00364
In1 -0.00044 0.01004 -0.00617
In2 0.00046 -0.00790 0.00730
In3 -0.00026 -0.00538 0.02782
In4 -0.00011 -0.00377 0.00508
In5 0.00001 0.00146 -0.00958
In6 0.00001 -0.00193 0.01003
In7 -0.00027 0.00331 0.00061
In8 0.00026 -0.00293 -0.00025

Ni1 moved by -0.00101 -0.00120 -0.01492
Si1 -0.00291 -0.00118 -0.02525
Si2 -0.00009 0.00306 0.00079
Si3 -0.00019 -0.00052 -0.00232
Si4 0.00062 -0.00635 -0.00363
Si5 -0.00552 -0.02747 -0.02635
Si6 0.00026 0.00046 0.00465
Si7 0.00014 -0.00354 0.00054
Si8 -0.00023 0.00234 -0.00331
Si9 0.00017 -0.00023 -0.00428
Si10 -0.00031 -0.00013 0.00191
Si11 0.00026 0.00038 0.00075
Si12 -0.00025 -0.00006 -0.00223
Ni1 0.01028 -0.00634 0.14270
Ni2 -0.00061 0.00076 0.00615
Ni3 0.00090 -0.01081 -0.02468
Ni4 0.00162 0.02404 -0.04887
Ni5 0.00009 0.00090 0.00624
Ni6 -0.00376 0.01771 -0.00130
Ni7 0.00147 0.00053 -0.00499
Ni8 -0.00146 0.00036 0.01518
Ni9 -0.00015 0.00039 0.00139
Ni10 -0.00065 -0.00101 -0.00028
Ni11 -0.00016 0.00000 0.00242
Ni12 0.00013 0.00008 -0.00311
In1 -0.00049 0.00752 -0.00115
In2 0.00048 -0.00967 0.00016
In3 0.00047 0.00870 -0.03700
In4 -0.00013 0.00000 0.00673
In5 -0.00001 0.00173 -0.01026
In6 0.00000 -0.00124 0.00980
In7 -0.00026 0.00299 0.00050
In8 0.00028 -0.00340 -0.00089

Ni3 moved by 0.01500 0.00000 0.00000
Si1 0.08266 -0.00061 0.00113
Si2 -0.00001 0.00255 -0.00001
Si3 -0.00020 -0.00028 -0.00225
Si4 0.00180 0.00035 0.00202
Si5 -0.00268 -0.00088 -0.00518
Si6 0.00039 0.00087 0.00522
Si7 0.00019 -0.00325 0.00075
Si8 0.08088 0.00133 -0.00184
Si9 0.00211 0.00014 -0.00181
Si10 -0.00037 -0.00019 0.00206
Si11 0.00033 0.00041 0.00073
Si12 -0.00226 -0.00039 -0.00075
Ni1 -0.00973 -0.00041 -0.00568
Ni2 -0.00065 0.00039 0.00554
Ni3 -0.11595 -0.00064 -0.00168
Ni4 -0.03130 0.00096 0.00042
Ni5 0.00009 0.00120 0.00519
Ni6 0.00229 -0.00121 -0.00521
Ni7 0.00147 0.00010 -0.00520
Ni8 -0.01164 -0.00009 0.00533
Ni9 -0.00021 0.00059 0.00166
Ni10 -0.00064 -0.00095 -0.00043
Ni11 0.00265 0.00008 0.00339
Ni12 0.00015 -0.00004 -0.00338
In1 -0.00044 0.00879 -0.00361
In2 0.00064 -0.00878 0.00361
In3 0.00037 0.00186 -0.00588
In4 -0.00021 -0.00188 0.00587
In5 -0.00006 0.00159 -0.00992
In6 0.00009 -0.00160 0.00992
In7 -0.00028 0.00316 0.00056
In8 0.00053 -0.00315 -0.00057

Ni3 moved by -0.01500 0.00000 0.00000
Si1 -0.08251 -0.00070 0.00105
Si2 -0.00013 0.00255 0.00000
Si3 -0.00019 -0.00027 -0.00225
Si4 -0.00141 0.00033 0.00203
Si5 0.00215 -0.00088 -0.00514
Si6 0.00014 0.00085 0.00518
Si7 0.00012 -0.00325 0.00076
Si8 -0.08119 0.00142 -0.00186
Si9 -0.00149 0.00014 -0.00185
Si10 -0.00025 -0.00018 0.00205
Si11 0.00021 0.00041 0.00071
Si12 0.00171 -0.00038 -0.00075
Ni1 0.01099 -0.00039 -0.00569
Ni2 -0.00060 0.00039 0.00557
Ni3 0.11628 -0.00062 -0.00160
Ni4 0.03262 0.00094 0.00045
Ni5 0.00016 0.00120 0.00519
Ni6 -0.00254 -0.00123 -0.00522
Ni7 0.00147 0.00011 -0.00520
Ni8 0.00869 -0.00009 0.00535
Ni9 -0.00013 0.00058 0.00165
Ni10 -0.00068 -0.00094 -0.00044
Ni11 -0.00289 0.00006 0.00337
Ni12 0.00009 -0.00005 -0.00337
In1 -0.00049 0.00880 -0.00358
In2 0.00030 -0.00880 0.00359
In3 -0.00013 0.00188 -0.00588
In4 -0.00003 -0.00187 0.00589
In5 0.00005 0.00158 -0.00994
In6 -0.00008 -0.00159 0.00993
In7 -0.00025 0.00315 0.00055
In8 0.00001 -0.00315 -0.00054

Ni3 moved by 0.00000 0.01500 -0.00007
Si1 0.00014 0.02733 0.01501
Si2 -0.00008 0.00252 0.00015
Si3 -0.00019 -0.00024 -0.00212
Si4 0.00019 0.01355 -0.01799
Si5 -0.00028 0.00140 -0.00388
Si6 0.00026 0.00085 0.00444
Si7 0.00014 -0.00318 0.00086
Si8 -0.00016 0.03229 0.01318
Si9 0.00030 0.01156 -0.02038
Si10 -0.00031 -0.00027 0.00198
Si11 0.00026 0.00049 0.00086
Si12 -0.00027 0.00191 0.00063
Ni1 0.00060 0.00631 0.00378
Ni2 -0.00062 0.00042 0.00576
Ni3 0.00012 -0.30262 -0.01453
Ni4 0.00067 0.20143 0.00677
Ni5 0.00012 0.00145 0.00570
Ni6 -0.00012 -0.00172 -0.00787
Ni7 0.00147 0.00018 -0.00510
Ni8 -0.00149 0.00723 0.01449
Ni9 -0.00016 0.00022 0.00138
Ni10 -0.00065 -0.00077 -0.00039
Ni11 -0.00012 -0.00083 0.00089
Ni12 0.00012 0.00004 -0.00338
In1 -0.00045 0.00899 -0.00315
In2 0.00046 -0.00893 0.00262
In3 0.00013 0.00166 -0.00550
In4 -0.00012 -0.00168 0.00599
In5 -0.00001 0.00177 -0.01063
In6 0.00002 -0.00168 0.01002
In7 -0.00027 0.00325 0.00048
In8 0.00028 -0.00295 -0.00008

Ni3 moved by 0.00000 -0.01500 0.00007
Si1 0.00000 -0.03194 -0.01405
Si2 -0.00006 0.00258 -0.00014
Si3 -0.00020 -0.00031 -0.00238
Si4 0.00019 -0.01299 0.02346
Si5 -0.00025 -0.00311 -0.00642
Si6 0.00026 0.00087 0.00596
Si7 0.00017 -0.00332 0.00065
Si8 -0.00014 -0.02628 -0.01560
Si9 0.00032 -0.01121 0.01544
Si10 -0.00031 -0.00011 0.00212
Si11 0.00028 0.00032 0.00058
Si12 -0.00027 -0.00272 -0.00220
Ni1 0.00065 -0.00682 -0.01432
Ni2 -0.00063 0.00036 0.00534
Ni3 0.00021 0.30146 0.01114
Ni4 0.00064 -0.19953 -0.00593
Ni5 0.00013 0.00094 0.00469
Ni6 -0.00014 -0.00065 -0.00264
Ni7 0.00147 0.00003 -0.00529
Ni8 -0.00146 -0.00774 -0.00467
Ni9 -0.00018 0.00095 0.00192
Ni10 -0.00067 -0.00112 -0.00048
Ni11 -0.00012 0.00090 0.00596
Ni12 0.00012 -0.00013 -0.00337
In1 -0.00048 0.00861 -0.00405
In2 0.00047 -0.00866 0.00456
In3 0.00011 0.00209 -0.00630
In4 -0.00011 -0.00208 0.00576
In5 0.00001 0.00139 -0.00921
In6 -0.00001 -0.00151 0.00983
In7 -0.00026 0.00306 0.00063
In8 0.00025 -0.00334 -0.00099

Ni3 moved by 0.00101 0.00120 0.01492
Si1 0.00593 0.01778 0.01424
Si2 -0.00008 0.00257 -0.00013
Si3 -0.00018 -0.00015 -0.00198
Si4 0.00025 -0.02285 0.04870
Si5 -0.00043 0.00099 -0.00710
Si6 0.00026 0.00053 0.00432
Si7 0.00014 -0.00319 0.00073
Si8 0.00513 0.02309 0.01403
Si9 0.00044 -0.01840 0.03871
Si10 -0.00032 -0.00025 0.00210
Si11 0.00028 0.00034 0.00080
Si12 -0.00040 0.00114 -0.00321
Ni1 -0.00012 0.01437 0.01705
Ni2 -0.00062 0.00040 0.00586
Ni3 -0.00768 -0.03812 -0.14293
Ni4 -0.00149 0.00980 -0.03098
Ni5 0.00012 0.00166 0.00542
Ni6 0.00005 -0.00091 0.00245
Ni7 0.00148 0.00003 -0.00454
Ni8 -0.00213 0.01361 0.02626
Ni9 -0.00017 0.00029 0.00163
Ni10 -0.00065 -0.00072 -0.00038
Ni11 0.00003 -0.00043 0.01181
Ni12 0.00012 0.00003 -0.00375
In1 -0.00045 0.00916 -0.00274
In2 0.00046 -0.00877 0.00306
In3 0.00015 0.00064 -0.00590
In4 -0.00013 -0.00195 0.00625
In5 0.00000 0.00121 -0.00946
In6 0.00001 -0.00174 0.00976
In7 -0.00027 0.00312 0.00058
In8 0.00029 -0.00327 -0.00062

Ni3 moved by -0.00101 -0.00120 -0.01492
Si1 -0.00540 -0.02244 -0.01433
Si2 -0.00006 0.00254 0.00013
Si3 -0.00021 -0.00040 -0.00253
Si4 0.00011 0.02152 -0.04134
Si5 -0.00009 -0.00268 -0.00310
Si6 0.00027 0.00120 0.00608
Si7 0.00016 -0.00331 0.00077
Si8 -0.00582 -0.01710 -0.01545
Si9 0.00021 0.02055 -0.04545
Si10 -0.00031 -0.00012 0.00202
Si11 0.00027 0.00046 0.00065
Si12 -0.00014 -0.00199 0.00160
Ni1 0.00133 -0.01388 -0.02664
Ni2 -0.00063 0.00037 0.00527
Ni3 0.00802 0.03718 0.13954
Ni4 0.00280 -0.00791 0.03182
Ni5 0.00013 0.00074 0.00496
Ni6 -0.00029 -0.00145 -0.01297
Ni7 0.00146 0.00019 -0.00587
Ni8 -0.00078 -0.01514 -0.01742
Ni9 -0.00017 0.00088 0.00168
Ni10 -0.00066 -0.00116 -0.00050
Ni11 -0.00028 0.00048 -0.00501
Ni12 0.00012 -0.00012 -0.00302
In1 -0.00048 0.00846 -0.00444
In2 0.00047 -0.00883 0.00413
In3 0.00009 0.00312 -0.00589
In4 -0.00011 -0.00181 0.00550
In5 0.00000 0.00195 -0.01037
In6 0.00000 -0.00145 0.01009
In7 -0.00026 0.00319 0.00054
In8 0.00025 -0.00304 -0.00047

Ni4 moved by 0.01500 0.00000 0.00000
Si1 0.05707 -0.00392 0.00081
Si2 -0.00007 0.00255 0.00000
Si3 -0.00024 -0.00028 -0.00227
Si4 0.00696 0.00029 0.00212
Si5 0.00131 -0.00089 -0.00531
Si6 0.00033 0.00085 0.00523
Si7 0.00017 -0.00325 0.00075
Si8 0.05383 0.00455 -0.00147
Si9 0.00685 0.00018 -0.00191
Si10 -0.00029 -0.00019 0.00205
Si11 0.00023 0.00041 0.00071
Si12 0.00185 -0.00040 -0.00066
Ni1 -0.01309 -0.00035 -0.00575
Ni2 -0.00062 0.00038 0.00553
Ni3 -0.03179 -0.00058 -0.00165
Ni4 -0.06835 0.00103 0.00040
Ni5 0.00006 0.00119 0.00520
Ni6 -0.00036 -0.00114 -0.00517
Ni7 0.00155 0.00011 -0.00520
Ni8 -0.01478 -0.00014 0.00540
Ni9 -0.00015 0.00059 0.00166
Ni10 -0.00067 -0.00095 -0.00044
Ni11 -0.00004 0.00000 0.00334
Ni12 0.00010 -0.00005 -0.00338
In1 -0.00041 0.00877 -0.00361
In2 0.00088 -0.00876 0.00362
In3 -0.00038 0.00185 -0.00586
In4 -0.00003 -0.00186 0.00587
In5 0.00057 0.00158 -0.00992
In6 -0.00004 -0.00157 0.00991
In7 -0.00019 0.00314 0.00056
In8 -0.00028 -0.00314 -0.00058

Ni4 moved by -0.01500 0.00000 0.00000
Si1 -0.05693 -0.00401 0.00081
Si2 -0.00008 0.00256 0.00000
Si3 -0.00015 -0.00027 -0.00224
Si4 -0.00657 0.00026 0.00207
Si5 -0.00184 -0.00088 -0.00525
Si6 0.00020 0.00087 0.00518
Si7 0.00014 -0.00325 0.00075
Si8 -0.05413 0.00466 -0.00153
Si9 -0.00623 0.00020 -0.00190
Si10 -0.00034 -0.00019 0.00205
Si11 0.00031 0.00042 0.00072
Si12 -0.00239 -0.00039 -0.00064
Ni1 0.01434 -0.00036 -0.00576
Ni2 -0.00063 0.00040 0.00555
Ni3 0.03213 -0.00057 -0.00166
Ni4 0.06967 0.00097 0.00044
Ni5 0.00019 0.00120 0.00520
Ni6 0.00011 -0.00113 -0.00514
Ni7 0.00140 0.00010 -0.00519
Ni8 0.01183 -0.00013 0.00540
Ni9 -0.00019 0.00058 0.00165
Ni10 -0.00064 -0.00095 -0.00043
Ni11 -0.00019 -0.00001 0.00333
Ni12 0.00013 -0.00004 -0.00337
In1 -0.00053 0.00881 -0.00360
In2 0.00005 -0.00880 0.00360
In3 0.00062 0.00186 -0.00588
In4 -0.00021 -0.00188 0.00588
In5 -0.00058 0.00159 -0.00996
In6 0.00005 -0.00161 0.00993
In7 -0.00034 0.00316 0.00055
In8 0.00082 -0.00314 -0.00057

Ni4 moved by 0.00000 0.01500 -0.00007
Si1 0.00009 0.02348 -0.00949
Si2 -0.00007 0.00249 0.00004
Si3 -0.00020 -0.00029 -0.00218
Si4 0.00020 0.01235 0.01332
Si5 -0.00026 0.00061 -0.00445
Si6 0.00027 0.00067 0.00555
Si7 0.00016 -0.00326 0.00070
Si8 -0.00023 0.02855 -0.01055
Si9 0.00032 0.01116 0.00561
Si10 -0.00031 -0.00022 0.00201
Si11 0.00027 0.00036 0.00102
Si12 -0.00026 0.00124 0.00022
Ni1 0.00066 0.00546 -0.02847
Ni2 -0.00062 0.00032 0.00561
Ni3 0.00020 0.19983 -0.00876
Ni4 0.00064 -0.29457 0.05095
Ni5 0.00013 0.00115 0.00458
Ni6 -0.00014 0.00155 -0.00385
Ni7 0.00148 -0.00008 -0.00544
Ni8 -0.00145 0.00670 -0.01918
Ni9 -0.00018 0.00077 0.00186
Ni10 -0.00066 -0.00082 -0.00087
Ni11 -0.00012 0.00265 0.00465
Ni12 0.00012 -0.00006 -0.00333
In1 -0.00048 0.00878 -0.00407
In2 0.00047 -0.00869 0.00379
In3 0.00011 0.00198 -0.00524
In4 -0.00012 -0.00201 0.00584
In5 0.00000 0.00170 -0.00999
In6 -0.00001 -0.00169 0.00982
In7 -0.00026 0.00310 0.00048
In8 0.00025 -0.00319 -0.00017

Ni4 moved by 0.00000 -0.01500 0.00007
Si1 0.00005 -0.02937 0.01041
Si2 -0.00007 0.00261 -0.00002
Si3 -0.00019 -0.00026 -0.00233
Si4 0.00019 -0.01151 -0.00797
Si5 -0.00027 -0.00231 -0.00606
Si6 0.00026 0.00105 0.00488
Si7 0.00015 -0.00324 0.00079
Si8 -0.00008 -0.02129 0.00814
Si9 0.00030 -0.01102 -0.01048
Si10 -0.00031 -0.00015 0.00209
Si11 0.00027 0.00047 0.00041
Si12 -0.00028 -0.00205 -0.00158
Ni1 0.00059 -0.00621 0.01797
Ni2 -0.00063 0.00046 0.00547
Ni3 0.00014 -0.20100 0.00544
Ni4 0.00067 0.29641 -0.05014
Ni5 0.00012 0.00124 0.00584
Ni6 -0.00011 -0.00393 -0.00649
Ni7 0.00147 0.00030 -0.00494
Ni8 -0.00150 -0.00692 0.02898
Ni9 -0.00016 0.00041 0.00144
Ni10 -0.00066 -0.00107 -0.00001
Ni11 -0.00011 -0.00259 0.00206
Ni12 0.00012 -0.00004 -0.00342
In1 -0.00045 0.00881 -0.00314
In2 0.00046 -0.00886 0.00343
In3 0.00013 0.00173 -0.00652
In4 -0.00012 -0.00173 0.00590
In5 -0.00001 0.00147 -0.00986
In6 0.00002 -0.00148 0.01002
In7 -0.00027 0.00320 0.00062
In8 0.00028 -0.00312 -0.00093

Ni4 moved by 0.00101 0.00120 0.01492
Si1 0.00404 -0.01116 0.01337
Si2 -0.00007 0.00271 -0.00042
Si3 -0.00020 -0.00027 -0.00237
Si4 0.00063 0.01365 0.02739
Si5 -0.00015 -0.00129 0.00144
Si6 0.00026 0.00133 0.00571
Si7 0.00016 -0.00318 0.00051
Si8 0.00344 -0.00480 0.01182
Si9 0.00076 0.00912 0.01627
Si10 -0.00031 -0.00001 0.00233
Si11 0.00028 0.00012 -0.00041
Si12 -0.00017 -0.00066 0.00564
Ni1 -0.00037 -0.02765 0.04412
Ni2 -0.00063 0.00056 0.00533
Ni3 -0.00200 0.02164 -0.03410
Ni4 -0.00398 0.02660 -0.15553
Ni5 0.00012 0.00097 0.00463
Ni6 -0.00012 -0.00249 -0.00119
Ni7 0.00148 0.00025 -0.00448
Ni8 -0.00240 -0.02617 0.05438
Ni9 -0.00017 0.00064 0.00172
Ni10 -0.00066 -0.00136 0.00060
Ni11 -0.00010 -0.00090 0.00728
Ni12 0.00013 -0.00011 -0.00370
In1 -0.00046 0.00904 -0.00338
In2 0.00049 -0.00983 0.00465
In3 0.00010 0.00392 -0.00711
In4 -0.00010 -0.00211 0.00552
In5 0.00004 0.00127 -0.00849
In6 -0.00001 -0.00078 0.00948
In7 -0.00026 0.00321 0.00092
In8 0.00023 -0.00226 -0.00193

Ni4 moved by -0.00101 -0.00120 -0.01492
Si1 -0.00368 0.00577 -0.01340
Si2 -0.00007 0.00239 0.00045
Si3 -0.00019 -0.00028 -0.00217
Si4 -0.00024 -0.01146 -0.02076
Si5 -0.00037 -0.00049 -0.01205
Si6 0.00027 0.00039 0.00474
Si7 0.00014 -0.00332 0.00100
Si8 -0.00396 0.01158 -0.01331
Si9 -0.00014 -0.01018 -0.02229
Si10 -0.00031 -0.00036 0.00175
Si11 0.00027 0.00070 0.00183
Si12 -0.00038 -0.00008 -0.00691
Ni1 0.00156 0.02516 -0.05278
Ni2 -0.00062 0.00023 0.00572
Ni3 0.00234 -0.02279 0.03086
Ni4 0.00529 -0.02504 0.15631
Ni5 0.00013 0.00143 0.00582
Ni6 -0.00012 0.00011 -0.00903
Ni7 0.00147 -0.00005 -0.00588
Ni8 -0.00050 0.02771 -0.04655
Ni9 -0.00017 0.00052 0.00157
Ni10 -0.00065 -0.00053 -0.00150
Ni11 -0.00015 0.00099 -0.00068
Ni12 0.00011 0.00002 -0.00304
In1 -0.00047 0.00852 -0.00383
In2 0.00044 -0.00768 0.00262
In3 0.00014 -0.00023 -0.00461
In4 -0.00013 -0.00163 0.00624
In5 -0.00005 0.00189 -0.01141
In6 0.00001 -0.00240 0.01034
In7 -0.00027 0.00310 0.00019
In8 0.00030 -0.00403 0.00076

Ni5 moved by 0.01500 0.00000 0.00000
Si1 0.00013 -0.00257 -0.00001
Si2 0.00155 0.00247 0.00003
Si3 0.07026 0.00114 -0.00081
Si4 0.00019 0.00028 0.00226
Si5 -0.00065 -0.00084 -0.00521
Si6 -0.00130 0.00070 0.00529
Si7 0.00101 -0.00324 0.00071
Si8 -0.00014 0.00326 -0.00074
Si9 0.00029 0.00018 -0.00206
Si10 -0.00038 -0.00018 0.00204
Si11 0.00067 0.00041 0.00071
Si12 -0.00032 -0.00040 -0.00070
Ni1 0.00091 -0.00039 -0.00554
Ni2 0.05431 -0.00095 0.00629
Ni3 0.00014 -0.00059 -0.00166
Ni4 0.00060 0.00095 0.00043
Ni5 -0.14750 0.00166 0.00350
Ni6 -0.00024 -0.00121 -0.00522
Ni7 0.00179 0.00008 -0.00519
Ni8 -0.00145 -0.00012 0.00518
Ni9 0.00224 0.00059 0.00163
Ni10 -0.00089 -0.00098 -0.00040
Ni11 -0.00012 0.00006 0.00338
Ni12 -0.00043 -0.00005 -0.00338
In1 -0.00177 0.00882 -0.00360
In2 -0.00066 -0.00879 0.00359
In3 0.00062 0.00186 -0.00590
In4 0.02106 -0.00215 0.00534
In5 -0.00004 0.00158 -0.00994
In6 0.00014 -0.00159 0.00994
In7 -0.00038 0.00315 0.00055
In8 0.00033 -0.00315 -0.00054

Ni5 moved by -0.01500 0.00000 0.00000
Si1 0.00001 -0.00254 0.00001
Si2 -0.00169 0.00245 0.00000
Si3 -0.07065 0.00119 -0.00080
Si4 0.00019 0.00027 0.00224
Si5 0.00012 -0.00085 -0.00519
Si6 0.00183 0.00069 0.00529
Si7 -0.00070 -0.00323 0.00077
Si8 -0.00017 0.00324 -0.00076
Si9 0.00033 0.00019 -0.00204
Si10 -0.00024 -0.00018 0.00206
Si11 -0.00013 0.00042 0.00071
Si12 -0.00023 -0.00042 -0.00073
Ni1 0.00034 -0.00040 -0.00556
Ni2 -0.05556 -0.00093 0.00629
Ni3 0.00020 -0.00058 -0.00165
Ni4 0.00072 0.00094 0.00044
Ni5 0.14775 0.00159 0.00358
Ni6 -0.00002 -0.00120 -0.00522
Ni7 0.00116 0.00010 -0.00521
Ni8 -0.00150 -0.00010 0.00520
Ni9 -0.00258 0.00057 0.00162
Ni10 -0.00042 -0.00095 -0.00043
Ni11 -0.00012 0.00003 0.00337
Ni12 0.00067 -0.00005 -0.00337
In1 0.00084 0.00881 -0.00359
In2 0.00159 -0.00880 0.00358
In3 -0.00039 0.00188 -0.00588
In4 -0.02130 -0.00215 0.00529
In5 0.00003 0.00159 -0.00992
In6 -0.00013 -0.00158 0.00991
In7 -0.00016 0.00314 0.00056
In8 0.00021 -0.00316 -0.00057

Ni5 moved by 0.00000 0.01500 -0.00007
Si1 0.00007 -0.00250 -0.00022
Si2 -0.00008 0.00007 -0.00057
Si3 -0.00021 0.02582 0.02005
Si4 0.00019 0.00017 0.00221
Si5 -0.00027 -0.00086 -0.00503
Si6 0.00028 0.09884 0.01018
Si7 0.00015 -0.00265 0.00029
Si8 -0.00015 0.00315 -0.00084
Si9 0.00031 0.00018 -0.00197
Si10 -0.00030 -0.00063 0.00206
Si11 0.00027 0.00055 0.00085
Si12 -0.00027 -0.00045 -0.00066
Ni1 0.00062 -0.00057 -0.00522
Ni2 -0.00063 0.04227 -0.01622
Ni3 0.00017 -0.00033 -0.00121
Ni4 0.00066 0.00090 0.00021
Ni5 0.00013 -0.16376 -0.00426
Ni6 -0.00013 -0.00135 -0.00587
Ni7 0.00148 -0.00015 -0.00482
Ni8 -0.00148 -0.00017 0.00511
Ni9 -0.00016 0.00007 0.00191
Ni10 -0.00067 0.00177 -0.00195
Ni11 -0.00011 0.00002 0.00311
Ni12 0.00012 0.00035 -0.00338
In1 -0.00046 0.01136 -0.00819
In2 0.00046 -0.00960 0.00306
In3 0.00012 0.00137 -0.00624
In4 -0.00012 -0.00388 0.01720
In5 -0.00001 0.00173 -0.00998
In6 0.00001 -0.00180 0.01024
In7 -0.00027 0.00331 0.00058
In8 0.00026 -0.00322 -0.00042

Ni5 moved by 0.00000 -0.01500 0.00007
Si1 0.00007 -0.00261 0.00022
Si2 -0.00006 0.00482 0.00088
Si3 -0.00018 -0.02599 -0.02366
Si4 0.00019 0.00038 0.00228
Si5 -0.00026 -0.00086 -0.00538
Si6 0.00025 -0.09437 -0.00018
Si7 0.00016 -0.00383 0.00117
Si8 -0.00015 0.00335 -0.00066
Si9 0.00031 0.00020 -0.00214
Si10 -0.00032 0.00026 0.00204
Si11 0.00027 0.00027 0.00058
Si12 -0.00028 -0.00037 -0.00077
Ni1 0.00063 -0.00022 -0.00587
Ni2 -0.00063 -0.04155 0.02838
Ni3 0.00017 -0.00084 -0.00209
Ni4 0.00066 0.00099 0.00066
Ni5 0.00012 0.16329 0.01310
Ni6 -0.00013 -0.00105 -0.00451
Ni7 0.00147 0.00035 -0.00556
Ni8 -0.00147 -0.00004 0.00527
Ni9 -0.00018 0.00111 0.00136
Ni10 -0.00065 -0.00368 0.00115
Ni11 -0.00013 0.00008 0.00365
Ni12 0.00012 -0.00044 -0.00336
In1 -0.00047 0.00624 0.00079
In2 0.00047 -0.00801 0.00412
In3 0.00012 0.00238 -0.00552
In4 -0.00012 0.00017 -0.00554
In5 0.00000 0.00145 -0.00987
In6 0.00000 -0.00138 0.00961
In7 -0.00026 0.00300 0.00053
In8 0.00027 -0.00309 -0.00069

Ni5 moved by 0.00101 0.00120 0.01492
Si1 0.00009 -0.00197 0.00078
Si2 0.00003 0.00562 0.00237
Si3 0.00481 0.02756 0.02541
Si4 0.00019 -0.00015 0.00189
Si5 -0.00029 0.00041 -0.00563
Si6 0.00016 0.00089 0.00487
Si7 0.00020 -0.00253 0.00103
Si8 -0.00015 0.00277 -0.00049
Si9 0.00032 0.00027 -0.00195
Si10 -0.00031 -0.00054 0.00103
Si11 0.00029 0.00007 -0.00045
Si12 -0.00028 -0.00025 -0.00062
Ni1 0.00063 -0.00121 -0.00648
Ni2 0.00318 -0.01491 0.00114
Ni3 0.00017 -0.00006 -0.00142
Ni4 0.00065 0.00032 -0.00014
Ni5 -0.01009 -0.02087 -0.05092
Ni6 -0.00014 -0.00190 -0.00696
Ni7 0.00150 0.00121 -0.00354
Ni8 -0.00149 0.00026 0.00442
Ni9 0.00000 -0.00204 0.00958
Ni10 -0.00068 0.00068 0.00330
Ni11 -0.00010 -0.00013 0.00348
Ni12 0.00007 0.00025 -0.00166
In1 -0.00055 0.00740 0.00499
In2 0.00039 -0.01126 -0.00197
In3 0.00016 0.00276 -0.00771
In4 0.00126 0.00716 0.02639
In5 0.00001 0.00191 -0.01001
In6 0.00001 -0.00181 0.00996
In7 -0.00027 0.00344 -0.00008
In8 0.00027 -0.00333 -0.00061

Ni5 moved by -0.00101 -0.00120 -0.01492
Si1 0.00005 -0.00314 -0.00077
Si2 -0.00018 -0.00121 -0.00134
Si3 -0.00473 -0.02704 -0.02963
Si4 0.00020 0.00068 0.00261
Si5 -0.00024 -0.00209 -0.00471
Si6 0.00037 0.00061 0.00590
Si7 0.00010 -0.00389 0.00053
Si8 -0.00015 0.00372 -0.00099
Si9 0.00030 0.00010 -0.00214
Si10 -0.00031 0.00019 0.00304
Si11 0.00025 0.00075 0.00185
Si12 -0.00026 -0.00057 -0.00080
Ni1 0.00062 0.00042 -0.00458
Ni2 -0.00427 0.01581 0.00976
Ni3 0.00017 -0.00110 -0.00187
Ni4 0.00066 0.00159 0.00098
Ni5 0.00991 0.02316 0.06115
Ni6 -0.00012 -0.00051 -0.00354
Ni7 0.00145 -0.00104 -0.00684
Ni8 -0.00146 -0.00048 0.00593
Ni9 -0.00034 0.00316 -0.00630
Ni10 -0.00063 -0.00242 -0.00409
Ni11 -0.00014 0.00022 0.00327
Ni12 0.00017 -0.00033 -0.00505
In1 -0.00038 0.01047 -0.01291
In2 0.00054 -0.00642 0.00921
In3 0.00008 0.00095 -0.00404
In4 -0.00166 -0.01138 -0.01535
In5 -0.00002 0.00126 -0.00984
In6 0.00000 -0.00136 0.00989
In7 -0.00026 0.00287 0.00118
In8 0.00026 -0.00296 -0.00049

Ni7 moved by 0.01500 0.00000 0.00000
Si1 0.00005 -0.00256 -0.00001
Si2 0.00112 0.00253 0.00006
Si3 0.00142 -0.00027 -0.00223
Si4 0.00019 0.00029 0.00225
Si5 -0.00034 -0.00086 -0.00520
Si6 0.00035 0.00085 0.00522
Si7 0.04558 -0.00341 -0.00076
Si8 -0.00015 0.00324 -0.00076
Si9 0.00037 0.00018 -0.00206
Si10 -0.00537 -0.00037 0.00206
Si11 0.07708 0.00192 0.00213
Si12 0.00003 -0.00040 -0.00071
Ni1 0.00058 -0.00038 -0.00555
Ni2 -0.00101 0.00042 0.00552
Ni3 0.00017 -0.00058 -0.00164
Ni4 0.00073 0.00095 0.00044
Ni5 0.00044 0.00120 0.00520
Ni6 -0.00010 -0.00120 -0.00522
Ni7 -0.14641 0.00026 -0.00625
Ni8 -0.00143 -0.00012 0.00519
Ni9 -0.01034 0.00062 0.00176
Ni10 -0.01396 -0.00104 -0.00026
Ni11 -0.00013 0.00005 0.00337
Ni12 0.05446 -0.00135 -0.00254
In1 -0.00042 0.00879 -0.00361
In2 0.00054 -0.00879 0.00360
In3 0.00013 0.00186 -0.00587
In4 -0.00020 -0.00187 0.00587
In5 0.00060 0.00159 -0.00992
In6 -0.00177 -0.00159 0.00991
In7 -0.00236 0.00318 0.00053
In8 0.00013 -0.00315 -0.00054

Ni7 moved by -0.01500 0.00000 0.00000
Si1 0.00009 -0.00255 0.00000
Si2 -0.00126 0.00257 0.00004
Si3 -0.00181 -0.00026 -0.00223
Si4 0.00020 0.00027 0.00225
Si5 -0.00019 -0.00086 -0.00519
Si6 0.00017 0.00085 0.00522
Si7 -0.04528 -0.00340 -0.00075
Si8 -0.00016 0.00325 -0.00075
Si9 0.00025 0.00019 -0.00204
Si10 0.00474 -0.00036 0.00205
Si11 -0.07654 0.00192 0.00212
Si12 -0.00057 -0.00042 -0.00072
Ni1 0.00067 -0.00040 -0.00555
Ni2 -0.00024 0.00038 0.00550
Ni3 0.00017 -0.00058 -0.00166
Ni4 0.00058 0.00094 0.00044
Ni5 -0.00019 0.00120 0.00519
Ni6 -0.00015 -0.00119 -0.00519
Ni7 0.14936 0.00025 -0.00615
Ni8 -0.00152 -0.00009 0.00520
Ni9 0.01000 0.00064 0.00172
Ni10 0.01264 -0.00107 -0.00018
Ni11 -0.00011 0.00004 0.00336
Ni12 -0.05423 -0.00133 -0.00261
In1 -0.00051 0.00879 -0.00358
In2 0.00040 -0.00880 0.00360
In3 0.00011 0.00188 -0.00587
In4 -0.00004 -0.00186 0.00588
In5 -0.00061 0.00159 -0.00993
In6 0.00178 -0.00158 0.00991
In7 0.00183 0.00316 0.00050
In8 0.00040 -0.00315 -0.00056

Ni7 moved by 0.00000 0.01500 -0.00007
Si1 0.00008 -0.00269 0.00016
Si2 -0.00008 0.00258 -0.00065
Si3 -0.00019 0.00089 -0.00207
Si4 0.00019 0.00033 0.00206
Si5 -0.00025 -0.00091 -0.00504
Si6 0.00027 0.00064 0.00356
Si7 0.00017 -0.00144 0.00690
Si8 -0.00016 0.00341 -0.00087
Si9 0.00032 0.00023 -0.00213
Si10 -0.00031 0.08895 0.00179
Si11 0.00027 0.02971 0.01810
Si12 -0.00029 -0.00019 -0.00110
Ni1 0.00064 -0.00031 -0.00599
Ni2 -0.00062 -0.00106 0.00529
Ni3 0.00016 -0.00051 -0.00173
Ni4 0.00066 0.00076 0.00060
Ni5 0.00011 0.00096 0.00634
Ni6 -0.00014 -0.00126 -0.00482
Ni7 0.00144 -0.17647 0.01168
Ni8 -0.00149 -0.00017 0.00549
Ni9 -0.00017 0.00798 0.01508
Ni10 -0.00066 0.00579 -0.02849
Ni11 -0.00010 0.00007 0.00332
Ni12 0.00014 0.04044 -0.02339
In1 -0.00046 0.00916 -0.00327
In2 0.00046 -0.00899 0.00357
In3 0.00012 0.00198 -0.00594
In4 -0.00012 -0.00205 0.00577
In5 0.00000 0.00273 -0.01011
In6 0.00000 -0.00316 0.00883
In7 -0.00026 0.00598 -0.00230
In8 0.00027 -0.00341 -0.00061

Ni7 moved by 0.00000 -0.01500 0.00007
Si1 0.00006 -0.00242 -0.00016
Si2 -0.00006 0.00252 0.00055
Si3 -0.00020 -0.00144 -0.00242
Si4 0.00020 0.00022 0.00244
Si5 -0.00028 -0.00081 -0.00535
Si6 0.00026 0.00106 0.00685
Si7 0.00014 -0.00505 -0.00520
Si8 -0.00014 0.00309 -0.00063
Si9 0.00030 0.00014 -0.00197
Si10 -0.00032 -0.08786 0.00174
Si11 0.00028 -0.02879 -0.01608
Si12 -0.00026 -0.00062 -0.00033
Ni1 0.00062 -0.00047 -0.00511
Ni2 -0.00063 0.00187 0.00582
Ni3 0.00018 -0.00066 -0.00156
Ni4 0.00065 0.00113 0.00027
Ni5 0.00014 0.00145 0.00405
Ni6 -0.00012 -0.00113 -0.00559
Ni7 0.00151 0.17556 -0.02231
Ni8 -0.00146 -0.00005 0.00491
Ni9 -0.00017 -0.00703 -0.01238
Ni10 -0.00066 -0.00780 0.02725
Ni11 -0.00014 0.00002 0.00343
Ni12 0.00010 -0.04071 0.01776
In1 -0.00047 0.00843 -0.00393
In2 0.00047 -0.00861 0.00363
In3 0.00012 0.00175 -0.00580
In4 -0.00012 -0.00168 0.00597
In5 0.00000 0.00045 -0.00971
In6 0.00001 -0.00007 0.01107
In7 -0.00027 0.00040 0.00330
In8 0.00026 -0.00290 -0.00049

Ni7 moved by 0.00101 0.00120 0.01492
Si1 0.00006 -0.00205 -0.00015
Si2 -0.00001 0.00374 0.00307
Si3 -0.00007 0.00012 -0.00078
Si4 0.00019 -0.00003 0.00246
Si5 -0.00029 -0.00107 -0.00490
Si6 0.00028 -0.00005 0.00692
Si7 0.00301 -0.00473 0.02812
Si8 -0.00013 0.00316 -0.00158
Si9 0.00030 0.00042 -0.00161
Si10 -0.00069 0.00659 0.00675
Si11 0.00570 0.02541 0.02319
Si12 -0.00023 -0.00107 -0.00117
Ni1 0.00062 -0.00042 -0.00577
Ni2 -0.00062 -0.00019 -0.00420
Ni3 0.00017 -0.00047 -0.00099
Ni4 0.00066 0.00069 0.00116
Ni5 0.00015 0.00159 0.00694
Ni6 -0.00013 -0.00129 -0.00594
Ni7 -0.00867 0.00185 -0.15263
Ni8 -0.00148 0.00017 0.00669
Ni9 -0.00085 0.01024 0.02300
Ni10 -0.00154 -0.02340 0.04843
Ni11 -0.00012 0.00023 0.00245
Ni12 0.00389 -0.01707 -0.00441
In1 -0.00046 0.00811 -0.00358
In2 0.00047 -0.00966 0.00375
In3 0.00012 0.00223 -0.00559
In4 -0.00013 -0.00101 0.00673
In5 0.00002 0.00414 -0.01081
In6 -0.00011 -0.00289 0.01521
In7 -0.00040 0.00061 0.01963
In8 0.00026 -0.00391 -0.00038

Ni7 moved by -0.00101 -0.00120 -0.01492
Si1 0.00008 -0.00308 0.00014
Si2 -0.00014 0.00133 -0.00324
Si3 -0.00032 -0.00066 -0.00383
Si4 0.00019 0.00059 0.00206
Si5 -0.00024 -0.00065 -0.00550
Si6 0.00025 0.00178 0.00352
Si7 -0.00312 -0.00209 -0.02778
Si8 -0.00018 0.00335 0.00008
Si9 0.00032 -0.00006 -0.00248
Si10 0.00006 -0.00709 -0.00254
Si11 -0.00471 -0.02376 -0.02145
Si12 -0.00032 0.00027 -0.00018
Ni1 0.00063 -0.00037 -0.00529
Ni2 -0.00063 0.00104 0.01551
Ni3 0.00017 -0.00068 -0.00229
Ni4 0.00066 0.00121 -0.00031
Ni5 0.00010 0.00088 0.00351
Ni6 -0.00012 -0.00111 -0.00451
Ni7 0.01135 -0.00227 0.14597
Ni8 -0.00147 -0.00041 0.00362
Ni9 0.00055 -0.01024 -0.02135
Ni10 0.00028 0.02294 -0.05188
Ni11 -0.00012 -0.00014 0.00430
Ni12 -0.00349 0.01710 -0.00272
In1 -0.00047 0.00948 -0.00361
In2 0.00046 -0.00791 0.00341
In3 0.00012 0.00148 -0.00615
In4 -0.00011 -0.00275 0.00498
In5 -0.00003 -0.00098 -0.00894
In6 0.00013 -0.00016 0.00471
In7 -0.00015 0.00537 -0.01699
In8 0.00027 -0.00242 -0.00076

Ni11 moved by 0.01500 0.00000 0.00000
Si1 0.00081 -0.00253 -0.00003
Si2 -0.00005 0.00256 0.00001
Si3 -0.00021 -0.00028 -0.00227
Si4 0.00012 0.00028 0.00224
Si5 0.00023 -0.00087 -0.00519
Si6 0.00033 0.00085 0.00521
Si7 0.00015 -0.00325 0.00075
Si8 0.00180 0.00316 -0.00069
Si9 0.07769 0.00176 -0.00050
Si10 -0.00030 -0.00018 0.00206
Si11 0.00027 0.00040 0.00070
Si12 -0.00020 -0.00060 -0.00064
Ni1 0.00112 -0.00041 -0.00554
Ni2 -0.00062 0.00038 0.00553
Ni3 0.00294 -0.00059 -0.00170
Ni4 0.00073 0.00093 0.00048
Ni5 0.00013 0.00121 0.00522
Ni6 -0.00067 -0.00120 -0.00522
Ni7 0.00147 0.00013 -0.00520
Ni8 0.05287 -0.00140 0.00592
Ni9 -0.00014 0.00058 0.00165
Ni10 -0.00067 -0.00095 -0.00043
Ni11 -0.14664 0.00020 0.00126
Ni12 0.00037 -0.00006 -0.00336
In1 -0.00046 0.00878 -0.00359
In2 0.00054 -0.00879 0.00360
In3 0.00001 0.00187 -0.00587
In4 -0.00011 -0.00185 0.00588
In5 -0.00069 0.00164 -0.00992
In6 0.00041 -0.00157 0.00992
In7 -0.00010 0.00315 0.00054
In8 0.00887 -0.00334 -0.00081

Ni11 moved by -0.01500 0.00000 0.00000
Si1 -0.00067 -0.00254 0.00001
Si2 -0.00009 0.00255 0.00001
Si3 -0.00018 -0.00027 -0.00224
Si4 0.00026 0.00028 0.00225
Si5 -0.00076 -0.00084 -0.00521
Si6 0.00020 0.00086 0.00518
Si7 0.00016 -0.00324 0.00076
Si8 -0.00211 0.00317 -0.00075
Si9 -0.07707 0.00172 -0.00056
Si10 -0.00033 -0.00019 0.00205
Si11 0.00028 0.00041 0.00072
Si12 -0.00035 -0.00058 -0.00063
Ni1 0.00013 -0.00040 -0.00554
Ni2 -0.00063 0.00041 0.00556
Ni3 -0.00260 -0.00059 -0.00164
Ni4 0.00058 0.00094 0.00043
Ni5 0.00012 0.00119 0.00519
Ni6 0.00042 -0.00120 -0.00519
Ni7 0.00148 0.00009 -0.00520
Ni8 -0.05582 -0.00142 0.00588
Ni9 -0.00020 0.00059 0.00165
Ni10 -0.00064 -0.00095 -0.00045
Ni11 0.14640 0.00017 0.00137
Ni12 -0.00013 -0.00003 -0.00338
In1 -0.00047 0.00881 -0.00360
In2 0.00039 -0.00879 0.00358
In3 0.00023 0.00185 -0.00588
In4 -0.00013 -0.00188 0.00587
In5 0.00069 0.00162 -0.00991
In6 -0.00040 -0.00159 0.00992
In7 -0.00043 0.00316 0.00057
In8 -0.00834 -0.00330 -0.00079

Ni11 moved by 0.00000 0.01500 -0.00007
Si1 0.00007 -0.00168 -0.00048
Si2 -0.00007 0.00255 0.00002
Si3 -0.00020 -0.00031 -0.00222
Si4 0.00020 0.00008 0.00243
Si5 -0.00026 -0.00091 -0.00551
Si6 0.00025 0.00088 0.00550
Si7 0.00016 -0.00332 0.00067
Si8 -0.00016 0.00107 -0.00205
Si9 0.00031 0.02783 0.02033
Si10 -0.00031 -0.00010 0.00206
Si11 0.00028 0.00030 0.00078
Si12 -0.00026 0.09717 0.00553
Ni1 0.00063 -0.00054 -0.00547
Ni2 -0.00064 0.00042 0.00542
Ni3 0.00018 -0.00144 -0.00210
Ni4 0.00066 0.00355 -0.00070
Ni5 0.00014 0.00117 0.00502
Ni6 -0.00013 -0.00080 -0.00494
Ni7 0.00148 0.00013 -0.00501
Ni8 -0.00147 0.04045 -0.01476
Ni9 -0.00017 0.00067 0.00172
Ni10 -0.00066 -0.00096 -0.00050
Ni11 -0.00014 -0.16848 -0.00318
Ni12 0.00010 -0.00003 -0.00330
In1 -0.00046 0.00871 -0.00377
In2 0.00046 -0.00872 0.00390
In3 0.00012 0.00192 -0.00576
In4 -0.00012 -0.00195 0.00589
In5 -0.00001 0.00308 -0.01578
In6 0.00000 -0.00163 0.01036
In7 -0.00026 0.00328 0.00035
In8 0.00026 -0.00239 0.00555

Ni11 moved by 0.00000 -0.01500 0.00007
Si1 0.00008 -0.00341 0.00045
Si2 -0.00007 0.00255 0.00000
Si3 -0.00019 -0.00023 -0.00229
Si4 0.00019 0.00047 0.00208
Si5 -0.00026 -0.00080 -0.00489
Si6 0.00028 0.00084 0.00491
Si7 0.00015 -0.00318 0.00083
Si8 -0.00015 0.00524 0.00085
Si9 0.00031 -0.02705 -0.02352
Si10 -0.00031 -0.00027 0.00204
Si11 0.00026 0.00053 0.00065
Si12 -0.00029 -0.09528 -0.00739
Ni1 0.00062 -0.00026 -0.00565
Ni2 -0.00062 0.00037 0.00567
Ni3 0.00016 0.00027 -0.00124
Ni4 0.00065 -0.00167 0.00167
Ni5 0.00011 0.00123 0.00538
Ni6 -0.00012 -0.00159 -0.00544
Ni7 0.00147 0.00008 -0.00538
Ni8 -0.00148 -0.04071 0.02615
Ni9 -0.00017 0.00050 0.00158
Ni10 -0.00065 -0.00094 -0.00037
Ni11 -0.00010 0.16564 0.00845
Ni12 0.00013 -0.00006 -0.00345
In1 -0.00047 0.00886 -0.00343
In2 0.00047 -0.00887 0.00329
In3 0.00012 0.00182 -0.00598
In4 -0.00012 -0.00178 0.00586
In5 0.00000 0.00009 -0.00430
In6 0.00000 -0.00155 0.00950
In7 -0.00027 0.00303 0.00075
In8 0.00027 -0.00388 -0.00677

Ni11 moved by 0.00101 0.00120 0.01492
Si1 0.00011 -0.00239 0.00065
Si2 -0.00007 0.00260 0.00025
Si3 -0.00020 -0.00030 -0.00236
Si4 0.00020 0.00013 0.00162
Si5 -0.00023 -0.00127 -0.00626
Si6 0.00027 0.00091 0.00542
Si7 0.00016 -0.00347 0.00142
Si8 -0.00004 0.00687 0.00294
Si9 0.00580 0.02919 0.02782
Si10 -0.00029 -0.00016 0.00187
Si11 0.00026 0.00064 0.00101
Si12 -0.00027 0.00228 0.00081
Ni1 0.00066 0.00069 -0.00464
Ni2 -0.00063 0.00047 0.00526
Ni3 0.00037 -0.00315 0.00692
Ni4 0.00067 0.00252 0.00429
Ni5 0.00013 0.00093 0.00532
Ni6 -0.00017 -0.00117 -0.00346
Ni7 0.00148 0.00005 -0.00609
Ni8 0.00231 -0.01731 0.00425
Ni9 -0.00018 0.00058 0.00130
Ni10 -0.00066 -0.00091 -0.00077
Ni11 -0.01034 -0.01966 -0.05955
Ni12 0.00014 0.00004 -0.00288
In1 -0.00047 0.00877 -0.00369
In2 0.00048 -0.00885 0.00376
In3 0.00011 0.00252 -0.00618
In4 -0.00011 -0.00185 0.00563
In5 -0.00003 -0.00479 -0.00018
In6 0.00001 -0.00029 0.00821
In7 -0.00025 0.00320 -0.00004
In8 0.00079 0.00318 0.00735

Ni11 moved by -0.00101 -0.00120 -0.01492
Si1 0.00003 -0.00262 -0.00061
Si2 -0.00008 0.00250 -0.00024
Si3 -0.00019 -0.00025 -0.00215
Si4 0.00019 0.00045 0.00285
Si5 -0.00030 -0.00045 -0.00419
Si6 0.00026 0.00082 0.00499
Si7 0.00015 -0.00302 0.00006
Si8 -0.00027 -0.00115 -0.00333
Si9 -0.00469 -0.02771 -0.03166
Si10 -0.00033 -0.00022 0.00222
Si11 0.00029 0.00017 0.00041
Si12 -0.00028 -0.00327 -0.00179
Ni1 0.00059 -0.00150 -0.00643
Ni2 -0.00062 0.00032 0.00583
Ni3 -0.00003 0.00194 -0.01023
Ni4 0.00065 -0.00050 -0.00327
Ni5 0.00012 0.00147 0.00509
Ni6 -0.00008 -0.00122 -0.00689
Ni7 0.00147 0.00017 -0.00428
Ni8 -0.00510 0.01711 0.00592
Ni9 -0.00016 0.00058 0.00201
Ni10 -0.00065 -0.00099 -0.00010
Ni11 0.00955 0.01929 0.06564
Ni12 0.00009 -0.00012 -0.00384
In1 -0.00046 0.00880 -0.00352
In2 0.00046 -0.00872 0.00344
In3 0.00013 0.00121 -0.00557
In4 -0.00013 -0.00188 0.00611
In5 0.00004 0.00845 -0.02054
In6 0.00000 -0.00292 0.01169
In7 -0.00028 0.00315 0.00113
In8 -0.00034 -0.00988 -0.00876

In1 moved by 0.01500 0.00000 0.00000
Si1 0.00045 -0.00254 -0.00001
Si2 0.00046 0.00254 0.00001
Si3 0.00023 -0.00028 -0.00224
Si4 -0.00027 0.00028 0.00226
Si5 0.00168 -0.00087 -0.00525
Si6 -0.00114 0.00083 0.00506
Si7 0.00024 -0.00324 0.00075
Si8 -0.00005 0.00324 -0.00075
Si9 0.00023 0.00018 -0.00206
Si10 -0.00046 -0.00019 0.00207
Si11 0.00031 0.00040 0.00071
Si12 -0.00025 -0.00039 -0.00070
Ni1 0.00092 -0.00040 -0.00554
Ni2 -0.00076 0.00041 0.00558
Ni3 0.00020 -0.00057 -0.00163
Ni4 0.00072 0.00093 0.00044
Ni5 -0.00118 0.00123 0.00520
Ni6 -0.00125 -0.00121 -0.00521
Ni7 0.00152 0.00011 -0.00519
Ni8 -0.00140 -0.00011 0.00519
Ni9 0.00000 0.00058 0.00163
Ni10 -0.00024 -0.00094 -0.00044
Ni11 -0.00012 0.00005 0.00337
Ni12 0.00019 -0.00005 -0.00337
In1 -0.03319 0.00903 -0.00358
In2 0.01202 -0.00860 0.00325
In3 -0.00425 0.00190 -0.00577
In4 0.02540 -0.00230 0.00623
In5 -0.00005 0.00158 -0.00992
In6 0.00000 -0.00159 0.00992
In7 -0.00027 0.00316 0.00055
In8 0.00032 -0.00316 -0.00056

In1 moved by -0.01500 0.00000 0.00000
Si1 -0.00031 -0.00256 0.00000
Si2 -0.00060 0.00257 -0.00002
Si3 -0.00062 -0.00028 -0.00224
Si4 0.00065 0.00027 0.00225
Si5 -0.00221 -0.00085 -0.00520
Si6 0.00167 0.00081 0.00504
Si7 0.00007 -0.00326 0.00075
Si8 -0.00025 0.00325 -0.00075
Si9 0.00039 0.00020 -0.00205
Si10 -0.00017 -0.00019 0.00203
Si11 0.00023 0.00042 0.00072
Si12 -0.00029 -0.00043 -0.00073
Ni1 0.00033 -0.00040 -0.00555
Ni2 -0.00049 0.00040 0.00558
Ni3 0.00014 -0.00060 -0.00166
Ni4 0.00060 0.00096 0.00043
Ni5 0.00143 0.00121 0.00519
Ni6 0.00100 -0.00120 -0.00520
Ni7 0.00143 0.00010 -0.00519
Ni8 -0.00154 -0.00010 0.00519
Ni9 -0.00034 0.00058 0.00167
Ni10 -0.00107 -0.00095 -0.00042
Ni11 -0.00012 0.00004 0.00338
Ni12 0.00004 -0.00004 -0.00338
In1 0.03225 0.00910 -0.00359
In2 -0.01108 -0.00867 0.00334
In3 0.00449 0.00189 -0.00580
In4 -0.02564 -0.00228 0.00620
In5 0.00004 0.00160 -0.00994
In6 0.00000 -0.00159 0.00994
In7 -0.00026 0.00315 0.00055
In8 0.00021 -0.00315 -0.00055

In1 moved by 0.00000 0.01500 -0.00007
Si1 0.00008 -0.00262 -0.00091
Si2 -0.00008 0.00379 0.00055
Si3 -0.00019 -0.00059 -0.00279
Si4 0.00019 0.00015 0.00236
Si5 -0.00027 -0.00001 -0.00529
Si6 0.00026 0.00672 0.02378
Si7 0.00014 -0.00378 0.00124
Si8 -0.00014 0.00326 -0.00066
Si9 0.00029 0.00026 -0.00160
Si10 -0.00031 -0.00024 0.00213
Si11 0.00027 0.00059 0.00133
Si12 -0.00026 -0.00038 -0.00070
Ni1 0.00061 0.00013 -0.00431
Ni2 -0.00063 -0.00044 0.00650
Ni3 0.00016 -0.00039 -0.00132
Ni4 0.00063 0.00093 0.00070
Ni5 0.00013 0.00379 0.00346
Ni6 -0.00012 -0.00201 -0.00755
Ni7 0.00147 0.00046 -0.00592
Ni8 -0.00147 -0.00030 0.00432
Ni9 -0.00016 0.00045 0.00169
Ni10 -0.00063 -0.00086 -0.00154
Ni11 -0.00013 -0.00003 0.00336
Ni12 0.00012 0.00003 -0.00346
In1 -0.00051 -0.06331 -0.00794
In2 0.00051 0.00260 -0.00976
In3 0.00013 0.00101 0.00525
In4 -0.00012 0.05078 -0.00267
In5 0.00001 0.00158 -0.01014
In6 -0.00001 -0.00166 0.00987
In7 -0.00026 0.00320 0.00048
In8 0.00026 -0.00315 -0.00047

In1 moved by 0.00000 -0.01500 0.00007
Si1 0.00006 -0.00249 0.00089
Si2 -0.00007 0.00133 -0.00055
Si3 -0.00020 0.00003 -0.00169
Si4 0.00020 0.00040 0.00216
Si5 -0.00026 -0.00172 -0.00516
Si6 0.00027 -0.00520 -0.01297
Si7 0.00016 -0.00275 0.00028
Si8 -0.00017 0.00324 -0.00084
Si9 0.00033 0.00011 -0.00250
Si10 -0.00031 -0.00013 0.00199
Si11 0.00027 0.00023 0.00013
Si12 -0.00028 -0.00044 -0.00073
Ni1 0.00064 -0.00093 -0.00678
Ni2 -0.00062 0.00121 0.00462
Ni3 0.00017 -0.00078 -0.00198
Ni4 0.00068 0.00096 0.00017
Ni5 0.00013 -0.00134 0.00704
Ni6 -0.00013 -0.00040 -0.00286
Ni7 0.00147 -0.00026 -0.00449
Ni8 -0.00148 0.00008 0.00606
Ni9 -0.00018 0.00072 0.00161
Ni10 -0.00068 -0.00102 0.00065
Ni11 -0.00011 0.00012 0.00339
Ni12 0.00012 -0.00011 -0.00331
In1 -0.00042 0.08163 -0.00031
In2 0.00042 -0.02025 0.01660
In3 0.00011 0.00286 -0.01716
In4 -0.00012 -0.05512 0.01546
In5 -0.00001 0.00160 -0.00972
In6 0.00002 -0.00152 0.00998
In7 -0.00027 0.00310 0.00064
In8 0.00027 -0.00315 -0.00064

In1 moved by 0.00101 0.00120 0.01492
Si1 0.00011 -0.00207 -0.00064
Si2 -0.00003 0.00287 0.00129
Si3 -0.00017 0.00054 0.00289
Si4 0.00016 0.00025 0.00356
Si5 -0.00013 -0.00115 -0.00319
Si6 0.00014 0.02229 0.04351
Si7 0.00015 -0.00320 0.00043
Si8 -0.00013 0.00288 -0.00114
Si9 0.00031 0.00019 -0.00185
Si10 -0.00031 -0.00024 0.00199
Si11 0.00025 0.00033 0.00106
Si12 -0.00027 -0.00050 -0.00103
Ni1 0.00064 -0.00020 -0.00796
Ni2 -0.00062 0.00004 0.00925
Ni3 0.00016 -0.00011 -0.00082
Ni4 0.00065 0.00048 0.00074
Ni5 0.00003 -0.00320 0.01470
Ni6 -0.00020 -0.00184 -0.01091
Ni7 0.00146 0.00046 -0.00526
Ni8 -0.00147 -0.00015 0.00529
Ni9 -0.00015 -0.00039 0.00120
Ni10 -0.00062 -0.00076 0.00049
Ni11 -0.00012 -0.00013 0.00331
Ni12 0.00013 0.00026 -0.00325
In1 -0.00264 -0.00168 -0.10073
In2 0.00117 -0.02073 0.01586
In3 -0.00014 0.01638 0.02743
In4 0.00164 -0.01078 0.00346
In5 -0.00001 0.00157 -0.00986
In6 0.00001 -0.00166 0.01018
In7 -0.00027 0.00329 0.00057
In8 0.00027 -0.00305 -0.00053

In1 moved by -0.00101 -0.00120 -0.01492
Si1 0.00003 -0.00304 0.00061
Si2 -0.00011 0.00220 -0.00126
Si3 -0.00022 -0.00109 -0.00731
Si4 0.00023 0.00031 0.00096
Si5 -0.00040 -0.00059 -0.00739
Si6 0.00036 -0.01932 -0.03074
Si7 0.00016 -0.00330 0.00106
Si8 -0.00017 0.00364 -0.00035
Si9 0.00031 0.00018 -0.00225
Si10 -0.00031 -0.00013 0.00213
Si11 0.00029 0.00049 0.00036
Si12 -0.00027 -0.00032 -0.00042
Ni1 0.00061 -0.00060 -0.00311
Ni2 -0.00062 0.00077 0.00191
Ni3 0.00018 -0.00106 -0.00249
Ni4 0.00066 0.00140 0.00017
Ni5 0.00022 0.00524 -0.00364
Ni6 -0.00006 -0.00060 0.00056
Ni7 0.00148 -0.00025 -0.00513
Ni8 -0.00148 -0.00006 0.00508
Ni9 -0.00019 0.00157 0.00211
Ni10 -0.00070 -0.00114 -0.00133
Ni11 -0.00012 0.00022 0.00346
Ni12 0.00011 -0.00035 -0.00351
In1 0.00172 0.01852 0.09277
In2 -0.00030 0.00354 -0.00889
In3 0.00041 -0.01333 -0.04097
In4 -0.00182 0.00726 0.00799
In5 0.00000 0.00160 -0.00999
In6 0.00000 -0.00151 0.00968
In7 -0.00027 0.00302 0.00054
In8 0.00026 -0.00326 -0.00058

In3 moved by 0.01500 0.00000 0.00000
Si1 0.00025 -0.00255 -0.00001
Si2 -0.00015 0.00255 -0.00001
Si3 -0.00027 -0.00027 -0.00226
Si4 0.00342 0.00024 0.00231
Si5 0.01451 -0.00062 -0.00554
Si6 0.00053 0.00086 0.00519
Si7 0.00015 -0.00325 0.00075
Si8 0.00010 0.00326 -0.00076
Si9 0.00030 0.00018 -0.00207
Si10 -0.00033 -0.00019 0.00205
Si11 0.00027 0.00042 0.00071
Si12 -0.00023 -0.00042 -0.00071
Ni1 -0.00435 -0.00042 -0.00552
Ni2 -0.00051 0.00039 0.00556
Ni3 0.00042 -0.00057 -0.00163
Ni4 0.00016 0.00094 0.00044
Ni5 0.00063 0.00120 0.00522
Ni6 0.02105 -0.00148 -0.00582
Ni7 0.00148 0.00011 -0.00519
Ni8 -0.00155 -0.00011 0.00520
Ni9 -0.00026 0.00058 0.00164
Ni10 -0.00056 -0.00095 -0.00042
Ni11 -0.00023 0.00004 0.00337
Ni12 0.00012 -0.00004 -0.00336
In1 -0.00484 0.00878 -0.00366
In2 0.02598 -0.00922 0.00389
In3 -0.05730 0.00239 -0.00527
In4 0.00114 -0.00187 0.00589
In5 0.00002 0.00160 -0.00992
In6 0.00003 -0.00158 0.00993
In7 -0.00027 0.00315 0.00055
In8 0.00029 -0.00316 -0.00055

In3 moved by -0.01500 0.00000 0.00000
Si1 -0.00010 -0.00253 0.00000
Si2 0.00001 0.00255 0.00001
Si3 -0.00012 -0.00027 -0.00226
Si4 -0.00303 0.00025 0.00233
Si5 -0.01504 -0.00060 -0.00561
Si6 0.00000 0.00085 0.00520
Si7 0.00015 -0.00324 0.00075
Si8 -0.00040 0.00323 -0.00075
Si9 0.00032 0.00019 -0.00204
Si10 -0.00029 -0.00019 0.00206
Si11 0.00027 0.00040 0.00072
Si12 -0.00031 -0.00040 -0.00073
Ni1 0.00560 -0.00043 -0.00547
Ni2 -0.00074 0.00040 0.00556
Ni3 -0.00008 -0.00059 -0.00166
Ni4 0.00115 0.00095 0.00042
Ni5 -0.00038 0.00120 0.00521
Ni6 -0.02130 -0.00148 -0.00587
Ni7 0.00147 0.00010 -0.00520
Ni8 -0.00139 -0.00010 0.00520
Ni9 -0.00008 0.00059 0.00166
Ni10 -0.00075 -0.00094 -0.00044
Ni11 -0.00001 0.00004 0.00337
Ni12 0.00011 -0.00005 -0.00338
In1 0.00391 0.00876 -0.00372
In2 -0.02505 -0.00921 0.00389
In3 0.05753 0.00239 -0.00516
In4 -0.00138 -0.00187 0.00591
In5 -0.00002 0.00158 -0.00993
In6 -0.00002 -0.00159 0.00993
In7 -0.00026 0.00315 0.00056
In8 0.00024 -0.00315 -0.00055

In3 moved by 0.00000 0.01500 -0.00007
Si1 0.00007 -0.00393 0.00033
Si2 -0.00007 0.00261 0.00067
Si3 -0.00019 -0.00037 -0.00240
Si4 0.00019 0.00676 0.00333
Si5 -0.00026 0.01215 -0.01925
Si6 0.00026 0.00101 0.00560
Si7 0.00015 -0.00332 0.00064
Si8 -0.00015 0.00379 -0.00075
Si9 0.00031 0.00021 -0.00258
Si10 -0.00030 -0.00023 0.00194
Si11 0.00026 0.00041 0.00057
Si12 -0.00028 -0.00063 -0.00136
Ni1 0.00064 0.00175 -0.01293
Ni2 -0.00062 0.00041 0.00366
Ni3 0.00016 -0.00082 -0.00287
Ni4 0.00065 0.00109 0.00253
Ni5 0.00012 0.00071 0.00619
Ni6 -0.00013 -0.00313 0.00412
Ni7 0.00146 0.00022 -0.00483
Ni8 -0.00148 -0.00029 0.00608
Ni9 -0.00017 0.00078 0.00156
Ni10 -0.00065 -0.00109 -0.00066
Ni11 -0.00011 0.00010 0.00403
Ni12 0.00013 -0.00013 -0.00336
In1 -0.00047 0.00780 0.01134
In2 0.00047 0.04387 -0.00932
In3 0.00011 -0.06861 0.00356
In4 -0.00012 -0.00121 0.00403
In5 0.00000 0.00159 -0.00966
In6 0.00000 -0.00155 0.00994
In7 -0.00026 0.00314 0.00051
In8 0.00027 -0.00311 -0.00065

In3 moved by 0.00000 -0.01500 0.00007
Si1 0.00007 -0.00120 -0.00036
Si2 -0.00008 0.00249 -0.00066
Si3 -0.00020 -0.00017 -0.00211
Si4 0.00019 -0.00618 0.00110
Si5 -0.00027 -0.01377 0.00850
Si6 0.00027 0.00072 0.00476
Si7 0.00015 -0.00318 0.00086
Si8 -0.00016 0.00273 -0.00075
Si9 0.00031 0.00016 -0.00154
Si10 -0.00032 -0.00015 0.00217
Si11 0.00028 0.00041 0.00087
Si12 -0.00027 -0.00018 -0.00009
Ni1 0.00061 -0.00267 0.00189
Ni2 -0.00063 0.00039 0.00745
Ni3 0.00018 -0.00037 -0.00041
Ni4 0.00066 0.00083 -0.00164
Ni5 0.00014 0.00170 0.00427
Ni6 -0.00013 0.00094 -0.01465
Ni7 0.00148 -0.00001 -0.00556
Ni8 -0.00147 0.00007 0.00431
Ni9 -0.00017 0.00039 0.00173
Ni10 -0.00067 -0.00080 -0.00021
Ni11 -0.00013 -0.00001 0.00273
Ni12 0.00010 0.00004 -0.00340
In1 -0.00047 0.00961 -0.01833
In2 0.00046 -0.06199 0.01733
In3 0.00013 0.07280 -0.01586
In4 -0.00012 -0.00252 0.00773
In5 -0.00001 0.00159 -0.01019
In6 0.00000 -0.00163 0.00991
In7 -0.00027 0.00316 0.00060
In8 0.00027 -0.00320 -0.00046

In3 moved by 0.00101 0.00120 0.01492
Si1 0.00008 -0.00300 0.00371
Si2 -0.00009 0.00296 0.00034
Si3 -0.00020 -0.00033 -0.00201
Si4 0.00040 0.00257 0.01182
Si5 0.00071 -0.01220 0.00447
Si6 0.00028 -0.00047 0.00523
Si7 0.00016 -0.00362 0.00042
Si8 -0.00015 0.00297 -0.00066
Si9 0.00032 0.00019 -0.00248
Si10 -0.00032 -0.00018 0.00199
Si11 0.00029 0.00042 0.00089
Si12 -0.00028 -0.00035 -0.00041
Ni1 0.00031 -0.00802 0.02563
Ni2 -0.00061 -0.00043 0.00466
Ni3 0.00019 -0.00021 -0.00180
Ni4 0.00063 0.00159 -0.00071
Ni5 0.00015 0.00080 0.00348
Ni6 0.00125 0.00979 0.01510
Ni7 0.00147 0.00005 -0.00488
Ni8 -0.00148 -0.00021 0.00617
Ni9 -0.00019 0.00071 0.00200
Ni10 -0.00065 -0.00099 -0.00080
Ni11 -0.00012 0.00015 0.00312
Ni12 0.00012 -0.00004 -0.00361
In1 -0.00077 0.02045 0.03179
In2 0.00224 -0.01354 0.00081
In3 -0.00370 0.00469 -0.11318
In4 -0.00005 -0.00367 0.00867
In5 0.00000 0.00153 -0.00980
In6 0.00001 -0.00152 0.00969
In7 -0.00027 0.00309 0.00063
In8 0.00027 -0.00318 -0.00030

In3 moved by -0.00101 -0.00120 -0.01492
Si1 0.00006 -0.00211 -0.00376
Si2 -0.00005 0.00215 -0.00032
Si3 -0.00019 -0.00020 -0.00248
Si4 -0.00002 -0.00210 -0.00751
Si5 -0.00132 0.01080 -0.01507
Si6 0.00025 0.00218 0.00511
Si7 0.00015 -0.00288 0.00107
Si8 -0.00016 0.00356 -0.00087
Si9 0.00030 0.00019 -0.00164
Si10 -0.00030 -0.00019 0.00212
Si11 0.00026 0.00040 0.00055
Si12 -0.00026 -0.00047 -0.00102
Ni1 0.00097 0.00787 -0.03933
Ni2 -0.00064 0.00124 0.00648
Ni3 0.00015 -0.00097 -0.00152
Ni4 0.00068 0.00031 0.00156
Ni5 0.00010 0.00161 0.00693
Ni6 -0.00167 -0.01272 -0.02631
Ni7 0.00148 0.00016 -0.00551
Ni8 -0.00147 0.00001 0.00426
Ni9 -0.00015 0.00046 0.00129
Ni10 -0.00066 -0.00091 -0.00005
Ni11 -0.00011 -0.00007 0.00364
Ni12 0.00012 -0.00005 -0.00314
In1 -0.00019 -0.00204 -0.03719
In2 -0.00124 -0.00398 0.00603
In3 0.00413 -0.00220 0.10367
In4 -0.00019 -0.00012 0.00322
In5 0.00000 0.00164 -0.01005
In6 0.00000 -0.00165 0.01016
In7 -0.00026 0.00321 0.00046
In8 0.00026 -0.00312 -0.00078

In5 moved by 0.01500 0.00000 0.00000
Si1 0.00013 -0.00255 0.00002
Si2 -0.00014 0.00255 -0.00001
Si3 -0.00017 -0.00027 -0.00226
Si4 0.00006 0.00027 0.00226
Si5 -0.00033 -0.00085 -0.00520
Si6 0.00027 0.00086 0.00520
Si7 0.00009 -0.00325 0.00078
Si8 0.00000 0.00324 -0.00079
Si9 0.00051 0.00018 -0.00203
Si10 -0.00025 -0.00019 0.00204
Si11 0.00039 0.00041 0.00073
Si12 -0.00122 -0.00040 -0.00081
Ni1 0.00069 -0.00040 -0.00554
Ni2 -0.00064 0.00040 0.00555
Ni3 0.00012 -0.00059 -0.00165
Ni4 0.00123 0.00095 0.00045
Ni5 0.00009 0.00119 0.00522
Ni6 0.00001 -0.00120 -0.00521
Ni7 0.00208 0.00011 -0.00521
Ni8 -0.00325 -0.00010 0.00524
Ni9 -0.00008 0.00060 0.00165
Ni10 -0.00070 -0.00096 -0.00044
Ni11 -0.00081 0.00005 0.00332
Ni12 0.00052 -0.00005 -0.00339
In1 -0.00051 0.00880 -0.00360
In2 0.00047 -0.00880 0.00360
In3 0.00014 0.00187 -0.00588
In4 -0.00009 -0.00187 0.00588
In5 -0.01797 0.00197 -0.01023
In6 -0.00382 -0.00165 0.01007
In7 0.00130 0.00316 0.00056
In8 0.02188 -0.00348 -0.00032

In5 moved by -0.01500 0.00000 0.00000
Si1 0.00001 -0.00256 -0.00001
Si2 0.00000 0.00256 0.00003
Si3 -0.00022 -0.00028 -0.00224
Si4 0.00033 0.00028 0.00225
Si5 -0.00020 -0.00086 -0.00520
Si6 0.00026 0.00086 0.00521
Si7 0.00021 -0.00325 0.00071
Si8 -0.00031 0.00324 -0.00072
Si9 0.00011 0.00019 -0.00204
Si10 -0.00037 -0.00018 0.00205
Si11 0.00015 0.00042 0.00069
Si12 0.00067 -0.00043 -0.00076
Ni1 0.00056 -0.00040 -0.00555
Ni2 -0.00061 0.00039 0.00554
Ni3 0.00022 -0.00057 -0.00166
Ni4 0.00009 0.00094 0.00043
Ni5 0.00016 0.00120 0.00519
Ni6 -0.00026 -0.00120 -0.00520
Ni7 0.00087 0.00011 -0.00518
Ni8 0.00030 -0.00009 0.00523
Ni9 -0.00025 0.00056 0.00164
Ni10 -0.00061 -0.00093 -0.00043
Ni11 0.00057 0.00005 0.00329
Ni12 -0.00029 -0.00005 -0.00334
In1 -0.00042 0.00878 -0.00360
In2 0.00047 -0.00878 0.00359
In3 0.00010 0.00186 -0.00588
In4 -0.00014 -0.00186 0.00588
In5 0.01797 0.00192 -0.01028
In6 0.00382 -0.00162 0.01013
In7 -0.00183 0.00315 0.00050
In8 -0.02135 -0.00345 -0.00028

In5 moved by 0.00000 0.01500 -0.00007
Si1 0.00007 -0.00244 -0.00009
Si2 -0.00008 0.00292 0.00015
Si3 -0.00018 -0.00035 -0.00227
Si4 0.00019 0.00039 0.00220
Si5 -0.00026 -0.00078 -0.00504
Si6 0.00025 0.00080 0.00507
Si7 0.00015 -0.00364 0.00010
Si8 -0.00016 0.00329 -0.00015
Si9 0.00031 0.00092 -0.00164
Si10 -0.00032 0.00010 0.00152
Si11 0.00026 0.00128 0.00034
Si12 -0.00028 0.00580 0.02090
Ni1 0.00064 -0.00058 -0.00567
Ni2 -0.00062 0.00028 0.00521
Ni3 0.00017 -0.00039 -0.00203
Ni4 0.00066 0.00106 0.00011
Ni5 0.00012 0.00134 0.00552
Ni6 -0.00013 -0.00141 -0.00542
Ni7 0.00147 0.00127 -0.00268
Ni8 -0.00148 -0.00165 0.00386
Ni9 -0.00017 0.00049 0.00151
Ni10 -0.00064 -0.00104 0.00039
Ni11 -0.00011 0.00152 -0.00338
Ni12 0.00013 -0.00008 -0.00201
In1 -0.00047 0.00879 -0.00361
In2 0.00046 -0.00886 0.00353
In3 0.00013 0.00186 -0.00592
In4 -0.00012 -0.00182 0.00594
In5 0.00001 -0.05979 -0.00575
In6 -0.00001 -0.00324 -0.00456
In7 -0.00026 0.00415 0.00020
In8 0.00026 0.04980 -0.00631

In5 moved by 0.00000 -0.01500 0.00007
Si1 0.00007 -0.00268 0.00006
Si2 -0.00007 0.00219 -0.00015
Si3 -0.00021 -0.00020 -0.00223
Si4 0.00019 0.00016 0.00231
Si5 -0.00027 -0.00093 -0.00535
Si6 0.00028 0.00091 0.00532
Si7 0.00015 -0.00287 0.00137
Si8 -0.00014 0.00321 -0.00131
Si9 0.00032 -0.00055 -0.00247
Si10 -0.00031 -0.00047 0.00256
Si11 0.00028 -0.00049 0.00104
Si12 -0.00026 -0.00680 -0.02200
Ni1 0.00061 -0.00021 -0.00543
Ni2 -0.00063 0.00050 0.00588
Ni3 0.00017 -0.00077 -0.00125
Ni4 0.00066 0.00083 0.00076
Ni5 0.00013 0.00105 0.00489
Ni6 -0.00013 -0.00098 -0.00500
Ni7 0.00147 -0.00104 -0.00765
Ni8 -0.00147 0.00143 0.00641
Ni9 -0.00017 0.00067 0.00178
Ni10 -0.00068 -0.00085 -0.00125
Ni11 -0.00013 -0.00146 0.01027
Ni12 0.00011 -0.00001 -0.00468
In1 -0.00046 0.00880 -0.00358
In2 0.00047 -0.00872 0.00367
In3 0.00011 0.00186 -0.00581
In4 -0.00012 -0.00191 0.00581
In5 -0.00002 0.06377 -0.01564
In6 0.00002 -0.00021 0.02464
In7 -0.00027 0.00221 0.00087
In8 0.00027 -0.05649 0.00616

In5 moved by 0.00101 0.00120 0.01492
Si1 0.00008 -0.00242 -0.00045
Si2 -0.00008 0.00243 -0.00010
Si3 -0.00019 -0.00041 -0.00231
Si4 0.00019 0.00018 0.00233
Si5 -0.00028 -0.00094 -0.00545
Si6 0.00026 0.00089 0.00559
Si7 0.00016 -0.00289 0.00121
Si8 -0.00016 0.00336 0.00026
Si9 0.00032 0.00128 0.00355
Si10 -0.00031 0.00009 0.00259
Si11 0.00029 -0.00041 -0.00135
Si12 -0.00037 0.02021 0.03869
Ni1 0.00062 -0.00028 -0.00522
Ni2 -0.00062 0.00044 0.00562
Ni3 0.00017 -0.00127 -0.00117
Ni4 0.00071 0.00090 0.00189
Ni5 0.00011 0.00115 0.00515
Ni6 -0.00010 -0.00090 -0.00521
Ni7 0.00152 -0.00001 -0.00592
Ni8 -0.00159 -0.00130 0.01046
Ni9 -0.00017 0.00067 0.00147
Ni10 -0.00067 -0.00105 -0.00080
Ni11 -0.00017 -0.00571 0.01394
Ni12 0.00014 0.00038 -0.00504
In1 -0.00046 0.00858 -0.00352
In2 0.00046 -0.00885 0.00385
In3 0.00013 0.00214 -0.00578
In4 -0.00012 -0.00185 0.00565
In5 -0.00120 -0.00003 -0.13605
In6 -0.00028 -0.01545 0.07526
In7 -0.00016 0.00489 0.00343
In8 0.00177 -0.00382 -0.00256

In5 moved by -0.00101 -0.00120 -0.01492
Si1 0.00006 -0.00267 0.00044
Si2 -0.00006 0.00267 0.00012
Si3 -0.00020 -0.00014 -0.00220
Si4 0.00020 0.00037 0.00218
Si5 -0.00025 -0.00078 -0.00496
Si6 0.00026 0.00083 0.00482
Si7 0.00015 -0.00360 0.00031
Si8 -0.00015 0.00309 -0.00174
Si9 0.00031 -0.00090 -0.00759
Si10 -0.00032 -0.00047 0.00149
Si11 0.00026 0.00126 0.00275
Si12 -0.00020 -0.01978 -0.03790
Ni1 0.00063 -0.00052 -0.00587
Ni2 -0.00063 0.00035 0.00546
Ni3 0.00016 0.00011 -0.00213
Ni4 0.00060 0.00099 -0.00099
Ni5 0.00014 0.00124 0.00526
Ni6 -0.00015 -0.00149 -0.00520
Ni7 0.00143 0.00021 -0.00447
Ni8 -0.00135 0.00112 -0.00001
Ni9 -0.00017 0.00049 0.00183
Ni10 -0.00065 -0.00084 -0.00010
Ni11 -0.00007 0.00538 -0.00626
Ni12 0.00009 -0.00046 -0.00171
In1 -0.00047 0.00900 -0.00368
In2 0.00047 -0.00873 0.00335
In3 0.00011 0.00160 -0.00597
In4 -0.00012 -0.00188 0.00610
In5 0.00111 0.00128 0.11669
In6 0.00034 0.01320 -0.05876
In7 -0.00037 0.00137 -0.00232
In8 -0.00118 -0.00230 0.00105

In7 moved by 0.01500 0.00000 0.00000
Si1 0.00008 -0.00255 0.00001
Si2 0.00026 0.00255 -0.00001
Si3 -0.00026 -0.00027 -0.00225
Si4 0.00020 0.00026 0.00226
Si5 -0.00030 -0.00085 -0.00520
Si6 0.00040 0.00085 0.00521
Si7 0.00099 -0.00326 0.00076
Si8 -0.00011 0.00325 -0.00078
Si9 0.00034 0.00018 -0.00205
Si10 0.00203 -0.00021 0.00210
Si11 0.01586 0.00065 0.00031
Si12 -0.00004 -0.00041 -0.00072
Ni1 0.00060 -0.00040 -0.00555
Ni2 -0.00062 0.00039 0.00553
Ni3 0.00015 -0.00059 -0.00164
Ni4 0.00073 0.00095 0.00044
Ni5 0.00002 0.00119 0.00520
Ni6 -0.00007 -0.00120 -0.00521
Ni7 -0.00062 0.00008 -0.00515
Ni8 -0.00161 -0.00010 0.00521
Ni9 0.00009 0.00060 0.00165
Ni10 -0.00121 -0.00096 -0.00044
Ni11 0.00005 0.00005 0.00340
Ni12 0.00872 -0.00017 -0.00371
In1 -0.00047 0.00880 -0.00360
In2 0.00053 -0.00879 0.00360
In3 0.00011 0.00187 -0.00588
In4 -0.00010 -0.00187 0.00588
In5 0.00156 0.00157 -0.00992
In6 0.02162 -0.00178 0.01017
In7 -0.04892 0.00329 0.00095
In8 -0.00001 -0.00314 -0.00057

In7 moved by -0.01500 0.00000 0.00000
Si1 0.00007 -0.00256 -0.00002
Si2 -0.00040 0.00255 0.00002
Si3 -0.00012 -0.00028 -0.00225
Si4 0.00019 0.00028 0.00224
Si5 -0.00023 -0.00086 -0.00520
Si6 0.00013 0.00086 0.00519
Si7 -0.00068 -0.00323 0.00075
Si8 -0.00019 0.00325 -0.00074
Si9 0.00028 0.00019 -0.00206
Si10 -0.00266 -0.00022 0.00209
Si11 -0.01532 0.00065 0.00032
Si12 -0.00050 -0.00041 -0.00072
Ni1 0.00065 -0.00039 -0.00555
Ni2 -0.00063 0.00039 0.00555
Ni3 0.00018 -0.00058 -0.00164
Ni4 0.00058 0.00094 0.00043
Ni5 0.00024 0.00120 0.00520
Ni6 -0.00019 -0.00119 -0.00520
Ni7 0.00357 0.00008 -0.00519
Ni8 -0.00134 -0.00011 0.00520
Ni9 -0.00043 0.00057 0.00165
Ni10 -0.00011 -0.00093 -0.00045
Ni11 -0.00028 0.00005 0.00339
Ni12 -0.00849 -0.00016 -0.00368
In1 -0.00046 0.00879 -0.00359
In2 0.00041 -0.00879 0.00359
In3 0.00013 0.00186 -0.00587
In4 -0.00014 -0.00186 0.00588
In5 -0.00157 0.00156 -0.00992
In6 -0.02161 -0.00176 0.01014
In7 0.04839 0.00327 0.00095
In8 0.00054 -0.00315 -0.00053

In7 moved by 0.00000 0.01500 -0.00007
Si1 0.00008 -0.00258 -0.00019
Si2 -0.00008 0.00241 0.00029
Si3 -0.00019 -0.00045 -0.00228
Si4 0.00018 0.00030 0.00231
Si5 -0.00024 -0.00085 -0.00516
Si6 0.00025 0.00075 0.00490
Si7 0.00016 -0.00300 0.00051
Si8 -0.00015 0.00312 -0.00074
Si9 0.00032 0.00021 -0.00184
Si10 -0.00031 0.00372 0.00219
Si11 0.00030 0.01042 -0.01703
Si12 -0.00029 -0.00053 -0.00071
Ni1 0.00063 -0.00038 -0.00538
Ni2 -0.00064 0.00054 0.00577
Ni3 0.00017 -0.00049 -0.00169
Ni4 0.00065 0.00090 0.00049
Ni5 0.00013 0.00135 0.00548
Ni6 -0.00012 -0.00127 -0.00538
Ni7 0.00149 0.00288 -0.00781
Ni8 -0.00147 -0.00036 0.00446
Ni9 -0.00017 0.00078 0.00151
Ni10 -0.00066 -0.00097 0.00046
Ni11 -0.00012 0.00017 0.00339
Ni12 0.00009 0.00076 0.00300
In1 -0.00046 0.00884 -0.00346
In2 0.00046 -0.00879 0.00371
In3 0.00012 0.00186 -0.00594
In4 -0.00013 -0.00182 0.00583
In5 0.00000 0.00256 -0.00824
In6 0.00000 0.05144 0.00527
In7 -0.00027 -0.06828 0.01719
In8 0.00027 -0.00322 -0.00091

In7 moved by 0.00000 -0.01500 0.00007
Si1 0.00006 -0.00253 0.00018
Si2 -0.00006 0.00271 -0.00026
Si3 -0.00019 -0.00009 -0.00223
Si4 0.00021 0.00026 0.00219
Si5 -0.00028 -0.00086 -0.00525
Si6 0.00027 0.00096 0.00550
Si7 0.00015 -0.00351 0.00099
Si8 -0.00015 0.00337 -0.00075
Si9 0.00030 0.00015 -0.00226
Si10 -0.00032 -0.00409 0.00185
Si11 0.00025 -0.00955 0.01821
Si12 -0.00026 -0.00027 -0.00071
Ni1 0.00063 -0.00041 -0.00570
Ni2 -0.00061 0.00024 0.00533
Ni3 0.00017 -0.00068 -0.00161
Ni4 0.00067 0.00099 0.00037
Ni5 0.00012 0.00104 0.00493
Ni6 -0.00013 -0.00113 -0.00502
Ni7 0.00146 -0.00270 -0.00240
Ni8 -0.00147 0.00015 0.00591
Ni9 -0.00017 0.00039 0.00177
Ni10 -0.00066 -0.00090 -0.00133
Ni11 -0.00011 -0.00008 0.00336
Ni12 0.00014 -0.00073 -0.00993
In1 -0.00047 0.00874 -0.00373
In2 0.00047 -0.00879 0.00349
In3 0.00012 0.00187 -0.00582
In4 -0.00011 -0.00191 0.00591
In5 -0.00001 0.00060 -0.01159
In6 0.00001 -0.05486 0.01536
In7 -0.00026 0.07471 -0.01654
In8 0.00026 -0.00309 -0.00022

In7 moved by 0.00101 0.00120 0.01492
Si1 0.00007 -0.00261 -0.00012
Si2 -0.00005 0.00268 0.00007
Si3 -0.00020 -0.00030 -0.00221
Si4 0.00018 0.00030 0.00242
Si5 -0.00026 -0.00085 -0.00530
Si6 0.00026 0.00071 0.00562
Si7 0.00022 -0.00322 0.00404
Si8 -0.00017 0.00331 -0.00099
Si9 0.00033 0.00018 -0.00192
Si10 -0.00016 0.00039 0.01086
Si11 0.00131 -0.01239 0.01056
Si12 -0.00026 -0.00042 -0.00028
Ni1 0.00062 -0.00047 -0.00547
Ni2 -0.00063 0.00042 0.00590
Ni3 0.00017 -0.00064 -0.00163
Ni4 0.00066 0.00087 0.00080
Ni5 0.00011 0.00123 0.00459
Ni6 -0.00011 -0.00107 -0.00529
Ni7 0.00135 -0.00224 0.01227
Ni8 -0.00148 -0.00019 0.00531
Ni9 -0.00017 0.00105 0.00152
Ni10 -0.00070 -0.00058 -0.00175
Ni11 -0.00013 -0.00015 0.00280
Ni12 0.00065 0.00603 0.00443
In1 -0.00046 0.00872 -0.00356
In2 0.00046 -0.00871 0.00362
In3 0.00012 0.00182 -0.00579
In4 -0.00011 -0.00196 0.00612
In5 0.00013 0.00134 -0.00685
In6 0.00147 -0.00346 0.00804
In7 -0.00349 0.01370 -0.04855
In8 0.00023 -0.00350 0.00074

In7 moved by -0.00101 -0.00120 -0.01492
Si1 0.00007 -0.00250 0.00012
Si2 -0.00009 0.00243 -0.00009
Si3 -0.00019 -0.00025 -0.00232
Si4 0.00021 0.00025 0.00208
Si5 -0.00027 -0.00086 -0.00510
Si6 0.00027 0.00101 0.00479
Si7 0.00008 -0.00328 -0.00258
Si8 -0.00014 0.00319 -0.00049
Si9 0.00030 0.00019 -0.00217
Si10 -0.00047 -0.00081 -0.00688
Si11 -0.00086 0.01364 -0.00940
Si12 -0.00029 -0.00038 -0.00112
Ni1 0.00063 -0.00032 -0.00562
Ni2 -0.00062 0.00037 0.00522
Ni3 0.00017 -0.00051 -0.00166
Ni4 0.00065 0.00102 0.00005
Ni5 0.00014 0.00115 0.00581
Ni6 -0.00015 -0.00132 -0.00512
Ni7 0.00161 0.00271 -0.02436
Ni8 -0.00147 -0.00003 0.00503
Ni9 -0.00017 0.00012 0.00176
Ni10 -0.00061 -0.00131 0.00086
Ni11 -0.00011 0.00023 0.00392
Ni12 -0.00049 -0.00642 -0.01172
In1 -0.00047 0.00887 -0.00363
In2 0.00047 -0.00888 0.00358
In3 0.00013 0.00191 -0.00596
In4 -0.00013 -0.00178 0.00564
In5 -0.00014 0.00182 -0.01292
In6 -0.00141 0.00044 0.01145
In7 0.00307 -0.00789 0.05262
In8 0.00030 -0.00282 -0.00178
```

### The stretched cell

Its vectors, as rows in Å, are:

```
 3.7632  -0.0005   0.0003
 0.0004   4.7273  -0.0043
 1.8690   2.3299  27.8870
```

It returned this stress in GPa, positive in tension:

```
 1.0017   0.0018   0.0016
 0.0018   1.0160  -0.0190
 0.0016  -0.0190   0.9543
```

So its pressure is -0.9874 GPa from the relaxed cell's -0.0033, at a volume +1.20% from it. The largest force left on an atom is 14.3 meV/Å. Its displaced cells returned these forces in eV/Å, with the shifts in Å:

```
at rest
Si1 -0.00002 0.00278 0.00240
Si2 0.00002 -0.00278 -0.00240
Si3 -0.00020 0.00078 -0.00124
Si4 0.00020 -0.00078 0.00124
Si5 -0.00062 -0.00337 -0.00326
Si6 0.00062 0.00337 0.00326
Si7 0.00022 0.00283 0.00089
Si8 -0.00022 -0.00283 -0.00089
Si9 0.00020 0.00111 -0.00138
Si10 -0.00020 -0.00111 0.00138
Si11 0.00009 -0.00052 -0.00180
Si12 -0.00009 0.00052 0.00180
Ni1 0.00042 0.00281 -0.00753
Ni2 -0.00042 -0.00281 0.00753
Ni3 0.00004 -0.00293 -0.00235
Ni4 0.00064 0.00082 -0.00007
Ni5 0.00027 0.00300 0.00507
Ni6 -0.00027 -0.00300 -0.00507
Ni7 0.00121 0.00055 -0.00183
Ni8 -0.00121 -0.00055 0.00183
Ni9 -0.00004 0.00293 0.00235
Ni10 -0.00064 -0.00082 0.00007
Ni11 -0.00040 0.00018 0.00352
Ni12 0.00040 -0.00018 -0.00352
In1 -0.00030 0.00882 0.00785
In2 0.00030 -0.00882 -0.00785
In3 0.00013 0.00187 -0.01418
In4 -0.00013 -0.00187 0.01418
In5 0.00005 -0.00286 -0.00719
In6 -0.00005 0.00286 0.00719
In7 -0.00023 -0.00056 -0.00157
In8 0.00023 0.00056 0.00157

Si1 moved by 0.01500 0.00000 0.00000
Si1 -0.20303 0.00286 0.00304
Si2 -0.00010 -0.00278 -0.00241
Si3 -0.00012 0.00079 -0.00125
Si4 0.00500 -0.00078 0.00128
Si5 0.00287 -0.00333 -0.00327
Si6 0.00050 0.00336 0.00325
Si7 0.00017 0.00284 0.00090
Si8 0.01943 -0.00280 -0.00099
Si9 0.00107 0.00110 -0.00142
Si10 -0.00021 -0.00111 0.00140
Si11 0.00007 -0.00053 -0.00181
Si12 0.00081 0.00053 0.00184
Ni1 0.03883 0.00295 -0.00608
Ni2 -0.00040 -0.00281 0.00755
Ni3 0.07781 -0.00467 -0.00353
Ni4 0.05319 0.00229 -0.00095
Ni5 0.00032 0.00299 0.00508
Ni6 0.00131 -0.00300 -0.00504
Ni7 0.00120 0.00056 -0.00185
Ni8 -0.00007 -0.00057 0.00184
Ni9 0.00003 0.00294 0.00234
Ni10 -0.00065 -0.00083 0.00007
Ni11 0.00032 0.00020 0.00353
Ni12 0.00040 -0.00019 -0.00352
In1 -0.00003 0.00883 0.00785
In2 0.00082 -0.00881 -0.00783
In3 0.00030 0.00186 -0.01415
In4 -0.00021 -0.00187 0.01415
In5 0.00010 -0.00287 -0.00718
In6 -0.00011 0.00286 0.00718
In7 -0.00023 -0.00056 -0.00157
In8 0.00060 0.00056 0.00156

Si1 moved by -0.01500 0.00000 0.00000
Si1 0.20300 0.00317 0.00312
Si2 0.00013 -0.00277 -0.00241
Si3 -0.00029 0.00078 -0.00124
Si4 -0.00459 -0.00079 0.00132
Si5 -0.00410 -0.00334 -0.00325
Si6 0.00073 0.00337 0.00325
Si7 0.00028 0.00283 0.00088
Si8 -0.01988 -0.00286 -0.00096
Si9 -0.00068 0.00113 -0.00137
Si10 -0.00018 -0.00111 0.00136
Si11 0.00012 -0.00052 -0.00180
Si12 -0.00100 0.00051 0.00179
Ni1 -0.03800 0.00294 -0.00616
Ni2 -0.00044 -0.00281 0.00752
Ni3 -0.07774 -0.00479 -0.00365
Ni4 -0.05191 0.00217 -0.00091
Ni5 0.00023 0.00300 0.00507
Ni6 -0.00185 -0.00301 -0.00503
Ni7 0.00121 0.00055 -0.00181
Ni8 -0.00234 -0.00056 0.00181
Ni9 -0.00011 0.00292 0.00235
Ni10 -0.00062 -0.00082 0.00008
Ni11 -0.00112 0.00019 0.00355
Ni12 0.00039 -0.00017 -0.00351
In1 -0.00057 0.00882 0.00786
In2 -0.00022 -0.00883 -0.00788
In3 -0.00004 0.00187 -0.01417
In4 -0.00006 -0.00187 0.01419
In5 -0.00001 -0.00286 -0.00719
In6 0.00002 0.00286 0.00719
In7 -0.00022 -0.00056 -0.00157
In8 -0.00015 0.00057 0.00156

Si1 moved by 0.00000 0.01500 -0.00001
Si1 -0.00019 -0.08403 -0.01930
Si2 0.00001 -0.00263 -0.00243
Si3 -0.00019 0.00075 -0.00133
Si4 0.00022 0.01024 0.00287
Si5 -0.00059 0.00014 0.00327
Si6 0.00059 0.00321 0.00363
Si7 0.00023 0.00279 0.00083
Si8 -0.00022 0.01737 0.00450
Si9 0.00019 -0.00057 -0.00222
Si10 -0.00020 -0.00102 0.00137
Si11 0.00009 -0.00054 -0.00222
Si12 -0.00010 0.00032 0.00197
Ni1 0.00046 0.00531 -0.00966
Ni2 -0.00041 -0.00284 0.00717
Ni3 0.00011 0.02474 0.01435
Ni4 0.00073 0.02573 -0.00998
Ni5 0.00026 0.00301 0.00546
Ni6 -0.00026 -0.00488 -0.00368
Ni7 0.00120 0.00048 -0.00147
Ni8 -0.00123 -0.00044 0.00314
Ni9 -0.00004 0.00288 0.00237
Ni10 -0.00064 -0.00087 0.00021
Ni11 -0.00038 0.00086 0.00380
Ni12 0.00040 -0.00019 -0.00343
In1 -0.00028 0.00881 0.00813
In2 0.00028 -0.00779 -0.00745
In3 0.00012 0.00082 -0.01463
In4 -0.00014 -0.00194 0.01453
In5 0.00005 -0.00268 -0.00705
In6 -0.00005 0.00325 0.00697
In7 -0.00021 -0.00059 -0.00155
In8 0.00022 0.00032 0.00182

Si1 moved by 0.00000 -0.01500 0.00001
Si1 0.00016 0.08989 0.02616
Si2 0.00002 -0.00293 -0.00238
Si3 -0.00022 0.00081 -0.00117
Si4 0.00019 -0.01178 -0.00026
Si5 -0.00064 -0.00696 -0.00977
Si6 0.00064 0.00353 0.00288
Si7 0.00022 0.00289 0.00094
Si8 -0.00022 -0.02337 -0.00716
Si9 0.00020 0.00276 -0.00048
Si10 -0.00019 -0.00121 0.00138
Si11 0.00010 -0.00051 -0.00139
Si12 -0.00009 0.00075 0.00167
Ni1 0.00038 0.00033 -0.00548
Ni2 -0.00042 -0.00279 0.00788
Ni3 -0.00003 -0.03106 -0.01980
Ni4 0.00055 -0.02341 0.00915
Ni5 0.00029 0.00299 0.00470
Ni6 -0.00028 -0.00123 -0.00630
Ni7 0.00121 0.00062 -0.00220
Ni8 -0.00119 -0.00066 0.00049
Ni9 -0.00004 0.00299 0.00233
Ni10 -0.00064 -0.00078 -0.00007
Ni11 -0.00041 -0.00053 0.00326
Ni12 0.00039 -0.00017 -0.00359
In1 -0.00032 0.00883 0.00758
In2 0.00031 -0.00981 -0.00825
In3 0.00015 0.00290 -0.01376
In4 -0.00012 -0.00180 0.01381
In5 0.00004 -0.00306 -0.00733
In6 -0.00004 0.00246 0.00739
In7 -0.00024 -0.00052 -0.00158
In8 0.00023 0.00081 0.00134

Si1 moved by 0.00100 0.00125 0.01491
Si1 -0.01350 -0.02697 -0.09797
Si2 0.00001 -0.00279 -0.00214
Si3 -0.00019 0.00055 -0.00188
Si4 0.00053 0.00182 -0.00706
Si5 -0.00035 0.00554 0.01946
Si6 0.00062 0.00337 0.00389
Si7 0.00023 0.00268 0.00099
Si8 0.00107 0.00496 0.00761
Si9 0.00024 0.00111 0.01093
Si10 -0.00020 -0.00104 0.00106
Si11 0.00009 -0.00050 -0.00153
Si12 -0.00003 0.00016 0.00318
Ni1 0.00322 0.00744 0.01463
Ni2 -0.00042 -0.00290 0.00740
Ni3 0.00506 0.01263 0.01168
Ni4 0.00401 -0.00592 0.01291
Ni5 0.00029 0.00293 0.00629
Ni6 -0.00019 -0.00535 0.00040
Ni7 0.00121 0.00072 -0.00192
Ni8 -0.00113 -0.00138 0.00496
Ni9 -0.00004 0.00310 0.00245
Ni10 -0.00064 -0.00076 -0.00040
Ni11 -0.00035 -0.00014 0.00422
Ni12 0.00039 -0.00021 -0.00328
In1 -0.00027 0.00814 0.00703
In2 0.00034 -0.00832 -0.00623
In3 0.00012 0.00232 -0.01039
In4 -0.00015 -0.00135 0.01441
In5 0.00006 -0.00296 -0.00761
In6 -0.00007 0.00292 0.00711
In7 -0.00022 -0.00066 -0.00169
In8 0.00024 0.00086 0.00152

Si1 moved by -0.00100 -0.00125 -0.01491
Si1 0.01366 0.03289 0.10018
Si2 0.00002 -0.00276 -0.00265
Si3 -0.00022 0.00101 -0.00061
Si4 -0.00011 -0.00326 0.00934
Si5 -0.00087 -0.01180 -0.02509
Si6 0.00061 0.00336 0.00263
Si7 0.00022 0.00300 0.00078
Si8 -0.00154 -0.01105 -0.00979
Si9 0.00014 0.00114 -0.01379
Si10 -0.00019 -0.00118 0.00169
Si11 0.00010 -0.00055 -0.00207
Si12 -0.00016 0.00095 0.00038
Ni1 -0.00199 -0.00163 -0.02854
Ni2 -0.00042 -0.00274 0.00765
Ni3 -0.00536 -0.01884 -0.01619
Ni4 -0.00293 0.00767 -0.01301
Ni5 0.00026 0.00306 0.00386
Ni6 -0.00035 -0.00113 -0.00956
Ni7 0.00120 0.00039 -0.00173
Ni8 -0.00129 0.00026 -0.00130
Ni9 -0.00004 0.00276 0.00225
Ni10 -0.00064 -0.00089 0.00053
Ni11 -0.00044 0.00048 0.00284
Ni12 0.00040 -0.00015 -0.00375
In1 -0.00033 0.00945 0.00866
In2 0.00026 -0.00929 -0.00943
In3 0.00014 0.00142 -0.01785
In4 -0.00012 -0.00238 0.01393
In5 0.00003 -0.00277 -0.00676
In6 -0.00003 0.00281 0.00724
In7 -0.00024 -0.00046 -0.00145
In8 0.00021 0.00025 0.00161

Si3 moved by 0.01500 0.00000 0.00000
Si1 0.00007 0.00280 0.00240
Si2 0.00481 -0.00281 -0.00245
Si3 -0.12218 0.00149 0.00126
Si4 0.00015 -0.00079 0.00125
Si5 -0.00068 -0.00337 -0.00326
Si6 0.03603 0.00420 0.00262
Si7 0.00141 0.00282 0.00092
Si8 -0.00017 -0.00285 -0.00090
Si9 0.00018 0.00112 -0.00138
Si10 -0.00039 -0.00110 0.00136
Si11 0.00012 -0.00052 -0.00182
Si12 -0.00006 0.00054 0.00181
Ni1 0.00037 0.00280 -0.00754
Ni2 -0.00604 -0.00299 0.00752
Ni3 0.00001 -0.00293 -0.00234
Ni4 0.00060 0.00082 -0.00006
Ni5 0.07445 0.00168 0.00362
Ni6 -0.00035 -0.00300 -0.00510
Ni7 0.00275 0.00055 -0.00187
Ni8 -0.00121 -0.00055 0.00184
Ni9 0.00141 0.00296 0.00217
Ni10 0.00600 -0.00084 -0.00003
Ni11 -0.00040 0.00018 0.00352
Ni12 0.00032 -0.00018 -0.00352
In1 -0.00007 0.00882 0.00782
In2 -0.00022 -0.00881 -0.00785
In3 0.00007 0.00187 -0.01416
In4 0.00316 -0.00190 0.01417
In5 0.00007 -0.00285 -0.00718
In6 -0.00019 0.00286 0.00718
In7 -0.00028 -0.00056 -0.00157
In8 0.00024 0.00054 0.00156

Si3 moved by -0.01500 0.00000 0.00000
Si1 -0.00010 0.00276 0.00239
Si2 -0.00478 -0.00283 -0.00245
Si3 0.12177 0.00147 0.00120
Si4 0.00026 -0.00078 0.00124
Si5 -0.00055 -0.00336 -0.00325
Si6 -0.03480 0.00419 0.00259
Si7 -0.00097 0.00285 0.00092
Si8 -0.00028 -0.00282 -0.00087
Si9 0.00021 0.00111 -0.00137
Si10 0.00000 -0.00110 0.00134
Si11 0.00007 -0.00052 -0.00179
Si12 -0.00013 0.00051 0.00181
Ni1 0.00046 0.00282 -0.00750
Ni2 0.00520 -0.00300 0.00751
Ni3 0.00007 -0.00293 -0.00235
Ni4 0.00068 0.00082 -0.00007
Ni5 -0.07390 0.00171 0.00363
Ni6 -0.00019 -0.00300 -0.00507
Ni7 -0.00034 0.00055 -0.00190
Ni8 -0.00121 -0.00055 0.00182
Ni9 -0.00149 0.00298 0.00221
Ni10 -0.00728 -0.00085 0.00000
Ni11 -0.00039 0.00018 0.00352
Ni12 0.00048 -0.00019 -0.00352
In1 -0.00053 0.00883 0.00784
In2 0.00082 -0.00881 -0.00787
In3 0.00019 0.00186 -0.01419
In4 -0.00343 -0.00191 0.01419
In5 0.00002 -0.00288 -0.00719
In6 0.00010 0.00286 0.00718
In7 -0.00017 -0.00056 -0.00157
In8 0.00021 0.00058 0.00157

Si3 moved by 0.00000 0.01500 -0.00001
Si1 -0.00001 0.00275 0.00217
Si2 0.00003 0.00824 -0.00070
Si3 -0.00023 -0.17609 0.00153
Si4 0.00020 -0.00078 0.00117
Si5 -0.00061 -0.00302 -0.00286
Si6 0.00061 0.02430 -0.01587
Si7 0.00022 0.00076 0.00110
Si8 -0.00023 -0.00283 -0.00087
Si9 0.00020 0.00108 -0.00124
Si10 -0.00020 0.00253 -0.00022
Si11 0.00009 -0.00023 -0.00126
Si12 -0.00009 0.00056 0.00186
Ni1 0.00042 0.00281 -0.00716
Ni2 -0.00041 0.08248 0.00679
Ni3 0.00003 -0.00291 -0.00223
Ni4 0.00064 0.00080 0.00006
Ni5 0.00025 0.02986 0.03076
Ni6 -0.00026 -0.00307 -0.00545
Ni7 0.00120 0.00155 -0.00164
Ni8 -0.00120 -0.00051 0.00153
Ni9 -0.00003 0.01582 -0.02006
Ni10 -0.00063 0.01067 0.01076
Ni11 -0.00040 0.00015 0.00349
Ni12 0.00040 -0.00041 -0.00374
In1 -0.00030 0.00837 0.00866
In2 0.00029 -0.00872 -0.00778
In3 0.00014 0.00180 -0.01432
In4 -0.00013 0.00419 0.01571
In5 0.00006 -0.00296 -0.00723
In6 -0.00005 0.00305 0.00703
In7 -0.00022 -0.00082 -0.00162
In8 0.00022 0.00058 0.00161

Si3 moved by 0.00000 -0.01500 0.00001
Si1 -0.00002 0.00281 0.00263
Si2 0.00000 -0.01379 -0.00399
Si3 -0.00018 0.17519 -0.00335
Si4 0.00021 -0.00078 0.00132
Si5 -0.00062 -0.00372 -0.00367
Si6 0.00062 -0.01734 0.02182
Si7 0.00023 0.00489 0.00058
Si8 -0.00021 -0.00283 -0.00091
Si9 0.00019 0.00114 -0.00151
Si10 -0.00019 -0.00472 0.00299
Si11 0.00010 -0.00083 -0.00235
Si12 -0.00010 0.00048 0.00175
Ni1 0.00042 0.00282 -0.00790
Ni2 -0.00042 -0.08591 0.00754
Ni3 0.00004 -0.00295 -0.00247
Ni4 0.00064 0.00085 -0.00019
Ni5 0.00029 -0.02409 -0.02138
Ni6 -0.00028 -0.00292 -0.00469
Ni7 0.00121 -0.00045 -0.00208
Ni8 -0.00121 -0.00060 0.00214
Ni9 -0.00004 -0.00997 0.02557
Ni10 -0.00065 -0.01208 -0.00992
Ni11 -0.00039 0.00021 0.00354
Ni12 0.00040 0.00004 -0.00330
In1 -0.00030 0.00928 0.00707
In2 0.00031 -0.00889 -0.00795
In3 0.00013 0.00194 -0.01405
In4 -0.00014 -0.00793 0.01255
In5 0.00004 -0.00276 -0.00714
In6 -0.00004 0.00268 0.00733
In7 -0.00023 -0.00031 -0.00151
In8 0.00024 0.00053 0.00152

Si3 moved by 0.00100 0.00125 0.01491
Si1 -0.00001 0.00269 0.00175
Si2 0.00032 -0.00034 -0.01066
Si3 -0.00795 -0.01100 -0.14858
Si4 0.00021 -0.00086 0.00138
Si5 -0.00062 -0.00341 -0.00264
Si6 0.00289 -0.00974 0.01732
Si7 0.00029 0.00216 0.01351
Si8 -0.00021 -0.00264 -0.00093
Si9 0.00019 0.00111 -0.00133
Si10 -0.00021 -0.00218 0.01284
Si11 0.00010 -0.00022 -0.00041
Si12 -0.00009 0.00033 0.00169
Ni1 0.00041 0.00321 -0.00662
Ni2 -0.00077 0.00396 0.01247
Ni3 0.00004 -0.00274 -0.00190
Ni4 0.00063 0.00082 0.00005
Ni5 0.00497 0.02635 0.03199
Ni6 -0.00026 -0.00310 -0.00531
Ni7 0.00131 0.00082 -0.00033
Ni8 -0.00120 -0.00075 0.00195
Ni9 0.00002 -0.01633 0.04597
Ni10 -0.00019 0.01027 0.02331
Ni11 -0.00040 0.00018 0.00346
Ni12 0.00039 0.00010 -0.00431
In1 -0.00028 0.00822 0.01272
In2 0.00027 -0.00828 -0.00658
In3 0.00013 0.00157 -0.01403
In4 0.00007 -0.00016 0.02317
In5 0.00004 -0.00291 -0.00725
In6 -0.00005 0.00288 0.00718
In7 -0.00023 -0.00061 -0.00157
In8 0.00023 0.00060 0.00169

Si3 moved by -0.00100 -0.00125 -0.01491
Si1 -0.00002 0.00285 0.00305
Si2 -0.00029 -0.00527 0.00573
Si3 0.00822 0.01359 0.14126
Si4 0.00020 -0.00070 0.00110
Si5 -0.00061 -0.00331 -0.00389
Si6 -0.00183 0.01692 -0.01075
Si7 0.00016 0.00350 -0.01162
Si8 -0.00023 -0.00303 -0.00084
Si9 0.00020 0.00112 -0.00143
Si10 -0.00018 -0.00004 -0.00983
Si11 0.00009 -0.00084 -0.00319
Si12 -0.00009 0.00072 0.00192
Ni1 0.00043 0.00242 -0.00845
Ni2 -0.00007 -0.00988 0.00288
Ni3 0.00004 -0.00312 -0.00280
Ni4 0.00065 0.00082 -0.00018
Ni5 -0.00487 -0.02109 -0.02208
Ni6 -0.00028 -0.00290 -0.00481
Ni7 0.00111 0.00030 -0.00336
Ni8 -0.00121 -0.00036 0.00172
Ni9 -0.00014 0.02046 -0.03849
Ni10 -0.00110 -0.01053 -0.02106
Ni11 -0.00039 0.00019 0.00358
Ni12 0.00041 -0.00044 -0.00273
In1 -0.00032 0.00945 0.00285
In2 0.00033 -0.00933 -0.00917
In3 0.00013 0.00217 -0.01435
In4 -0.00034 -0.00372 0.00502
In5 0.00005 -0.00281 -0.00711
In6 -0.00004 0.00284 0.00718
In7 -0.00022 -0.00050 -0.00157
In8 0.00022 0.00051 0.00144

Si5 moved by 0.01500 0.00000 0.00000
Si1 0.00347 0.00280 0.00242
Si2 -0.00010 -0.00280 -0.00238
Si3 -0.00027 0.00079 -0.00125
Si4 0.03562 -0.00004 0.00058
Si5 -0.12837 -0.00224 -0.00148
Si6 0.00115 0.00337 0.00328
Si7 0.00016 0.00285 0.00091
Si8 0.00096 -0.00284 -0.00089
Si9 0.00019 0.00112 -0.00139
Si10 -0.00015 -0.00112 0.00140
Si11 0.00005 -0.00054 -0.00180
Si12 -0.00039 0.00053 0.00181
Ni1 0.07565 0.00143 -0.00893
Ni2 -0.00060 -0.00281 0.00755
Ni3 -0.00232 -0.00296 -0.00237
Ni4 0.00243 0.00080 -0.00005
Ni5 -0.00019 0.00299 0.00508
Ni6 -0.00173 -0.00317 -0.00504
Ni7 0.00112 0.00057 -0.00186
Ni8 -0.00119 -0.00055 0.00182
Ni9 0.00007 0.00293 0.00236
Ni10 -0.00054 -0.00081 0.00004
Ni11 0.00008 0.00018 0.00352
Ni12 0.00046 -0.00019 -0.00352
In1 0.00121 0.00878 0.00785
In2 -0.00003 -0.00886 -0.00801
In3 0.01334 0.00165 -0.01380
In4 -0.00014 -0.00188 0.01420
In5 -0.00001 -0.00286 -0.00719
In6 -0.00003 0.00284 0.00718
In7 -0.00026 -0.00053 -0.00156
In8 0.00033 0.00055 0.00156

Si5 moved by -0.01500 0.00000 0.00000
Si1 -0.00350 0.00275 0.00236
Si2 0.00014 -0.00275 -0.00242
Si3 -0.00014 0.00077 -0.00125
Si4 -0.03521 -0.00002 0.00058
Si5 0.12714 -0.00231 -0.00140
Si6 0.00008 0.00339 0.00327
Si7 0.00029 0.00282 0.00087
Si8 -0.00141 -0.00282 -0.00089
Si9 0.00020 0.00111 -0.00138
Si10 -0.00024 -0.00111 0.00136
Si11 0.00013 -0.00051 -0.00180
Si12 0.00020 0.00051 0.00183
Ni1 -0.07481 0.00143 -0.00895
Ni2 -0.00024 -0.00282 0.00753
Ni3 0.00239 -0.00294 -0.00235
Ni4 -0.00115 0.00081 -0.00004
Ni5 0.00073 0.00300 0.00506
Ni6 0.00118 -0.00316 -0.00504
Ni7 0.00129 0.00054 -0.00182
Ni8 -0.00123 -0.00056 0.00182
Ni9 -0.00015 0.00293 0.00235
Ni10 -0.00073 -0.00083 0.00009
Ni11 -0.00088 0.00018 0.00351
Ni12 0.00033 -0.00017 -0.00352
In1 -0.00180 0.00882 0.00785
In2 0.00063 -0.00882 -0.00791
In3 -0.01308 0.00164 -0.01392
In4 -0.00013 -0.00187 0.01418
In5 0.00010 -0.00287 -0.00718
In6 -0.00006 0.00288 0.00719
In7 -0.00019 -0.00058 -0.00157
In8 0.00013 0.00057 0.00158

Si5 moved by 0.00000 0.01500 -0.00001
Si1 -0.00001 0.00635 0.01069
Si2 0.00001 -0.00294 -0.00238
Si3 -0.00021 0.00113 -0.00133
Si4 0.00022 0.02012 -0.01425
Si5 -0.00061 -0.16887 -0.01472
Si6 0.00060 0.00318 0.00176
Si7 0.00022 0.00287 0.00098
Si8 -0.00022 -0.00285 -0.00107
Si9 0.00020 0.00132 -0.00069
Si10 -0.00020 -0.00106 0.00127
Si11 0.00010 -0.00049 -0.00173
Si12 -0.00010 0.00041 0.00199
Ni1 0.00042 0.03093 0.01562
Ni2 -0.00042 -0.00273 0.00723
Ni3 0.00003 -0.00065 -0.00074
Ni4 0.00064 0.00209 -0.00049
Ni5 0.00026 0.00303 0.00643
Ni6 -0.00025 0.08939 -0.01237
Ni7 0.00121 0.00052 -0.00196
Ni8 -0.00120 -0.00073 0.00093
Ni9 -0.00003 0.00290 0.00189
Ni10 -0.00065 -0.00096 0.00036
Ni11 -0.00040 0.00010 0.00313
Ni12 0.00039 -0.00013 -0.00350
In1 -0.00031 0.00903 0.00737
In2 0.00031 -0.00413 0.00865
In3 0.00011 0.01356 -0.02559
In4 -0.00013 -0.00130 0.01269
In5 0.00005 -0.00287 -0.00728
In6 -0.00005 0.00285 0.00717
In7 -0.00022 -0.00059 -0.00156
In8 0.00022 0.00053 0.00151

Si5 moved by 0.00000 -0.01500 0.00001
Si1 -0.00002 -0.00075 -0.00610
Si2 0.00002 -0.00262 -0.00243
Si3 -0.00020 0.00043 -0.00117
Si4 0.00019 -0.02152 0.01607
Si5 -0.00062 0.15943 0.00973
Si6 0.00063 0.00358 0.00478
Si7 0.00022 0.00280 0.00080
Si8 -0.00022 -0.00274 -0.00066
Si9 0.00019 0.00090 -0.00205
Si10 -0.00019 -0.00117 0.00150
Si11 0.00009 -0.00055 -0.00187
Si12 -0.00009 0.00065 0.00163
Ni1 0.00041 -0.02548 -0.03134
Ni2 -0.00042 -0.00289 0.00786
Ni3 0.00004 -0.00521 -0.00406
Ni4 0.00064 -0.00046 0.00039
Ni5 0.00028 0.00297 0.00369
Ni6 -0.00029 -0.09263 0.00151
Ni7 0.00120 0.00059 -0.00173
Ni8 -0.00122 -0.00037 0.00276
Ni9 -0.00005 0.00296 0.00281
Ni10 -0.00063 -0.00068 -0.00023
Ni11 -0.00039 0.00026 0.00389
Ni12 0.00040 -0.00023 -0.00353
In1 -0.00029 0.00861 0.00835
In2 0.00029 -0.01366 -0.02405
In3 0.00016 -0.00983 -0.00240
In4 -0.00014 -0.00245 0.01566
In5 0.00004 -0.00285 -0.00708
In6 -0.00004 0.00287 0.00720
In7 -0.00023 -0.00053 -0.00157
In8 0.00023 0.00059 0.00162

Si5 moved by 0.00100 0.00125 0.01491
Si1 0.00021 0.00930 0.02435
Si2 0.00001 -0.00242 -0.00182
Si3 -0.00022 0.00122 -0.00065
Si4 0.00249 -0.01746 0.01566
Si5 -0.00891 -0.02913 -0.10963
Si6 0.00066 0.00186 0.00067
Si7 0.00022 0.00265 0.00049
Si8 -0.00015 -0.00219 0.00039
Si9 0.00018 0.00150 -0.00021
Si10 -0.00019 -0.00114 0.00101
Si11 0.00009 -0.00045 -0.00125
Si12 -0.00011 0.00063 0.00138
Ni1 0.00529 0.02145 0.01383
Ni2 -0.00043 -0.00285 0.00769
Ni3 -0.00013 -0.00173 -0.00433
Ni4 0.00076 0.00186 0.00634
Ni5 0.00022 0.00294 0.00507
Ni6 -0.00038 0.00895 -0.00436
Ni7 0.00119 0.00062 -0.00157
Ni8 -0.00119 -0.00195 0.00368
Ni9 -0.00002 0.00246 0.00177
Ni10 -0.00063 -0.00059 0.00015
Ni11 -0.00035 -0.00006 0.00250
Ni12 0.00041 0.00001 -0.00349
In1 -0.00021 0.00787 0.00860
In2 0.00028 0.00807 0.02432
In3 0.00107 -0.01015 -0.00485
In4 -0.00014 -0.00101 0.01377
In5 0.00004 -0.00283 -0.00728
In6 -0.00005 0.00280 0.00737
In7 -0.00023 -0.00054 -0.00163
In8 0.00024 0.00030 0.00203

Si5 moved by -0.00100 -0.00125 -0.01491
Si1 -0.00023 -0.00432 -0.02052
Si2 0.00002 -0.00314 -0.00302
Si3 -0.00019 0.00035 -0.00182
Si4 -0.00226 0.01652 -0.01303
Si5 0.00819 0.02268 0.10142
Si6 0.00058 0.00490 0.00590
Si7 0.00023 0.00302 0.00128
Si8 -0.00030 -0.00337 -0.00225
Si9 0.00021 0.00071 -0.00257
Si10 -0.00020 -0.00108 0.00177
Si11 0.00010 -0.00061 -0.00238
Si12 -0.00008 0.00040 0.00219
Ni1 -0.00485 -0.01646 -0.02907
Ni2 -0.00040 -0.00278 0.00736
Ni3 0.00020 -0.00416 -0.00047
Ni4 0.00052 -0.00022 -0.00637
Ni5 0.00032 0.00304 0.00498
Ni6 -0.00015 -0.01538 -0.00536
Ni7 0.00122 0.00048 -0.00210
Ni8 -0.00122 0.00085 0.00001
Ni9 -0.00006 0.00341 0.00295
Ni10 -0.00065 -0.00107 0.00000
Ni11 -0.00044 0.00043 0.00458
Ni12 0.00039 -0.00038 -0.00356
In1 -0.00039 0.00973 0.00715
In2 0.00029 -0.02467 -0.03777
In3 -0.00072 0.01357 -0.02338
In4 -0.00012 -0.00274 0.01452
In5 0.00005 -0.00288 -0.00705
In6 -0.00004 0.00293 0.00698
In7 -0.00023 -0.00058 -0.00149
In8 0.00021 0.00081 0.00110

Si7 moved by 0.01500 0.00000 0.00000
Si1 -0.00007 0.00278 0.00241
Si2 0.01967 -0.00277 -0.00250
Si3 0.00099 0.00078 -0.00128
Si4 0.00026 -0.00079 0.00125
Si5 -0.00068 -0.00337 -0.00325
Si6 0.00180 0.00337 0.00328
Si7 -0.20317 0.00315 0.00148
Si8 -0.00023 -0.00284 -0.00090
Si9 0.00015 0.00112 -0.00137
Si10 0.00363 -0.00114 0.00142
Si11 0.00345 -0.00049 -0.00178
Si12 -0.00005 0.00052 0.00179
Ni1 0.00045 0.00281 -0.00753
Ni2 0.00083 -0.00282 0.00752
Ni3 0.00008 -0.00293 -0.00235
Ni4 0.00062 0.00083 -0.00008
Ni5 0.00111 0.00301 0.00509
Ni6 -0.00028 -0.00300 -0.00508
Ni7 0.04293 0.00072 -0.00032
Ni8 -0.00120 -0.00056 0.00185
Ni9 0.07649 0.00114 0.00109
Ni10 0.04982 0.00047 -0.00071
Ni11 -0.00041 0.00018 0.00351
Ni12 0.00241 -0.00018 -0.00349
In1 -0.00015 0.00882 0.00786
In2 0.00039 -0.00882 -0.00786
In3 0.00012 0.00187 -0.01418
In4 0.00008 -0.00187 0.01417
In5 -0.00001 -0.00285 -0.00719
In6 0.00007 0.00284 0.00717
In7 0.00064 -0.00055 -0.00155
In8 0.00025 0.00055 0.00156

Si7 moved by -0.01500 0.00000 0.00000
Si1 0.00004 0.00277 0.00239
Si2 -0.01964 -0.00276 -0.00249
Si3 -0.00139 0.00078 -0.00126
Si4 0.00015 -0.00077 0.00123
Si5 -0.00055 -0.00337 -0.00326
Si6 -0.00057 0.00337 0.00329
Si7 0.20362 0.00293 0.00153
Si8 -0.00022 -0.00283 -0.00087
Si9 0.00024 0.00110 -0.00138
Si10 -0.00402 -0.00110 0.00143
Si11 -0.00326 -0.00049 -0.00182
Si12 -0.00013 0.00053 0.00182
Ni1 0.00038 0.00282 -0.00752
Ni2 -0.00166 -0.00283 0.00752
Ni3 0.00000 -0.00293 -0.00235
Ni4 0.00065 0.00082 -0.00007
Ni5 -0.00056 0.00301 0.00509
Ni6 -0.00026 -0.00299 -0.00507
Ni7 -0.04052 0.00068 -0.00036
Ni8 -0.00121 -0.00055 0.00182
Ni9 -0.07657 0.00119 0.00113
Ni10 -0.05110 0.00063 -0.00086
Ni11 -0.00038 0.00018 0.00352
Ni12 -0.00162 -0.00019 -0.00347
In1 -0.00045 0.00881 0.00783
In2 0.00021 -0.00881 -0.00785
In3 0.00015 0.00187 -0.01417
In4 -0.00035 -0.00187 0.01418
In5 0.00010 -0.00287 -0.00719
In6 -0.00016 0.00288 0.00718
In7 -0.00109 -0.00057 -0.00156
In8 0.00020 0.00056 0.00158

Si7 moved by 0.00000 0.01500 -0.00001
Si1 -0.00001 0.00273 0.00225
Si2 0.00005 0.01743 0.00346
Si3 -0.00022 -0.00129 -0.00173
Si4 0.00019 -0.00078 0.00144
Si5 -0.00060 -0.00333 -0.00345
Si6 0.00060 0.00331 0.00390
Si7 0.00031 -0.08142 -0.02414
Si8 -0.00023 -0.00276 -0.00087
Si9 0.00021 0.00108 -0.00131
Si10 -0.00019 0.00929 0.00320
Si11 0.00011 0.00325 0.00497
Si12 -0.00010 0.00048 0.00190
Ni1 0.00041 0.00280 -0.00725
Ni2 -0.00045 -0.00288 0.00836
Ni3 0.00004 -0.00288 -0.00235
Ni4 0.00064 0.00079 0.00008
Ni5 0.00027 0.00353 0.00581
Ni6 -0.00026 -0.00303 -0.00550
Ni7 0.00121 0.00265 -0.00384
Ni8 -0.00121 -0.00039 0.00191
Ni9 -0.00006 0.03056 0.01913
Ni10 -0.00070 0.02314 -0.00937
Ni11 -0.00040 0.00013 0.00335
Ni12 0.00039 -0.00211 0.00004
In1 -0.00030 0.00831 0.00784
In2 0.00029 -0.00871 -0.00795
In3 0.00014 0.00186 -0.01436
In4 -0.00012 -0.00152 0.01393
In5 0.00005 -0.00328 -0.00677
In6 -0.00005 0.00278 0.00740
In7 -0.00023 -0.00020 -0.00166
In8 0.00022 0.00047 0.00159

Si7 moved by 0.00000 -0.01500 0.00001
Si1 -0.00002 0.00284 0.00256
Si2 -0.00002 -0.02331 -0.00921
Si3 -0.00019 0.00284 -0.00070
Si4 0.00022 -0.00078 0.00105
Si5 -0.00063 -0.00340 -0.00307
Si6 0.00062 0.00343 0.00270
Si7 0.00014 0.08739 0.02791
Si8 -0.00022 -0.00292 -0.00089
Si9 0.00018 0.00114 -0.00144
Si10 -0.00020 -0.01148 -0.00033
Si11 0.00008 -0.00440 -0.00847
Si12 -0.00009 0.00058 0.00172
Ni1 0.00042 0.00282 -0.00781
Ni2 -0.00038 -0.00276 0.00666
Ni3 0.00004 -0.00298 -0.00236
Ni4 0.00064 0.00085 -0.00022
Ni5 0.00027 0.00242 0.00435
Ni6 -0.00028 -0.00296 -0.00465
Ni7 0.00120 -0.00155 0.00007
Ni8 -0.00120 -0.00071 0.00175
Ni9 -0.00001 -0.02510 -0.01514
Ni10 -0.00058 -0.02414 0.00883
Ni11 -0.00039 0.00023 0.00367
Ni12 0.00041 0.00163 -0.00693
In1 -0.00030 0.00929 0.00785
In2 0.00031 -0.00892 -0.00776
In3 0.00013 0.00189 -0.01398
In4 -0.00014 -0.00221 0.01444
In5 0.00004 -0.00244 -0.00758
In6 -0.00004 0.00297 0.00696
In7 -0.00023 -0.00092 -0.00152
In8 0.00023 0.00065 0.00155

Si7 moved by 0.00100 0.00125 0.01491
Si1 -0.00001 0.00272 0.00251
Si2 0.00131 0.00449 0.00613
Si3 -0.00013 0.00089 0.01119
Si4 0.00019 -0.00076 0.00122
Si5 -0.00060 -0.00328 -0.00368
Si6 0.00069 0.00319 0.00466
Si7 -0.01327 -0.03002 -0.10092
Si8 -0.00024 -0.00282 -0.00097
Si9 0.00020 0.00099 -0.00147
Si10 0.00006 0.00162 -0.00632
Si11 0.00034 0.00933 0.02133
Si12 -0.00010 0.00095 0.00188
Ni1 0.00042 0.00271 -0.00735
Ni2 -0.00034 -0.00346 0.01021
Ni3 0.00004 -0.00286 -0.00240
Ni4 0.00063 0.00078 -0.00018
Ni5 0.00030 0.00259 0.00556
Ni6 -0.00026 -0.00302 -0.00482
Ni7 0.00419 0.00666 0.02358
Ni8 -0.00121 -0.00055 0.00129
Ni9 0.00489 0.01853 0.01711
Ni10 0.00264 -0.00707 0.01227
Ni11 -0.00041 0.00010 0.00435
Ni12 0.00056 -0.00207 0.00109
In1 -0.00028 0.00922 0.00743
In2 0.00030 -0.00869 -0.00805
In3 0.00013 0.00183 -0.01433
In4 -0.00013 -0.00195 0.01400
In5 0.00008 -0.00358 -0.00642
In6 -0.00007 0.00363 0.00794
In7 -0.00017 -0.00076 0.00200
In8 0.00022 0.00064 0.00118

Si7 moved by -0.00100 -0.00125 -0.01491
Si1 -0.00002 0.00284 0.00232
Si2 -0.00129 -0.01049 -0.01135
Si3 -0.00028 0.00071 -0.01380
Si4 0.00021 -0.00080 0.00127
Si5 -0.00063 -0.00345 -0.00284
Si6 0.00054 0.00361 0.00189
Si7 0.01388 0.03594 0.10001
Si8 -0.00021 -0.00286 -0.00082
Si9 0.00019 0.00123 -0.00129
Si10 -0.00045 -0.00375 0.00886
Si11 -0.00016 -0.00981 -0.02400
Si12 -0.00009 0.00011 0.00174
Ni1 0.00041 0.00292 -0.00771
Ni2 -0.00050 -0.00217 0.00481
Ni3 0.00004 -0.00300 -0.00231
Ni4 0.00064 0.00087 0.00004
Ni5 0.00024 0.00336 0.00458
Ni6 -0.00028 -0.00297 -0.00533
Ni7 -0.00137 -0.00535 -0.02608
Ni8 -0.00121 -0.00056 0.00235
Ni9 -0.00534 -0.01301 -0.01218
Ni10 -0.00412 0.00553 -0.01209
Ni11 -0.00038 0.00027 0.00268
Ni12 0.00024 0.00123 -0.00714
In1 -0.00032 0.00841 0.00824
In2 0.00030 -0.00893 -0.00763
In3 0.00013 0.00191 -0.01399
In4 -0.00014 -0.00181 0.01434
In5 0.00001 -0.00215 -0.00792
In6 -0.00002 0.00210 0.00643
In7 -0.00028 -0.00037 -0.00504
In8 0.00024 0.00048 0.00194

Si9 moved by 0.01500 0.00000 0.00000
Si1 0.00086 0.00276 0.00242
Si2 0.00000 -0.00279 -0.00240
Si3 -0.00022 0.00079 -0.00125
Si4 0.00001 -0.00077 0.00120
Si5 -0.00062 -0.00336 -0.00327
Si6 0.00066 0.00337 0.00326
Si7 0.00018 0.00285 0.00090
Si8 0.00360 -0.00287 -0.00094
Si9 -0.12531 0.00172 0.00108
Si10 -0.00014 -0.00112 0.00138
Si11 0.00000 -0.00053 -0.00181
Si12 0.03857 0.00144 0.00114
Ni1 0.00194 0.00280 -0.00756
Ni2 -0.00039 -0.00281 0.00754
Ni3 0.00199 -0.00290 -0.00249
Ni4 0.00725 0.00081 -0.00014
Ni5 0.00026 0.00300 0.00508
Ni6 -0.00040 -0.00299 -0.00506
Ni7 0.00126 0.00055 -0.00186
Ni8 -0.00599 -0.00072 0.00181
Ni9 -0.00009 0.00293 0.00235
Ni10 -0.00061 -0.00082 0.00006
Ni11 0.07455 -0.00113 0.00206
Ni12 0.00041 -0.00018 -0.00350
In1 -0.00039 0.00881 0.00785
In2 0.00013 -0.00882 -0.00785
In3 0.00012 0.00188 -0.01416
In4 -0.00015 -0.00187 0.01417
In5 0.00018 -0.00286 -0.00720
In6 -0.00002 0.00285 0.00719
In7 -0.00019 -0.00054 -0.00156
In8 0.00257 0.00053 0.00157

Si9 moved by -0.01500 0.00000 0.00000
Si1 -0.00089 0.00278 0.00244
Si2 0.00003 -0.00277 -0.00240
Si3 -0.00019 0.00077 -0.00124
Si4 0.00040 -0.00077 0.00121
Si5 -0.00061 -0.00337 -0.00324
Si6 0.00057 0.00337 0.00326
Si7 0.00027 0.00282 0.00088
Si8 -0.00405 -0.00287 -0.00094
Si9 0.12570 0.00172 0.00113
Si10 -0.00025 -0.00110 0.00138
Si11 0.00019 -0.00052 -0.00180
Si12 -0.03875 0.00143 0.00112
Ni1 -0.00110 0.00282 -0.00759
Ni2 -0.00044 -0.00282 0.00752
Ni3 -0.00192 -0.00288 -0.00249
Ni4 -0.00597 0.00079 -0.00012
Ni5 0.00028 0.00300 0.00507
Ni6 -0.00014 -0.00301 -0.00507
Ni7 0.00115 0.00056 -0.00182
Ni8 0.00358 -0.00071 0.00183
Ni9 0.00002 0.00293 0.00235
Ni10 -0.00067 -0.00082 0.00007
Ni11 -0.07534 -0.00113 0.00201
Ni12 0.00038 -0.00019 -0.00353
In1 -0.00021 0.00881 0.00785
In2 0.00046 -0.00881 -0.00786
In3 0.00015 0.00187 -0.01419
In4 -0.00011 -0.00187 0.01418
In5 -0.00009 -0.00285 -0.00719
In6 -0.00007 0.00288 0.00718
In7 -0.00027 -0.00058 -0.00157
In8 -0.00212 0.00052 0.00157

Si9 moved by 0.00000 0.01500 -0.00001
Si1 -0.00003 0.00111 0.00247
Si2 0.00002 -0.00268 -0.00234
Si3 -0.00020 0.00075 -0.00125
Si4 0.00021 0.00286 -0.00014
Si5 -0.00061 -0.00316 -0.00288
Si6 0.00061 0.00342 0.00322
Si7 0.00024 0.00280 0.00077
Si8 -0.00024 0.00755 0.00102
Si9 0.00016 -0.17395 0.00237
Si10 -0.00020 -0.00104 0.00136
Si11 0.00010 -0.00066 -0.00197
Si12 -0.00007 0.02353 -0.01891
Ni1 0.00043 0.00390 -0.00711
Ni2 -0.00041 -0.00277 0.00750
Ni3 0.00004 0.00798 -0.02200
Ni4 0.00064 0.01172 0.00859
Ni5 0.00027 0.00299 0.00512
Ni6 -0.00027 -0.00342 -0.00536
Ni7 0.00120 0.00058 -0.00167
Ni8 -0.00120 0.08465 0.00189
Ni9 -0.00004 0.00285 0.00230
Ni10 -0.00064 -0.00084 0.00020
Ni11 -0.00037 0.02697 0.02868
Ni12 0.00040 -0.00010 -0.00352
In1 -0.00031 0.00887 0.00785
In2 0.00030 -0.00884 -0.00796
In3 0.00013 0.00187 -0.01425
In4 -0.00013 -0.00192 0.01419
In5 0.00005 -0.00205 -0.00620
In6 -0.00005 0.00316 0.00741
In7 -0.00023 -0.00051 -0.00146
In8 0.00023 0.00439 0.00208

Si9 moved by 0.00000 -0.01500 0.00001
Si1 0.00000 0.00443 0.00224
Si2 0.00001 -0.00287 -0.00247
Si3 -0.00021 0.00081 -0.00124
Si4 0.00020 -0.00439 0.00264
Si5 -0.00062 -0.00359 -0.00363
Si6 0.00062 0.00331 0.00329
Si7 0.00021 0.00287 0.00101
Si8 -0.00021 -0.01322 -0.00267
Si9 0.00023 0.17407 -0.00447
Si10 -0.00019 -0.00119 0.00140
Si11 0.00009 -0.00040 -0.00165
Si12 -0.00011 -0.02225 0.02190
Ni1 0.00041 0.00173 -0.00798
Ni2 -0.00042 -0.00286 0.00756
Ni3 0.00004 -0.01384 0.01803
Ni4 0.00064 -0.00985 -0.00809
Ni5 0.00028 0.00301 0.00502
Ni6 -0.00027 -0.00258 -0.00479
Ni7 0.00121 0.00053 -0.00199
Ni8 -0.00122 -0.08398 0.00113
Ni9 -0.00003 0.00301 0.00240
Ni10 -0.00064 -0.00080 -0.00007
Ni11 -0.00042 -0.02678 -0.02236
Ni12 0.00040 -0.00026 -0.00352
In1 -0.00029 0.00876 0.00786
In2 0.00030 -0.00878 -0.00775
In3 0.00013 0.00186 -0.01410
In4 -0.00013 -0.00182 0.01416
In5 0.00005 -0.00364 -0.00813
In6 -0.00004 0.00257 0.00694
In7 -0.00023 -0.00061 -0.00166
In8 0.00023 -0.00328 0.00098

Si9 moved by 0.00100 0.00125 0.01491
Si1 0.00002 0.00178 0.01490
Si2 0.00003 -0.00277 -0.00272
Si3 -0.00021 0.00091 -0.00120
Si4 0.00020 -0.00207 0.01272
Si5 -0.00062 -0.00268 -0.00211
Si6 0.00064 0.00325 0.00289
Si7 0.00022 0.00290 0.00079
Si8 0.00003 -0.00025 -0.00853
Si9 -0.00785 -0.00959 -0.14195
Si10 -0.00019 -0.00113 0.00143
Si11 0.00008 -0.00072 -0.00213
Si12 0.00239 -0.01348 0.01462
Ni1 0.00053 0.00336 -0.00554
Ni2 -0.00042 -0.00272 0.00769
Ni3 0.00017 -0.01954 0.03944
Ni4 0.00106 0.00984 0.01920
Ni5 0.00026 0.00304 0.00530
Ni6 -0.00029 -0.00286 -0.00617
Ni7 0.00120 0.00051 -0.00121
Ni8 -0.00152 0.00646 0.00653
Ni9 -0.00004 0.00285 0.00239
Ni10 -0.00064 -0.00085 0.00036
Ni11 0.00440 0.02339 0.03280
Ni12 0.00040 -0.00021 -0.00362
In1 -0.00031 0.00923 0.00792
In2 0.00031 -0.00874 -0.00787
In3 0.00012 0.00141 -0.01453
In4 -0.00014 -0.00194 0.01407
In5 0.00006 -0.00223 -0.00202
In6 -0.00005 0.00225 0.00765
In7 -0.00022 -0.00037 -0.00154
In8 0.00038 0.00096 0.01044

Si9 moved by -0.00100 -0.00125 -0.01491
Si1 -0.00005 0.00376 -0.00999
Si2 0.00000 -0.00278 -0.00209
Si3 -0.00020 0.00065 -0.00129
Si4 0.00021 0.00051 -0.00999
Si5 -0.00061 -0.00407 -0.00442
Si6 0.00059 0.00348 0.00364
Si7 0.00022 0.00277 0.00100
Si8 -0.00047 -0.00547 0.00664
Si9 0.00891 0.01276 0.13446
Si10 -0.00020 -0.00110 0.00133
Si11 0.00011 -0.00034 -0.00149
Si12 -0.00275 0.01497 -0.01085
Ni1 0.00031 0.00226 -0.00954
Ni2 -0.00041 -0.00291 0.00737
Ni3 -0.00013 0.01206 -0.04142
Ni4 0.00020 -0.00693 -0.01737
Ni5 0.00028 0.00295 0.00484
Ni6 -0.00025 -0.00311 -0.00397
Ni7 0.00121 0.00059 -0.00246
Ni8 -0.00090 -0.00773 -0.00265
Ni9 -0.00004 0.00301 0.00231
Ni10 -0.00064 -0.00080 -0.00024
Ni11 -0.00564 -0.02378 -0.02601
Ni12 0.00039 -0.00015 -0.00342
In1 -0.00029 0.00840 0.00778
In2 0.00029 -0.00888 -0.00783
In3 0.00014 0.00233 -0.01384
In4 -0.00013 -0.00180 0.01428
In5 0.00002 -0.00348 -0.01246
In6 -0.00004 0.00348 0.00667
In7 -0.00023 -0.00075 -0.00158
In8 0.00007 0.00008 -0.00741

Si11 moved by 0.01500 0.00000 0.00000
Si1 -0.00004 0.00277 0.00240
Si2 0.00092 -0.00279 -0.00240
Si3 -0.00018 0.00078 -0.00125
Si4 0.00024 -0.00078 0.00124
Si5 -0.00065 -0.00336 -0.00326
Si6 0.00032 0.00336 0.00328
Si7 0.00358 0.00285 0.00090
Si8 -0.00018 -0.00284 -0.00089
Si9 0.00010 0.00112 -0.00139
Si10 0.03847 -0.00028 0.00066
Si11 -0.13149 0.00048 0.00005
Si12 0.00016 0.00053 0.00182
Ni1 0.00042 0.00281 -0.00753
Ni2 -0.00042 -0.00281 0.00751
Ni3 0.00011 -0.00294 -0.00235
Ni4 0.00059 0.00083 -0.00006
Ni5 0.00067 0.00300 0.00506
Ni6 -0.00033 -0.00299 -0.00508
Ni7 0.07492 -0.00085 -0.00319
Ni8 -0.00096 -0.00056 0.00184
Ni9 -0.00205 0.00292 0.00236
Ni10 0.00133 -0.00084 0.00007
Ni11 -0.00042 0.00019 0.00350
Ni12 0.00058 -0.00035 -0.00351
In1 -0.00024 0.00882 0.00783
In2 0.00030 -0.00881 -0.00785
In3 0.00013 0.00186 -0.01415
In4 -0.00010 -0.00187 0.01416
In5 0.00027 -0.00286 -0.00717
In6 -0.00074 0.00284 0.00706
In7 0.01433 -0.00079 -0.00122
In8 0.00038 0.00055 0.00156

Si11 moved by -0.01500 0.00000 0.00000
Si1 0.00001 0.00279 0.00240
Si2 -0.00089 -0.00277 -0.00240
Si3 -0.00023 0.00079 -0.00125
Si4 0.00017 -0.00079 0.00124
Si5 -0.00058 -0.00338 -0.00325
Si6 0.00091 0.00337 0.00326
Si7 -0.00313 0.00282 0.00084
Si8 -0.00026 -0.00284 -0.00088
Si9 0.00029 0.00110 -0.00136
Si10 -0.03886 -0.00030 0.00067
Si11 0.13168 0.00053 0.00005
Si12 -0.00035 0.00051 0.00181
Ni1 0.00042 0.00281 -0.00753
Ni2 -0.00041 -0.00282 0.00753
Ni3 -0.00003 -0.00292 -0.00235
Ni4 0.00069 0.00082 -0.00008
Ni5 -0.00013 0.00300 0.00506
Ni6 -0.00022 -0.00301 -0.00507
Ni7 -0.07251 -0.00086 -0.00322
Ni8 -0.00146 -0.00055 0.00181
Ni9 0.00198 0.00292 0.00236
Ni10 -0.00261 -0.00085 0.00011
Ni11 -0.00037 0.00018 0.00352
Ni12 0.00022 -0.00035 -0.00350
In1 -0.00036 0.00881 0.00788
In2 0.00030 -0.00882 -0.00786
In3 0.00013 0.00188 -0.01419
In4 -0.00017 -0.00187 0.01419
In5 -0.00018 -0.00286 -0.00717
In6 0.00065 0.00287 0.00709
In7 -0.01478 -0.00082 -0.00127
In8 0.00007 0.00057 0.00156

Si11 moved by 0.00000 0.01500 -0.00001
Si1 -0.00002 0.00276 0.00243
Si2 0.00002 -0.00296 -0.00277
Si3 -0.00021 0.00108 -0.00096
Si4 0.00022 -0.00074 0.00104
Si5 -0.00063 -0.00334 -0.00318
Si6 0.00063 0.00325 0.00339
Si7 0.00022 0.00670 0.01003
Si8 -0.00023 -0.00288 -0.00046
Si9 0.00019 0.00098 -0.00156
Si10 -0.00018 0.02186 -0.01522
Si11 0.00004 -0.16823 -0.01307
Si12 -0.00009 0.00096 0.00194
Ni1 0.00041 0.00273 -0.00755
Ni2 -0.00041 -0.00312 0.00735
Ni3 0.00004 -0.00283 -0.00243
Ni4 0.00064 0.00077 -0.00036
Ni5 0.00027 0.00310 0.00469
Ni6 -0.00027 -0.00302 -0.00489
Ni7 0.00122 0.02878 0.01890
Ni8 -0.00119 -0.00041 0.00109
Ni9 -0.00004 0.00534 0.00380
Ni10 -0.00064 0.00074 -0.00041
Ni11 -0.00039 0.00005 0.00367
Ni12 0.00039 0.09323 -0.00840
In1 -0.00030 0.00905 0.00778
In2 0.00031 -0.00879 -0.00789
In3 0.00013 0.00187 -0.01420
In4 -0.00014 -0.00213 0.01428
In5 0.00004 -0.00206 -0.00804
In6 -0.00003 0.00730 0.02414
In7 -0.00022 0.00956 -0.01456
In8 0.00023 0.00041 0.00142

Si11 moved by 0.00000 -0.01500 0.00001
Si1 -0.00001 0.00279 0.00238
Si2 0.00001 -0.00253 -0.00202
Si3 -0.00020 0.00048 -0.00152
Si4 0.00019 -0.00082 0.00144
Si5 -0.00060 -0.00340 -0.00334
Si6 0.00060 0.00349 0.00314
Si7 0.00022 -0.00095 -0.00852
Si8 -0.00022 -0.00279 -0.00132
Si9 0.00020 0.00124 -0.00120
Si10 -0.00021 -0.02392 0.01724
Si11 0.00015 0.16431 0.01094
Si12 -0.00010 0.00010 0.00167
Ni1 0.00043 0.00290 -0.00752
Ni2 -0.00043 -0.00251 0.00774
Ni3 0.00004 -0.00303 -0.00227
Ni4 0.00064 0.00088 0.00023
Ni5 0.00028 0.00289 0.00544
Ni6 -0.00028 -0.00298 -0.00525
Ni7 0.00119 -0.02786 -0.02318
Ni8 -0.00122 -0.00070 0.00259
Ni9 -0.00004 0.00051 0.00081
Ni10 -0.00063 -0.00237 0.00057
Ni11 -0.00040 0.00031 0.00337
Ni12 0.00040 -0.09078 0.00086
In1 -0.00030 0.00858 0.00793
In2 0.00029 -0.00884 -0.00782
In3 0.00013 0.00186 -0.01414
In4 -0.00012 -0.00160 0.01407
In5 0.00005 -0.00366 -0.00630
In6 -0.00006 -0.00166 -0.00948
In7 -0.00023 -0.01066 0.01176
In8 0.00022 0.00071 0.00170

Si11 moved by 0.00100 0.00125 0.01491
Si1 -0.00002 0.00236 0.00271
Si2 0.00010 -0.00261 -0.00109
Si3 -0.00021 0.00134 0.00012
Si4 0.00021 -0.00072 0.00111
Si5 -0.00062 -0.00329 -0.00269
Si6 0.00059 0.00353 0.00285
Si7 0.00047 0.00958 0.02328
Si8 -0.00024 -0.00274 -0.00079
Si9 0.00018 0.00094 -0.00169
Si10 0.00230 -0.01921 0.01457
Si11 -0.00842 -0.02626 -0.10826
Si12 -0.00007 0.00069 0.00259
Ni1 0.00041 0.00279 -0.00769
Ni2 -0.00043 -0.00424 0.00909
Ni3 0.00005 -0.00272 -0.00220
Ni4 0.00064 0.00107 -0.00116
Ni5 0.00030 0.00319 0.00371
Ni6 -0.00026 -0.00300 -0.00502
Ni7 0.00594 0.01847 0.01992
Ni8 -0.00117 -0.00094 0.00119
Ni9 -0.00018 0.00437 -0.00022
Ni10 -0.00052 0.00023 0.00584
Ni11 -0.00040 0.00014 0.00384
Ni12 0.00040 0.01376 -0.00217
In1 -0.00030 0.00947 0.00822
In2 0.00031 -0.00883 -0.00820
In3 0.00013 0.00168 -0.01406
In4 -0.00012 -0.00259 0.01475
In5 0.00007 -0.00374 -0.00909
In6 -0.00012 0.02292 0.04236
In7 0.00078 -0.01623 0.00672
In8 0.00024 0.00061 0.00150

Si11 moved by -0.00100 -0.00125 -0.01491
Si1 -0.00001 0.00319 0.00209
Si2 -0.00007 -0.00287 -0.00380
Si3 -0.00019 0.00021 -0.00262
Si4 0.00020 -0.00084 0.00138
Si5 -0.00061 -0.00344 -0.00382
Si6 0.00064 0.00319 0.00366
Si7 -0.00001 -0.00448 -0.02247
Si8 -0.00021 -0.00291 -0.00098
Si9 0.00021 0.00128 -0.00104
Si10 -0.00287 0.01753 -0.01160
Si11 0.00912 0.02546 0.10317
Si12 -0.00012 0.00035 0.00099
Ni1 0.00043 0.00285 -0.00737
Ni2 -0.00040 -0.00135 0.00599
Ni3 0.00002 -0.00314 -0.00250
Ni4 0.00064 0.00056 0.00104
Ni5 0.00024 0.00280 0.00647
Ni6 -0.00028 -0.00300 -0.00513
Ni7 -0.00393 -0.01804 -0.02382
Ni8 -0.00124 -0.00018 0.00249
Ni9 0.00010 0.00148 0.00482
Ni10 -0.00075 -0.00187 -0.00567
Ni11 -0.00039 0.00023 0.00313
Ni12 0.00039 -0.01451 -0.00448
In1 -0.00030 0.00817 0.00749
In2 0.00029 -0.00881 -0.00750
In3 0.00014 0.00206 -0.01429
In4 -0.00014 -0.00115 0.01359
In5 0.00002 -0.00190 -0.00533
In6 0.00001 -0.01614 -0.02580
In7 -0.00114 0.01476 -0.00976
In8 0.00022 0.00050 0.00165

Ni1 moved by 0.01500 0.00000 0.00000
Si1 0.03840 0.00269 0.00111
Si2 0.00003 -0.00277 -0.00241
Si3 -0.00025 0.00078 -0.00124
Si4 -0.00541 -0.00097 0.00128
Si5 0.07462 -0.00193 -0.00184
Si6 0.00044 0.00337 0.00326
Si7 0.00026 0.00283 0.00089
Si8 0.00102 -0.00287 -0.00083
Si9 0.00171 0.00113 -0.00135
Si10 -0.00017 -0.00111 0.00137
Si11 0.00009 -0.00053 -0.00181
Si12 -0.00010 0.00052 0.00180
Ni1 -0.13810 0.00303 -0.00875
Ni2 -0.00047 -0.00282 0.00756
Ni3 -0.00991 -0.00291 -0.00228
Ni4 -0.01250 0.00073 0.00013
Ni5 0.00039 0.00300 0.00506
Ni6 0.05522 -0.00437 -0.00431
Ni7 0.00116 0.00056 -0.00183
Ni8 -0.00156 -0.00054 0.00181
Ni9 -0.00007 0.00293 0.00236
Ni10 -0.00065 -0.00082 0.00007
Ni11 0.00008 0.00019 0.00351
Ni12 0.00040 -0.00018 -0.00351
In1 -0.00024 0.00884 0.00787
In2 0.00019 -0.00885 -0.00786
In3 -0.00447 0.00195 -0.01425
In4 -0.00015 -0.00189 0.01420
In5 0.00014 -0.00285 -0.00720
In6 -0.00007 0.00286 0.00720
In7 -0.00024 -0.00056 -0.00157
In8 0.00022 0.00055 0.00157

Ni1 moved by -0.01500 0.00000 0.00000
Si1 -0.03844 0.00262 0.00102
Si2 0.00000 -0.00278 -0.00241
Si3 -0.00016 0.00078 -0.00124
Si4 0.00582 -0.00096 0.00124
Si5 -0.07585 -0.00192 -0.00195
Si6 0.00079 0.00337 0.00326
Si7 0.00019 0.00284 0.00088
Si8 -0.00147 -0.00280 -0.00084
Si9 -0.00132 0.00111 -0.00136
Si10 -0.00022 -0.00112 0.00139
Si11 0.00010 -0.00051 -0.00180
Si12 -0.00009 0.00051 0.00183
Ni1 0.13894 0.00309 -0.00853
Ni2 -0.00037 -0.00281 0.00754
Ni3 0.00999 -0.00289 -0.00227
Ni4 0.01378 0.00071 0.00015
Ni5 0.00015 0.00300 0.00506
Ni6 -0.05577 -0.00436 -0.00429
Ni7 0.00126 0.00054 -0.00185
Ni8 -0.00085 -0.00055 0.00180
Ni9 0.00000 0.00294 0.00236
Ni10 -0.00063 -0.00083 0.00006
Ni11 -0.00087 0.00019 0.00350
Ni12 0.00039 -0.00018 -0.00352
In1 -0.00036 0.00881 0.00786
In2 0.00041 -0.00880 -0.00784
In3 0.00474 0.00189 -0.01422
In4 -0.00012 -0.00188 0.01416
In5 -0.00005 -0.00288 -0.00717
In6 -0.00002 0.00286 0.00717
In7 -0.00021 -0.00056 -0.00157
In8 0.00023 0.00057 0.00156

Ni1 moved by 0.00000 0.01500 -0.00001
Si1 -0.00001 0.00526 0.00681
Si2 0.00002 -0.00280 -0.00248
Si3 -0.00022 0.00077 -0.00084
Si4 0.00022 0.08441 0.00081
Si5 -0.00061 0.02488 0.01373
Si6 0.00062 0.00344 0.00322
Si7 0.00022 0.00282 0.00078
Si8 -0.00022 -0.00290 -0.00160
Si9 0.00019 0.00220 -0.00092
Si10 -0.00019 -0.00107 0.00147
Si11 0.00009 -0.00061 -0.00183
Si12 -0.00009 0.00021 0.00037
Ni1 0.00035 -0.16791 0.01163
Ni2 -0.00042 -0.00278 0.00721
Ni3 0.00003 0.00298 0.00999
Ni4 0.00065 0.00619 -0.02577
Ni5 0.00028 0.00291 0.00435
Ni6 -0.00026 0.03997 -0.02211
Ni7 0.00121 0.00061 -0.00187
Ni8 -0.00119 -0.00202 0.00142
Ni9 -0.00004 0.00294 0.00234
Ni10 -0.00064 -0.00088 0.00026
Ni11 -0.00040 0.00010 0.00458
Ni12 0.00039 -0.00017 -0.00351
In1 -0.00030 0.00929 0.00800
In2 0.00030 -0.01004 -0.00822
In3 0.00015 0.00402 -0.02147
In4 -0.00013 -0.00175 0.01342
In5 0.00004 -0.00309 -0.00701
In6 -0.00005 0.00284 0.00723
In7 -0.00023 -0.00058 -0.00158
In8 0.00023 0.00074 0.00156

Ni1 moved by 0.00000 -0.01500 0.00001
Si1 -0.00002 0.00027 -0.00185
Si2 0.00002 -0.00275 -0.00233
Si3 -0.00019 0.00079 -0.00164
Si4 0.00019 -0.08400 0.00096
Si5 -0.00062 -0.03152 -0.01964
Si6 0.00061 0.00328 0.00331
Si7 0.00023 0.00285 0.00099
Si8 -0.00023 -0.00277 -0.00030
Si9 0.00020 0.00003 -0.00184
Si10 -0.00020 -0.00116 0.00129
Si11 0.00009 -0.00044 -0.00178
Si12 -0.00010 0.00082 0.00324
Ni1 0.00048 0.17196 -0.02692
Ni2 -0.00042 -0.00286 0.00785
Ni3 0.00004 -0.00904 -0.01525
Ni4 0.00063 -0.00466 0.02535
Ni5 0.00027 0.00309 0.00575
Ni6 -0.00028 -0.04620 0.01301
Ni7 0.00120 0.00050 -0.00179
Ni8 -0.00122 0.00095 0.00229
Ni9 -0.00004 0.00292 0.00237
Ni10 -0.00064 -0.00077 -0.00012
Ni11 -0.00039 0.00028 0.00243
Ni12 0.00041 -0.00019 -0.00353
In1 -0.00030 0.00833 0.00774
In2 0.00030 -0.00765 -0.00740
In3 0.00011 -0.00015 -0.00694
In4 -0.00013 -0.00200 0.01495
In5 0.00005 -0.00264 -0.00736
In6 -0.00005 0.00288 0.00714
In7 -0.00022 -0.00054 -0.00155
In8 0.00023 0.00038 0.00156

Ni1 moved by 0.00100 0.00125 0.01491
Si1 0.00240 0.00081 0.02399
Si2 0.00003 -0.00313 -0.00248
Si3 -0.00023 0.00114 -0.00033
Si4 -0.00016 0.00576 0.00618
Si5 0.00462 0.02270 0.01781
Si6 0.00062 0.00306 0.00348
Si7 0.00022 0.00311 0.00103
Si8 -0.00015 -0.00201 0.00159
Si9 0.00031 0.00165 0.00056
Si10 -0.00018 -0.00114 0.00155
Si11 0.00010 -0.00055 -0.00196
Si12 -0.00011 0.00031 0.00325
Ni1 -0.00906 0.00755 -0.13967
Ni2 -0.00041 -0.00315 0.00494
Ni3 -0.00059 0.00544 0.01776
Ni4 -0.00022 -0.02017 0.04517
Ni5 0.00025 0.00321 0.00404
Ni6 0.00352 -0.01938 -0.00858
Ni7 0.00120 0.00020 -0.00174
Ni8 -0.00122 -0.00081 -0.00782
Ni9 -0.00005 0.00287 0.00194
Ni10 -0.00064 -0.00071 -0.00003
Ni11 -0.00037 0.00011 0.00458
Ni12 0.00039 -0.00019 -0.00374
In1 -0.00029 0.00953 0.00598
In2 0.00031 -0.00746 -0.00550
In3 -0.00018 -0.00569 0.01417
In4 -0.00012 -0.00302 0.01295
In5 0.00006 -0.00293 -0.00686
In6 -0.00005 0.00266 0.00728
In7 -0.00023 -0.00045 -0.00152
In8 0.00022 0.00069 0.00199

Ni1 moved by -0.00100 -0.00125 -0.01491
Si1 -0.00279 0.00450 -0.02025
Si2 0.00000 -0.00242 -0.00228
Si3 -0.00018 0.00040 -0.00217
Si4 0.00057 -0.00747 -0.00346
Si5 -0.00543 -0.02872 -0.02398
Si6 0.00062 0.00367 0.00310
Si7 0.00023 0.00254 0.00074
Si8 -0.00031 -0.00369 -0.00356
Si9 0.00008 0.00060 -0.00345
Si10 -0.00021 -0.00108 0.00121
Si11 0.00009 -0.00050 -0.00163
Si12 -0.00008 0.00075 0.00036
Ni1 0.00961 -0.00231 0.12685
Ni2 -0.00042 -0.00251 0.01008
Ni3 0.00071 -0.01239 -0.02401
Ni4 0.00155 0.02314 -0.04755
Ni5 0.00029 0.00279 0.00602
Ni6 -0.00391 0.01357 -0.00176
Ni7 0.00121 0.00089 -0.00193
Ni8 -0.00120 -0.00023 0.01172
Ni9 -0.00003 0.00302 0.00278
Ni10 -0.00064 -0.00092 0.00009
Ni11 -0.00043 0.00033 0.00249
Ni12 0.00040 -0.00016 -0.00330
In1 -0.00030 0.00801 0.00963
In2 0.00029 -0.01009 -0.00999
In3 0.00043 0.00905 -0.04026
In4 -0.00014 -0.00074 0.01543
In5 0.00004 -0.00279 -0.00749
In6 -0.00005 0.00308 0.00706
In7 -0.00022 -0.00068 -0.00159
In8 0.00023 0.00040 0.00110

Ni3 moved by 0.01500 0.00000 0.00000
Si1 0.07777 0.00465 0.00349
Si2 0.00009 -0.00277 -0.00241
Si3 -0.00024 0.00078 -0.00124
Si4 0.00165 -0.00072 0.00101
Si5 -0.00297 -0.00340 -0.00323
Si6 0.00073 0.00338 0.00327
Si7 0.00026 0.00283 0.00089
Si8 0.07632 -0.00466 -0.00193
Si9 0.00215 0.00106 -0.00114
Si10 -0.00025 -0.00112 0.00138
Si11 0.00016 -0.00053 -0.00179
Si12 -0.00211 0.00055 0.00176
Ni1 -0.00953 0.00280 -0.00764
Ni2 -0.00045 -0.00282 0.00752
Ni3 -0.10802 -0.00299 -0.00238
Ni4 -0.03059 0.00082 -0.00007
Ni5 0.00021 0.00300 0.00505
Ni6 0.00215 -0.00302 -0.00508
Ni7 0.00120 0.00055 -0.00184
Ni8 -0.01100 -0.00054 0.00196
Ni9 -0.00008 0.00294 0.00235
Ni10 -0.00063 -0.00083 0.00007
Ni11 0.00227 0.00021 0.00354
Ni12 0.00041 -0.00018 -0.00352
In1 -0.00037 0.00882 0.00784
In2 0.00048 -0.00882 -0.00784
In3 0.00035 0.00188 -0.01418
In4 -0.00021 -0.00188 0.01417
In5 -0.00003 -0.00286 -0.00718
In6 0.00004 0.00285 0.00718
In7 -0.00025 -0.00055 -0.00156
In8 0.00048 0.00056 0.00155

Ni3 moved by -0.01500 0.00000 0.00000
Si1 -0.07780 0.00452 0.00344
Si2 -0.00006 -0.00278 -0.00241
Si3 -0.00017 0.00078 -0.00124
Si4 -0.00124 -0.00072 0.00103
Si5 0.00174 -0.00338 -0.00321
Si6 0.00050 0.00335 0.00324
Si7 0.00018 0.00283 0.00090
Si8 -0.07676 -0.00459 -0.00197
Si9 -0.00176 0.00107 -0.00119
Si10 -0.00014 -0.00111 0.00138
Si11 0.00002 -0.00052 -0.00181
Si12 0.00192 0.00055 0.00177
Ni1 0.01037 0.00281 -0.00767
Ni2 -0.00038 -0.00282 0.00754
Ni3 0.10808 -0.00295 -0.00230
Ni4 0.03187 0.00083 -0.00005
Ni5 0.00033 0.00300 0.00507
Ni6 -0.00269 -0.00303 -0.00511
Ni7 0.00121 0.00056 -0.00184
Ni8 0.00859 -0.00053 0.00198
Ni9 0.00000 0.00292 0.00235
Ni10 -0.00065 -0.00082 0.00006
Ni11 -0.00306 0.00020 0.00352
Ni12 0.00038 -0.00018 -0.00351
In1 -0.00023 0.00882 0.00787
In2 0.00012 -0.00881 -0.00785
In3 -0.00009 0.00187 -0.01418
In4 -0.00006 -0.00186 0.01417
In5 0.00012 -0.00287 -0.00719
In6 -0.00013 0.00287 0.00719
In7 -0.00020 -0.00056 -0.00157
In8 -0.00003 0.00056 0.00157

Ni3 moved by 0.00000 0.01500 -0.00001
Si1 0.00005 0.03091 0.01636
Si2 0.00003 -0.00283 -0.00223
Si3 -0.00021 0.00080 -0.00106
Si4 0.00020 0.01212 -0.01789
Si5 -0.00062 -0.00109 -0.00218
Si6 0.00062 0.00334 0.00279
Si7 0.00022 0.00288 0.00095
Si8 -0.00024 0.02476 0.01219
Si9 0.00019 0.01202 -0.01862
Si10 -0.00020 -0.00119 0.00131
Si11 0.00008 -0.00043 -0.00160
Si12 -0.00010 0.00294 0.00299
Ni1 0.00041 0.00896 0.00118
Ni2 -0.00042 -0.00281 0.00745
Ni3 -0.00002 -0.29326 -0.01427
Ni4 0.00065 0.19509 0.00681
Ni5 0.00027 0.00312 0.00532
Ni6 -0.00027 -0.00343 -0.00755
Ni7 0.00120 0.00059 -0.00173
Ni8 -0.00120 0.00610 0.01014
Ni9 -0.00003 0.00272 0.00221
Ni10 -0.00064 -0.00069 -0.00001
Ni11 -0.00040 -0.00066 0.00112
Ni12 0.00040 -0.00015 -0.00361
In1 -0.00028 0.00882 0.00806
In2 0.00029 -0.00889 -0.00850
In3 0.00014 0.00168 -0.01362
In4 -0.00013 -0.00168 0.01421
In5 0.00004 -0.00273 -0.00772
In6 -0.00003 0.00273 0.00720
In7 -0.00023 -0.00047 -0.00171
In8 0.00024 0.00075 0.00201

Ni3 moved by 0.00000 -0.01500 0.00001
Si1 -0.00008 -0.02489 -0.01061
Si2 0.00001 -0.00273 -0.00257
Si3 -0.00020 0.00076 -0.00143
Si4 0.00021 -0.01367 0.02131
Si5 -0.00061 -0.00564 -0.00425
Si6 0.00061 0.00340 0.00374
Si7 0.00022 0.00279 0.00083
Si8 -0.00021 -0.03090 -0.01487
Si9 0.00020 -0.00981 0.01504
Si10 -0.00019 -0.00103 0.00145
Si11 0.00011 -0.00063 -0.00201
Si12 -0.00009 -0.00189 0.00049
Ni1 0.00043 -0.00306 -0.01570
Ni2 -0.00041 -0.00283 0.00760
Ni3 0.00010 0.28737 0.00946
Ni4 0.00062 -0.19340 -0.00697
Ni5 0.00027 0.00287 0.00481
Ni6 -0.00027 -0.00255 -0.00268
Ni7 0.00121 0.00052 -0.00194
Ni8 -0.00121 -0.00748 -0.00699
Ni9 -0.00004 0.00315 0.00250
Ni10 -0.00064 -0.00095 0.00013
Ni11 -0.00039 0.00100 0.00602
Ni12 0.00039 -0.00021 -0.00342
In1 -0.00032 0.00883 0.00764
In2 0.00031 -0.00873 -0.00721
In3 0.00012 0.00208 -0.01477
In4 -0.00013 -0.00208 0.01413
In5 0.00006 -0.00301 -0.00662
In6 -0.00006 0.00298 0.00716
In7 -0.00022 -0.00064 -0.00142
In8 0.00021 0.00038 0.00115

Ni3 moved by 0.00100 0.00125 0.01491
Si1 0.00542 0.02231 0.01600
Si2 0.00002 -0.00276 -0.00230
Si3 -0.00020 0.00090 -0.00079
Si4 0.00026 -0.02328 0.04510
Si5 -0.00078 -0.00151 -0.00515
Si6 0.00063 0.00291 0.00267
Si7 0.00023 0.00284 0.00085
Si8 0.00467 0.01627 0.01349
Si9 0.00033 -0.01699 0.03805
Si10 -0.00020 -0.00117 0.00142
Si11 0.00010 -0.00060 -0.00163
Si12 -0.00023 0.00219 -0.00083
Ni1 -0.00027 0.01650 0.01374
Ni2 -0.00042 -0.00283 0.00711
Ni3 -0.00720 -0.03886 -0.13567
Ni4 -0.00143 0.01124 -0.03037
Ni5 0.00025 0.00319 0.00488
Ni6 -0.00009 -0.00265 0.00294
Ni7 0.00120 0.00043 -0.00130
Ni8 -0.00180 0.01189 0.02103
Ni9 -0.00004 0.00277 0.00230
Ni10 -0.00064 -0.00065 -0.00006
Ni11 -0.00025 -0.00025 0.01182
Ni12 0.00040 -0.00012 -0.00395
In1 -0.00029 0.00881 0.00848
In2 0.00031 -0.00839 -0.00828
In3 0.00016 0.00057 -0.01409
In4 -0.00015 -0.00192 0.01434
In5 0.00004 -0.00339 -0.00655
In6 -0.00004 0.00269 0.00690
In7 -0.00023 -0.00063 -0.00157
In8 0.00025 0.00048 0.00143

Ni3 moved by -0.00100 -0.00125 -0.01491
Si1 -0.00508 -0.01631 -0.01127
Si2 0.00002 -0.00280 -0.00252
Si3 -0.00021 0.00066 -0.00169
Si4 0.00012 0.01990 -0.03991
Si5 -0.00045 -0.00519 -0.00118
Si6 0.00061 0.00382 0.00386
Si7 0.00022 0.00283 0.00093
Si8 -0.00549 -0.02244 -0.01520
Si9 0.00008 0.02095 -0.04336
Si10 -0.00019 -0.00105 0.00135
Si11 0.00009 -0.00046 -0.00197
Si12 0.00004 -0.00118 0.00425
Ni1 0.00107 -0.00966 -0.02734
Ni2 -0.00042 -0.00281 0.00797
Ni3 0.00727 0.03316 0.13089
Ni4 0.00270 -0.00959 0.03022
Ni5 0.00029 0.00280 0.00524
Ni6 -0.00044 -0.00331 -0.01318
Ni7 0.00121 0.00067 -0.00240
Ni8 -0.00057 -0.01421 -0.01881
Ni9 -0.00004 0.00309 0.00241
Ni10 -0.00064 -0.00099 0.00018
Ni11 -0.00055 0.00058 -0.00473
Ni12 0.00039 -0.00024 -0.00309
In1 -0.00031 0.00885 0.00723
In2 0.00030 -0.00924 -0.00741
In3 0.00010 0.00318 -0.01428
In4 -0.00012 -0.00185 0.01399
In5 0.00005 -0.00235 -0.00778
In6 -0.00005 0.00302 0.00746
In7 -0.00022 -0.00049 -0.00155
In8 0.00020 0.00063 0.00172

Ni4 moved by 0.01500 0.00000 0.00000
Si1 0.05254 0.00155 0.00312
Si2 0.00000 -0.00278 -0.00240
Si3 -0.00024 0.00078 -0.00125
Si4 0.00685 -0.00078 0.00111
Si5 0.00118 -0.00338 -0.00332
Si6 0.00071 0.00336 0.00326
Si7 0.00021 0.00284 0.00088
Si8 0.05024 -0.00163 -0.00157
Si9 0.00680 0.00111 -0.00125
Si10 -0.00017 -0.00111 0.00138
Si11 0.00004 -0.00052 -0.00180
Si12 0.00188 0.00053 0.00185
Ni1 -0.01272 0.00286 -0.00773
Ni2 -0.00043 -0.00282 0.00753
Ni3 -0.03119 -0.00293 -0.00234
Ni4 -0.06205 0.00086 -0.00007
Ni5 0.00022 0.00300 0.00507
Ni6 -0.00045 -0.00296 -0.00504
Ni7 0.00128 0.00056 -0.00183
Ni8 -0.01416 -0.00059 0.00203
Ni9 -0.00003 0.00293 0.00235
Ni10 -0.00061 -0.00082 0.00007
Ni11 -0.00034 0.00013 0.00347
Ni12 0.00040 -0.00018 -0.00351
In1 -0.00028 0.00880 0.00786
In2 0.00064 -0.00879 -0.00784
In3 -0.00034 0.00185 -0.01415
In4 -0.00009 -0.00186 0.01417
In5 0.00059 -0.00287 -0.00718
In6 -0.00007 0.00288 0.00717
In7 -0.00015 -0.00057 -0.00157
In8 -0.00028 0.00057 0.00154

Ni4 moved by -0.01500 0.00000 0.00000
Si1 -0.05258 0.00139 0.00319
Si2 0.00003 -0.00278 -0.00241
Si3 -0.00017 0.00078 -0.00124
Si4 -0.00644 -0.00080 0.00107
Si5 -0.00241 -0.00338 -0.00333
Si6 0.00052 0.00338 0.00326
Si7 0.00024 0.00283 0.00090
Si8 -0.05069 -0.00149 -0.00162
Si9 -0.00641 0.00112 -0.00123
Si10 -0.00022 -0.00111 0.00138
Si11 0.00014 -0.00052 -0.00181
Si12 -0.00206 0.00054 0.00189
Ni1 0.01356 0.00284 -0.00772
Ni2 -0.00041 -0.00281 0.00753
Ni3 0.03126 -0.00291 -0.00237
Ni4 0.06334 0.00085 -0.00010
Ni5 0.00032 0.00299 0.00507
Ni6 -0.00010 -0.00293 -0.00502
Ni7 0.00114 0.00055 -0.00183
Ni8 0.01174 -0.00058 0.00204
Ni9 -0.00005 0.00293 0.00235
Ni10 -0.00066 -0.00082 0.00006
Ni11 -0.00045 0.00013 0.00348
Ni12 0.00040 -0.00018 -0.00352
In1 -0.00032 0.00883 0.00784
In2 -0.00004 -0.00881 -0.00783
In3 0.00060 0.00186 -0.01416
In4 -0.00018 -0.00188 0.01417
In5 -0.00050 -0.00286 -0.00722
In6 -0.00003 0.00285 0.00719
In7 -0.00031 -0.00055 -0.00156
In8 0.00073 0.00057 0.00154

Ni4 moved by 0.00000 0.01500 -0.00001
Si1 0.00005 0.02696 -0.00606
Si2 0.00001 -0.00283 -0.00233
Si3 -0.00021 0.00075 -0.00124
Si4 0.00021 0.01074 0.01113
Si5 -0.00062 -0.00208 -0.00238
Si6 0.00063 0.00323 0.00353
Si7 0.00023 0.00280 0.00085
Si8 -0.00030 0.02119 -0.00966
Si9 0.00021 0.01178 0.00575
Si10 -0.00020 -0.00113 0.00135
Si11 0.00010 -0.00058 -0.00154
Si12 -0.00009 0.00208 0.00275
Ni1 0.00043 0.00826 -0.02951
Ni2 -0.00041 -0.00287 0.00763
Ni3 0.00006 0.19128 -0.00807
Ni4 0.00060 -0.28341 0.04629
Ni5 0.00027 0.00301 0.00471
Ni6 -0.00028 -0.00032 -0.00337
Ni7 0.00121 0.00040 -0.00209
Ni8 -0.00119 0.00570 -0.02171
Ni9 -0.00004 0.00307 0.00251
Ni10 -0.00064 -0.00069 -0.00036
Ni11 -0.00039 0.00275 0.00494
Ni12 0.00039 -0.00018 -0.00343
In1 -0.00031 0.00884 0.00750
In2 0.00031 -0.00855 -0.00780
In3 0.00013 0.00186 -0.01369
In4 -0.00014 -0.00201 0.01415
In5 0.00005 -0.00274 -0.00729
In6 -0.00006 0.00277 0.00720
In7 -0.00022 -0.00059 -0.00164
In8 0.00021 0.00049 0.00187

Ni4 moved by 0.00000 -0.01500 0.00001
Si1 -0.00009 -0.02219 0.01176
Si2 0.00002 -0.00273 -0.00247
Si3 -0.00020 0.00081 -0.00125
Si4 0.00020 -0.01202 -0.00783
Si5 -0.00061 -0.00463 -0.00424
Si6 0.00060 0.00351 0.00302
Si7 0.00022 0.00287 0.00093
Si8 -0.00015 -0.02610 0.00700
Si9 0.00018 -0.00979 -0.00927
Si10 -0.00019 -0.00109 0.00140
Si11 0.00009 -0.00047 -0.00207
Si12 -0.00010 -0.00103 0.00092
Ni1 0.00040 -0.00260 0.01501
Ni2 -0.00042 -0.00276 0.00741
Ni3 0.00002 -0.19718 0.00336
Ni4 0.00068 0.28503 -0.04645
Ni5 0.00027 0.00299 0.00544
Ni6 -0.00026 -0.00566 -0.00671
Ni7 0.00120 0.00071 -0.00157
Ni8 -0.00122 -0.00681 0.02481
Ni9 -0.00003 0.00280 0.00219
Ni10 -0.00064 -0.00096 0.00048
Ni11 -0.00040 -0.00242 0.00206
Ni12 0.00040 -0.00019 -0.00360
In1 -0.00029 0.00878 0.00819
In2 0.00029 -0.00904 -0.00788
In3 0.00014 0.00185 -0.01466
In4 -0.00013 -0.00173 0.01419
In5 0.00004 -0.00299 -0.00709
In6 -0.00004 0.00295 0.00715
In7 -0.00023 -0.00052 -0.00150
In8 0.00024 0.00064 0.00125

Ni4 moved by 0.00100 0.00125 0.01491
Si1 0.00357 -0.00480 0.01541
Si2 0.00001 -0.00265 -0.00286
Si3 -0.00020 0.00090 -0.00115
Si4 0.00064 0.01126 0.02439
Si5 -0.00050 -0.00372 0.00313
Si6 0.00060 0.00365 0.00336
Si7 0.00022 0.00298 0.00078
Si8 0.00310 -0.00978 0.01134
Si9 0.00063 0.00964 0.01590
Si10 -0.00020 -0.00098 0.00166
Si11 0.00010 -0.00082 -0.00286
Si12 0.00002 0.00021 0.00775
Ni1 -0.00050 -0.02293 0.04027
Ni2 -0.00041 -0.00263 0.00744
Ni3 -0.00205 0.02002 -0.03367
Ni4 -0.00351 0.02304 -0.14876
Ni5 0.00026 0.00282 0.00440
Ni6 -0.00026 -0.00428 -0.00106
Ni7 0.00121 0.00067 -0.00136
Ni8 -0.00210 -0.02575 0.04942
Ni9 -0.00003 0.00287 0.00225
Ni10 -0.00063 -0.00122 0.00114
Ni11 -0.00038 -0.00080 0.00734
Ni12 0.00041 -0.00019 -0.00383
In1 -0.00030 0.00926 0.00822
In2 0.00031 -0.01011 -0.00719
In3 0.00012 0.00386 -0.01537
In4 -0.00012 -0.00203 0.01390
In5 0.00009 -0.00301 -0.00586
In6 -0.00006 0.00365 0.00658
In7 -0.00022 -0.00051 -0.00104
In8 0.00019 0.00141 0.00037

Ni4 moved by -0.00100 -0.00125 -0.01491
Si1 -0.00340 0.01010 -0.01062
Si2 0.00002 -0.00292 -0.00192
Si3 -0.00021 0.00066 -0.00136
Si4 -0.00022 -0.01127 -0.01985
Si5 -0.00073 -0.00307 -0.00982
Si6 0.00064 0.00309 0.00321
Si7 0.00023 0.00269 0.00102
Si8 -0.00375 0.00437 -0.01314
Si9 -0.00024 -0.00881 -0.02054
Si10 -0.00019 -0.00124 0.00108
Si11 0.00009 -0.00022 -0.00075
Si12 -0.00021 0.00092 -0.00399
Ni1 0.00128 0.02694 -0.05300
Ni2 -0.00042 -0.00300 0.00757
Ni3 0.00212 -0.02586 0.02902
Ni4 0.00478 -0.02169 0.14862
Ni5 0.00028 0.00317 0.00578
Ni6 -0.00027 -0.00170 -0.00890
Ni7 0.00120 0.00043 -0.00229
Ni8 -0.00026 0.02635 -0.04822
Ni9 -0.00004 0.00299 0.00244
Ni10 -0.00064 -0.00041 -0.00104
Ni11 -0.00042 0.00116 -0.00044
Ni12 0.00039 -0.00018 -0.00319
In1 -0.00030 0.00836 0.00747
In2 0.00029 -0.00746 -0.00843
In3 0.00015 -0.00016 -0.01293
In4 -0.00015 -0.00172 0.01444
In5 0.00000 -0.00272 -0.00855
In6 -0.00003 0.00207 0.00775
In7 -0.00023 -0.00060 -0.00209
In8 0.00026 -0.00027 0.00269

Ni5 moved by 0.01500 0.00000 0.00000
Si1 0.00003 0.00276 0.00241
Si2 0.00159 -0.00285 -0.00240
Si3 0.07397 0.00227 0.00020
Si4 0.00012 -0.00077 0.00125
Si5 -0.00108 -0.00336 -0.00328
Si6 -0.00084 0.00319 0.00332
Si7 0.00106 0.00285 0.00086
Si8 -0.00023 -0.00282 -0.00088
Si9 0.00018 0.00111 -0.00138
Si10 -0.00033 -0.00110 0.00136
Si11 0.00049 -0.00053 -0.00180
Si12 -0.00015 0.00053 0.00182
Ni1 0.00054 0.00282 -0.00754
Ni2 0.05508 -0.00416 0.00824
Ni3 -0.00002 -0.00293 -0.00236
Ni4 0.00059 0.00082 -0.00007
Ni5 -0.14570 0.00331 0.00332
Ni6 -0.00056 -0.00301 -0.00510
Ni7 0.00152 0.00052 -0.00182
Ni8 -0.00120 -0.00056 0.00182
Ni9 0.00238 0.00293 0.00233
Ni10 -0.00081 -0.00085 0.00010
Ni11 -0.00038 0.00019 0.00352
Ni12 -0.00008 -0.00018 -0.00353
In1 -0.00153 0.00884 0.00784
In2 -0.00103 -0.00881 -0.00784
In3 0.00048 0.00186 -0.01419
In4 0.01587 -0.00206 0.01380
In5 0.00000 -0.00287 -0.00720
In6 0.00010 0.00287 0.00720
In7 -0.00035 -0.00057 -0.00156
In8 0.00029 0.00056 0.00158

Ni5 moved by -0.01500 0.00000 0.00000
Si1 -0.00006 0.00279 0.00238
Si2 -0.00156 -0.00288 -0.00236
Si3 -0.07438 0.00232 0.00025
Si4 0.00028 -0.00079 0.00123
Si5 -0.00015 -0.00334 -0.00324
Si6 0.00207 0.00317 0.00336
Si7 -0.00061 0.00285 0.00091
Si8 -0.00022 -0.00285 -0.00089
Si9 0.00021 0.00112 -0.00137
Si10 -0.00006 -0.00111 0.00138
Si11 -0.00030 -0.00052 -0.00181
Si12 -0.00004 0.00052 0.00179
Ni1 0.00030 0.00281 -0.00749
Ni2 -0.05591 -0.00416 0.00819
Ni3 0.00009 -0.00293 -0.00234
Ni4 0.00069 0.00082 -0.00006
Ni5 0.14624 0.00328 0.00330
Ni6 0.00002 -0.00300 -0.00503
Ni7 0.00089 0.00055 -0.00185
Ni8 -0.00122 -0.00054 0.00183
Ni9 -0.00245 0.00293 0.00230
Ni10 -0.00046 -0.00083 0.00006
Ni11 -0.00041 0.00018 0.00352
Ni12 0.00088 -0.00019 -0.00351
In1 0.00093 0.00882 0.00784
In2 0.00162 -0.00880 -0.00789
In3 -0.00021 0.00188 -0.01418
In4 -0.01614 -0.00209 0.01367
In5 0.00009 -0.00286 -0.00717
In6 -0.00019 0.00286 0.00716
In7 -0.00010 -0.00056 -0.00156
In8 0.00016 0.00056 0.00156

Ni5 moved by 0.00000 0.01500 -0.00001
Si1 -0.00002 0.00278 0.00235
Si2 0.00002 -0.00472 -0.00419
Si3 -0.00021 0.02795 0.02079
Si4 0.00021 -0.00086 0.00115
Si5 -0.00062 -0.00334 -0.00331
Si6 0.00062 0.09574 0.00758
Si7 0.00022 0.00339 0.00044
Si8 -0.00023 -0.00287 -0.00091
Si9 0.00019 0.00110 -0.00134
Si10 -0.00019 -0.00153 0.00154
Si11 0.00009 -0.00042 -0.00161
Si12 -0.00009 0.00051 0.00181
Ni1 0.00042 0.00272 -0.00731
Ni2 -0.00041 0.04022 -0.01212
Ni3 0.00004 -0.00281 -0.00216
Ni4 0.00064 0.00084 -0.00024
Ni5 0.00025 -0.15758 -0.00352
Ni6 -0.00027 -0.00319 -0.00569
Ni7 0.00120 0.00033 -0.00171
Ni8 -0.00120 -0.00062 0.00183
Ni9 -0.00003 0.00249 0.00270
Ni10 -0.00065 0.00184 -0.00142
Ni11 -0.00040 0.00019 0.00337
Ni12 0.00040 0.00023 -0.00358
In1 -0.00030 0.01054 0.00504
In2 0.00030 -0.00981 -0.00812
In3 0.00013 0.00147 -0.01468
In4 -0.00011 -0.00460 0.02307
In5 0.00004 -0.00278 -0.00722
In6 -0.00004 0.00267 0.00741
In7 -0.00023 -0.00042 -0.00157
In8 0.00022 0.00052 0.00166

Ni5 moved by 0.00000 -0.01500 0.00001
Si1 -0.00001 0.00277 0.00247
Si2 0.00001 -0.00106 -0.00026
Si3 -0.00020 -0.02599 -0.02237
Si4 0.00020 -0.00071 0.00133
Si5 -0.00061 -0.00340 -0.00321
Si6 0.00061 -0.08631 -0.00169
Si7 0.00022 0.00229 0.00130
Si8 -0.00022 -0.00280 -0.00087
Si9 0.00020 0.00112 -0.00142
Si10 -0.00020 -0.00069 0.00122
Si11 0.00010 -0.00063 -0.00200
Si12 -0.00010 0.00054 0.00180
Ni1 0.00042 0.00291 -0.00775
Ni2 -0.00042 -0.04596 0.02822
Ni3 0.00004 -0.00306 -0.00254
Ni4 0.00064 0.00082 0.00010
Ni5 0.00029 0.16082 0.01218
Ni6 -0.00027 -0.00281 -0.00442
Ni7 0.00121 0.00076 -0.00197
Ni8 -0.00121 -0.00049 0.00184
Ni9 -0.00004 0.00338 0.00198
Ni10 -0.00063 -0.00349 0.00163
Ni11 -0.00040 0.00018 0.00366
Ni12 0.00039 -0.00059 -0.00344
In1 -0.00030 0.00710 0.01052
In2 0.00030 -0.00783 -0.00758
In3 0.00013 0.00228 -0.01367
In4 -0.00015 0.00085 0.00519
In5 0.00005 -0.00294 -0.00715
In6 -0.00005 0.00305 0.00696
In7 -0.00022 -0.00070 -0.00156
In8 0.00023 0.00060 0.00147

Ni5 moved by 0.00100 0.00125 0.01491
Si1 -0.00001 0.00314 0.00356
Si2 0.00011 -0.00204 0.00289
Si3 0.00497 0.02949 0.02554
Si4 0.00018 -0.00116 0.00101
Si5 -0.00064 -0.00199 -0.00330
Si6 0.00051 0.00394 0.00488
Si7 0.00027 0.00364 0.00132
Si8 -0.00023 -0.00326 -0.00060
Si9 0.00020 0.00116 -0.00114
Si10 -0.00020 -0.00142 0.00031
Si11 0.00012 -0.00089 -0.00314
Si12 -0.00010 0.00070 0.00184
Ni1 0.00042 0.00212 -0.00839
Ni2 0.00333 -0.01663 0.00382
Ni3 0.00003 -0.00267 -0.00253
Ni4 0.00064 0.00047 -0.00074
Ni5 -0.00967 -0.01811 -0.04825
Ni6 -0.00033 -0.00364 -0.00703
Ni7 0.00122 0.00141 -0.00025
Ni8 -0.00121 -0.00022 0.00098
Ni9 0.00014 0.00047 0.01063
Ni10 -0.00066 0.00113 0.00376
Ni11 -0.00038 0.00008 0.00360
Ni12 0.00036 0.00007 -0.00156
In1 -0.00037 0.00892 0.01118
In2 0.00019 -0.01194 -0.01231
In3 0.00014 0.00290 -0.01597
In4 0.00096 0.00411 0.03060
In5 0.00005 -0.00250 -0.00720
In6 -0.00004 0.00264 0.00721
In7 -0.00023 -0.00028 -0.00227
In8 0.00023 0.00038 0.00156

Ni5 moved by -0.00100 -0.00125 -0.01491
Si1 -0.00002 0.00239 0.00120
Si2 -0.00009 -0.00433 -0.00652
Si3 -0.00492 -0.02689 -0.02778
Si4 0.00023 -0.00040 0.00146
Si5 -0.00059 -0.00472 -0.00314
Si6 0.00071 0.00262 0.00197
Si7 0.00017 0.00210 0.00053
Si8 -0.00022 -0.00240 -0.00118
Si9 0.00019 0.00106 -0.00160
Si10 -0.00019 -0.00078 0.00243
Si11 0.00007 -0.00016 -0.00048
Si12 -0.00008 0.00035 0.00176
Ni1 0.00041 0.00353 -0.00656
Ni2 -0.00403 0.01113 0.01107
Ni3 0.00005 -0.00320 -0.00216
Ni4 0.00064 0.00120 0.00061
Ni5 0.00975 0.02404 0.05750
Ni6 -0.00021 -0.00234 -0.00306
Ni7 0.00119 -0.00035 -0.00344
Ni8 -0.00120 -0.00089 0.00268
Ni9 -0.00022 0.00537 -0.00596
Ni10 -0.00061 -0.00264 -0.00355
Ni11 -0.00041 0.00029 0.00343
Ni12 0.00044 -0.00042 -0.00544
In1 -0.00022 0.00881 0.00409
In2 0.00041 -0.00567 -0.00333
In3 0.00012 0.00081 -0.01235
In4 -0.00135 -0.00824 -0.00290
In5 0.00004 -0.00324 -0.00715
In6 -0.00005 0.00309 0.00716
In7 -0.00022 -0.00084 -0.00086
In8 0.00022 0.00075 0.00158

Ni7 moved by 0.01500 0.00000 0.00000
Si1 -0.00002 0.00277 0.00240
Si2 0.00115 -0.00280 -0.00235
Si3 0.00134 0.00078 -0.00122
Si4 0.00021 -0.00077 0.00125
Si5 -0.00070 -0.00336 -0.00327
Si6 0.00063 0.00337 0.00328
Si7 0.04195 0.00269 -0.00054
Si8 -0.00022 -0.00284 -0.00089
Si9 0.00025 0.00111 -0.00139
Si10 -0.00498 -0.00129 0.00139
Si11 0.07382 0.00093 -0.00042
Si12 0.00016 0.00053 0.00182
Ni1 0.00037 0.00282 -0.00753
Ni2 -0.00077 -0.00279 0.00751
Ni3 0.00003 -0.00294 -0.00235
Ni4 0.00071 0.00083 -0.00007
Ni5 0.00059 0.00300 0.00505
Ni6 -0.00026 -0.00299 -0.00507
Ni7 -0.13880 0.00069 -0.00287
Ni8 -0.00117 -0.00057 0.00183
Ni9 -0.00983 0.00298 0.00248
Ni10 -0.01359 -0.00092 0.00022
Ni11 -0.00037 0.00019 0.00351
Ni12 0.05291 -0.00145 -0.00276
In1 -0.00024 0.00882 0.00783
In2 0.00036 -0.00881 -0.00785
In3 0.00014 0.00186 -0.01417
In4 -0.00018 -0.00188 0.01418
In5 0.00054 -0.00286 -0.00718
In6 -0.00191 0.00286 0.00717
In7 -0.00229 -0.00054 -0.00159
In8 0.00017 0.00056 0.00157

Ni7 moved by -0.01500 0.00000 0.00000
Si1 -0.00001 0.00278 0.00240
Si2 -0.00112 -0.00276 -0.00236
Si3 -0.00175 0.00080 -0.00122
Si4 0.00020 -0.00079 0.00123
Si5 -0.00053 -0.00337 -0.00324
Si6 0.00060 0.00335 0.00326
Si7 -0.04151 0.00269 -0.00053
Si8 -0.00023 -0.00283 -0.00089
Si9 0.00014 0.00112 -0.00137
Si10 0.00459 -0.00129 0.00137
Si11 -0.07363 0.00092 -0.00046
Si12 -0.00034 0.00051 0.00179
Ni1 0.00047 0.00281 -0.00753
Ni2 -0.00007 -0.00282 0.00749
Ni3 0.00004 -0.00292 -0.00234
Ni4 0.00057 0.00082 -0.00007
Ni5 -0.00005 0.00300 0.00507
Ni6 -0.00028 -0.00300 -0.00506
Ni7 0.14121 0.00074 -0.00280
Ni8 -0.00124 -0.00054 0.00184
Ni9 0.00976 0.00297 0.00240
Ni10 0.01231 -0.00094 0.00032
Ni11 -0.00042 0.00017 0.00350
Ni12 -0.05212 -0.00144 -0.00276
In1 -0.00036 0.00881 0.00787
In2 0.00024 -0.00883 -0.00786
In3 0.00013 0.00188 -0.01418
In4 -0.00009 -0.00186 0.01418
In5 -0.00045 -0.00285 -0.00719
In6 0.00182 0.00286 0.00718
In7 0.00184 -0.00055 -0.00162
In8 0.00029 0.00056 0.00157

Ni7 moved by 0.00000 0.01500 -0.00001
Si1 -0.00001 0.00271 0.00257
Si2 0.00001 -0.00267 -0.00329
Si3 -0.00021 0.00178 -0.00106
Si4 0.00021 -0.00074 0.00105
Si5 -0.00060 -0.00340 -0.00318
Si6 0.00062 0.00317 0.00187
Si7 0.00024 0.00494 0.00682
Si8 -0.00023 -0.00268 -0.00090
Si9 0.00019 0.00114 -0.00142
Si10 -0.00019 0.08398 0.00118
Si11 0.00010 0.02785 0.01446
Si12 -0.00010 0.00067 0.00141
Ni1 0.00043 0.00287 -0.00788
Ni2 -0.00041 -0.00429 0.00738
Ni3 0.00003 -0.00290 -0.00247
Ni4 0.00064 0.00067 0.00006
Ni5 0.00026 0.00280 0.00597
Ni6 -0.00028 -0.00306 -0.00473
Ni7 0.00115 -0.16894 0.01539
Ni8 -0.00122 -0.00063 0.00190
Ni9 -0.00004 0.00961 0.01460
Ni10 -0.00064 0.00537 -0.02686
Ni11 -0.00038 0.00024 0.00344
Ni12 0.00042 0.03930 -0.02200
In1 -0.00029 0.00905 0.00813
In2 0.00030 -0.00898 -0.00783
In3 0.00013 0.00198 -0.01421
In4 -0.00014 -0.00193 0.01407
In5 0.00005 -0.00161 -0.00748
In6 -0.00005 0.00111 0.00626
In7 -0.00022 0.00229 -0.00486
In8 0.00023 0.00031 0.00163

Ni7 moved by 0.00000 -0.01500 0.00001
Si1 -0.00002 0.00285 0.00223
Si2 0.00002 -0.00288 -0.00162
Si3 -0.00020 -0.00022 -0.00142
Si4 0.00020 -0.00083 0.00144
Si5 -0.00063 -0.00333 -0.00333
Si6 0.00061 0.00354 0.00466
Si7 0.00020 0.00073 -0.00486
Si8 -0.00022 -0.00299 -0.00089
Si9 0.00020 0.00109 -0.00133
Si10 -0.00020 -0.08466 0.00100
Si11 0.00008 -0.02878 -0.01750
Si12 -0.00009 0.00038 0.00219
Ni1 0.00041 0.00276 -0.00718
Ni2 -0.00042 -0.00132 0.00770
Ni3 0.00004 -0.00296 -0.00222
Ni4 0.00063 0.00098 -0.00019
Ni5 0.00028 0.00322 0.00416
Ni6 -0.00026 -0.00293 -0.00542
Ni7 0.00126 0.16887 -0.01928
Ni8 -0.00119 -0.00048 0.00178
Ni9 -0.00003 -0.00397 -0.01047
Ni10 -0.00064 -0.00713 0.02664
Ni11 -0.00042 0.00012 0.00359
Ni12 0.00037 -0.03986 0.01604
In1 -0.00031 0.00858 0.00757
In2 0.00030 -0.00865 -0.00787
In3 0.00014 0.00176 -0.01413
In4 -0.00013 -0.00181 0.01426
In5 0.00004 -0.00411 -0.00686
In6 -0.00004 0.00456 0.00817
In7 -0.00023 -0.00333 0.00163
In8 0.00022 0.00080 0.00150

Ni7 moved by 0.00100 0.00125 0.01491
Si1 -0.00003 0.00313 0.00229
Si2 0.00010 -0.00147 0.00046
Si3 -0.00009 0.00109 0.00022
Si4 0.00021 -0.00107 0.00138
Si5 -0.00064 -0.00349 -0.00298
Si6 0.00062 0.00245 0.00507
Si7 0.00284 0.00094 0.02582
Si8 -0.00021 -0.00274 -0.00143
Si9 0.00018 0.00127 -0.00076
Si10 -0.00053 0.00621 0.00601
Si11 0.00524 0.02318 0.01982
Si12 -0.00006 -0.00020 0.00121
Ni1 0.00043 0.00278 -0.00745
Ni2 -0.00044 -0.00335 -0.00211
Ni3 0.00003 -0.00282 -0.00181
Ni4 0.00064 0.00056 0.00043
Ni5 0.00030 0.00315 0.00675
Ni6 -0.00028 -0.00300 -0.00591
Ni7 -0.00829 0.00330 -0.14121
Ni8 -0.00121 -0.00051 0.00277
Ni9 -0.00068 0.01150 0.02184
Ni10 -0.00149 -0.02271 0.04735
Ni11 -0.00039 0.00039 0.00218
Ni12 0.00396 -0.01589 -0.00476
In1 -0.00030 0.00813 0.00783
In2 0.00031 -0.00961 -0.00776
In3 0.00013 0.00215 -0.01386
In4 -0.00013 -0.00094 0.01498
In5 0.00007 -0.00016 -0.00848
In6 -0.00016 0.00103 0.01244
In7 -0.00037 -0.00309 0.01748
In8 0.00023 -0.00021 0.00219

Ni7 moved by -0.00100 -0.00125 -0.01491
Si1 0.00000 0.00241 0.00251
Si2 -0.00008 -0.00412 -0.00544
Si3 -0.00032 0.00048 -0.00281
Si4 0.00019 -0.00048 0.00112
Si5 -0.00059 -0.00325 -0.00354
Si6 0.00061 0.00430 0.00149
Si7 -0.00277 0.00443 -0.02514
Si8 -0.00024 -0.00293 -0.00035
Si9 0.00021 0.00095 -0.00198
Si10 0.00014 -0.00855 -0.00313
Si11 -0.00462 -0.02341 -0.02309
Si12 -0.00013 0.00127 0.00246
Ni1 0.00041 0.00284 -0.00758
Ni2 -0.00040 -0.00221 0.01738
Ni3 0.00004 -0.00303 -0.00287
Ni4 0.00063 0.00109 -0.00057
Ni5 0.00024 0.00292 0.00343
Ni6 -0.00026 -0.00298 -0.00426
Ni7 0.01043 -0.00286 0.14091
Ni8 -0.00120 -0.00061 0.00084
Ni9 0.00065 -0.00671 -0.01866
Ni10 0.00027 0.02244 -0.04970
Ni11 -0.00040 -0.00002 0.00485
Ni12 -0.00301 0.01565 -0.00262
In1 -0.00030 0.00952 0.00784
In2 0.00028 -0.00800 -0.00797
In3 0.00014 0.00157 -0.01448
In4 -0.00013 -0.00285 0.01332
In5 0.00002 -0.00556 -0.00578
In6 0.00007 0.00481 0.00200
In7 -0.00010 0.00161 -0.01909
In8 0.00022 0.00130 0.00092

Ni11 moved by 0.01500 0.00000 0.00000
Si1 0.00071 0.00280 0.00239
Si2 0.00002 -0.00278 -0.00241
Si3 -0.00021 0.00078 -0.00125
Si4 0.00013 -0.00078 0.00123
Si5 -0.00013 -0.00337 -0.00325
Si6 0.00068 0.00336 0.00326
Si7 0.00021 0.00284 0.00088
Si8 0.00179 -0.00293 -0.00084
Si9 0.07514 0.00265 0.00013
Si10 -0.00018 -0.00111 0.00138
Si11 0.00007 -0.00052 -0.00181
Si12 0.00008 0.00033 0.00187
Ni1 0.00089 0.00280 -0.00753
Ni2 -0.00042 -0.00283 0.00752
Ni3 0.00270 -0.00294 -0.00240
Ni4 0.00069 0.00081 -0.00003
Ni5 0.00028 0.00300 0.00509
Ni6 -0.00075 -0.00300 -0.00508
Ni7 0.00123 0.00057 -0.00184
Ni8 0.05131 -0.00181 0.00249
Ni9 -0.00002 0.00293 0.00235
Ni10 -0.00064 -0.00083 0.00007
Ni11 -0.14267 0.00032 0.00155
Ni12 0.00061 -0.00019 -0.00351
In1 -0.00029 0.00880 0.00785
In2 0.00038 -0.00881 -0.00785
In3 0.00002 0.00187 -0.01417
In4 -0.00014 -0.00185 0.01417
In5 -0.00055 -0.00282 -0.00719
In6 0.00031 0.00288 0.00718
In7 -0.00002 -0.00056 -0.00158
In8 0.00876 0.00039 0.00131

Ni11 moved by -0.01500 0.00000 0.00000
Si1 -0.00074 0.00278 0.00240
Si2 0.00001 -0.00278 -0.00239
Si3 -0.00020 0.00078 -0.00124
Si4 0.00028 -0.00077 0.00124
Si5 -0.00110 -0.00336 -0.00327
Si6 0.00055 0.00337 0.00325
Si7 0.00024 0.00284 0.00090
Si8 -0.00224 -0.00291 -0.00089
Si9 -0.07475 0.00261 0.00008
Si10 -0.00021 -0.00111 0.00137
Si11 0.00012 -0.00053 -0.00180
Si12 -0.00027 0.00035 0.00188
Ni1 -0.00006 0.00281 -0.00753
Ni2 -0.00042 -0.00280 0.00754
Ni3 -0.00263 -0.00293 -0.00234
Ni4 0.00058 0.00081 -0.00007
Ni5 0.00026 0.00300 0.00506
Ni6 0.00021 -0.00300 -0.00507
Ni7 0.00118 0.00054 -0.00184
Ni8 -0.05372 -0.00184 0.00251
Ni9 -0.00006 0.00293 0.00234
Ni10 -0.00064 -0.00082 0.00005
Ni11 0.14187 0.00033 0.00158
Ni12 0.00018 -0.00017 -0.00352
In1 -0.00031 0.00882 0.00785
In2 0.00022 -0.00881 -0.00786
In3 0.00024 0.00186 -0.01417
In4 -0.00012 -0.00188 0.01418
In5 0.00064 -0.00282 -0.00718
In6 -0.00040 0.00286 0.00717
In7 -0.00043 -0.00055 -0.00156
In8 -0.00831 0.00040 0.00130

Ni11 moved by 0.00000 0.01500 -0.00001
Si1 -0.00001 0.00348 0.00202
Si2 0.00000 -0.00279 -0.00243
Si3 -0.00020 0.00075 -0.00124
Si4 0.00021 -0.00101 0.00153
Si5 -0.00061 -0.00344 -0.00350
Si6 0.00060 0.00342 0.00346
Si7 0.00022 0.00279 0.00081
Si8 -0.00022 -0.00481 -0.00223
Si9 0.00021 0.02818 0.02052
Si10 -0.00019 -0.00103 0.00134
Si11 0.00010 -0.00065 -0.00184
Si12 -0.00008 0.09391 0.00812
Ni1 0.00042 0.00272 -0.00765
Ni2 -0.00042 -0.00281 0.00751
Ni3 0.00004 -0.00376 -0.00273
Ni4 0.00064 0.00340 -0.00123
Ni5 0.00028 0.00300 0.00496
Ni6 -0.00027 -0.00258 -0.00485
Ni7 0.00122 0.00061 -0.00164
Ni8 -0.00120 0.03900 -0.01685
Ni9 -0.00004 0.00296 0.00240
Ni10 -0.00064 -0.00082 0.00006
Ni11 -0.00043 -0.16193 -0.00587
Ni12 0.00038 -0.00014 -0.00335
In1 -0.00030 0.00878 0.00773
In2 0.00029 -0.00878 -0.00765
In3 0.00013 0.00193 -0.01414
In4 -0.00013 -0.00195 0.01420
In5 0.00004 -0.00190 -0.01097
In6 -0.00005 0.00287 0.00754
In7 -0.00023 -0.00045 -0.00171
In8 0.00022 0.00102 0.00766

Ni11 moved by 0.00000 -0.01500 0.00001
Si1 -0.00002 0.00209 0.00276
Si2 0.00003 -0.00277 -0.00237
Si3 -0.00020 0.00081 -0.00124
Si4 0.00020 -0.00056 0.00096
Si5 -0.00062 -0.00329 -0.00302
Si6 0.00063 0.00332 0.00307
Si7 0.00022 0.00288 0.00097
Si8 -0.00022 -0.00106 0.00077
Si9 0.00018 -0.02556 -0.02238
Si10 -0.00020 -0.00119 0.00142
Si11 0.00009 -0.00039 -0.00177
Si12 -0.00011 -0.09014 -0.00496
Ni1 0.00042 0.00290 -0.00744
Ni2 -0.00042 -0.00282 0.00755
Ni3 0.00003 -0.00210 -0.00201
Ni4 0.00064 -0.00177 0.00119
Ni5 0.00026 0.00299 0.00517
Ni6 -0.00027 -0.00341 -0.00527
Ni7 0.00120 0.00049 -0.00204
Ni8 -0.00122 -0.04016 0.02149
Ni9 -0.00004 0.00290 0.00229
Ni10 -0.00064 -0.00083 0.00007
Ni11 -0.00036 0.15940 0.01143
Ni12 0.00041 -0.00022 -0.00368
In1 -0.00030 0.00884 0.00797
In2 0.00031 -0.00886 -0.00806
In3 0.00013 0.00182 -0.01421
In4 -0.00013 -0.00178 0.01415
In5 0.00005 -0.00382 -0.00359
In6 -0.00005 0.00284 0.00683
In7 -0.00023 -0.00067 -0.00142
In8 0.00023 0.00013 -0.00463

Ni11 moved by 0.00100 0.00125 0.01491
Si1 0.00002 0.00316 0.00306
Si2 0.00001 -0.00270 -0.00217
Si3 -0.00020 0.00076 -0.00131
Si4 0.00020 -0.00100 0.00048
Si5 -0.00058 -0.00375 -0.00430
Si6 0.00062 0.00339 0.00331
Si7 0.00022 0.00268 0.00172
Si8 -0.00011 0.00007 0.00336
Si9 0.00545 0.02929 0.02781
Si10 -0.00018 -0.00111 0.00127
Si11 0.00008 -0.00039 -0.00147
Si12 -0.00009 0.00348 0.00409
Ni1 0.00046 0.00386 -0.00658
Ni2 -0.00041 -0.00280 0.00731
Ni3 0.00023 -0.00546 0.00609
Ni4 0.00064 0.00254 0.00368
Ni5 0.00027 0.00286 0.00516
Ni6 -0.00031 -0.00303 -0.00308
Ni7 0.00121 0.00049 -0.00314
Ni8 0.00236 -0.01615 0.00066
Ni9 -0.00004 0.00284 0.00194
Ni10 -0.00064 -0.00074 -0.00025
Ni11 -0.01015 -0.02197 -0.05611
Ni12 0.00042 -0.00001 -0.00328
In1 -0.00031 0.00881 0.00790
In2 0.00031 -0.00892 -0.00785
In3 0.00013 0.00250 -0.01461
In4 -0.00013 -0.00183 0.01398
In5 0.00001 -0.00774 -0.00165
In6 -0.00003 0.00468 0.00558
In7 -0.00021 -0.00062 -0.00169
In8 0.00076 0.00684 0.01007

Ni11 moved by -0.00100 -0.00125 -0.01491
Si1 -0.00006 0.00250 0.00179
Si2 0.00002 -0.00286 -0.00263
Si3 -0.00020 0.00080 -0.00119
Si4 0.00021 -0.00053 0.00197
Si5 -0.00065 -0.00298 -0.00225
Si6 0.00061 0.00335 0.00321
Si7 0.00023 0.00300 0.00003
Si8 -0.00035 -0.00654 -0.00404
Si9 -0.00460 -0.02599 -0.03032
Si10 -0.00021 -0.00112 0.00148
Si11 0.00010 -0.00067 -0.00214
Si12 -0.00010 -0.00260 -0.00007
Ni1 0.00038 0.00174 -0.00847
Ni2 -0.00042 -0.00282 0.00776
Ni3 -0.00015 -0.00045 -0.01080
Ni4 0.00064 -0.00077 -0.00366
Ni5 0.00027 0.00314 0.00498
Ni6 -0.00023 -0.00296 -0.00701
Ni7 0.00120 0.00063 -0.00051
Ni8 -0.00463 0.01509 0.00282
Ni9 -0.00003 0.00302 0.00277
Ni10 -0.00064 -0.00091 0.00040
Ni11 0.00884 0.02202 0.06227
Ni12 0.00038 -0.00035 -0.00374
In1 -0.00029 0.00881 0.00779
In2 0.00029 -0.00870 -0.00785
In3 0.00014 0.00124 -0.01375
In4 -0.00014 -0.00190 0.01438
In5 0.00009 0.00237 -0.01334
In6 -0.00006 0.00101 0.00885
In7 -0.00024 -0.00046 -0.00146
In8 -0.00039 -0.00612 -0.00728

In1 moved by 0.01500 0.00000 0.00000
Si1 0.00026 0.00280 0.00241
Si2 0.00053 -0.00278 -0.00240
Si3 0.00003 0.00077 -0.00123
Si4 -0.00032 -0.00079 0.00124
Si5 0.00089 -0.00337 -0.00329
Si6 0.00028 0.00335 0.00314
Si7 0.00037 0.00283 0.00090
Si8 -0.00013 -0.00284 -0.00089
Si9 0.00010 0.00110 -0.00139
Si10 -0.00036 -0.00111 0.00139
Si11 0.00015 -0.00052 -0.00181
Si12 -0.00010 0.00054 0.00181
Ni1 0.00047 0.00281 -0.00752
Ni2 -0.00053 -0.00281 0.00757
Ni3 -0.00003 -0.00291 -0.00234
Ni4 0.00066 0.00081 -0.00007
Ni5 -0.00096 0.00301 0.00507
Ni6 -0.00160 -0.00300 -0.00508
Ni7 0.00127 0.00056 -0.00184
Ni8 -0.00115 -0.00055 0.00184
Ni9 0.00014 0.00292 0.00235
Ni10 -0.00029 -0.00081 0.00005
Ni11 -0.00039 0.00018 0.00351
Ni12 0.00047 -0.00019 -0.00351
In1 -0.02983 0.00929 0.00765
In2 0.01002 -0.00878 -0.00797
In3 -0.00300 0.00187 -0.01413
In4 0.02302 -0.00236 0.01454
In5 -0.00002 -0.00287 -0.00718
In6 -0.00003 0.00286 0.00718
In7 -0.00024 -0.00055 -0.00157
In8 0.00032 0.00055 0.00156

In1 moved by -0.01500 0.00000 0.00000
Si1 -0.00029 0.00276 0.00239
Si2 -0.00050 -0.00275 -0.00241
Si3 -0.00043 0.00077 -0.00124
Si4 0.00073 -0.00078 0.00124
Si5 -0.00212 -0.00336 -0.00327
Si6 0.00095 0.00333 0.00311
Si7 0.00008 0.00283 0.00088
Si8 -0.00031 -0.00283 -0.00088
Si9 0.00029 0.00112 -0.00137
Si10 -0.00003 -0.00112 0.00136
Si11 0.00004 -0.00052 -0.00180
Si12 -0.00009 0.00051 0.00180
Ni1 0.00036 0.00281 -0.00752
Ni2 -0.00030 -0.00281 0.00754
Ni3 0.00011 -0.00295 -0.00236
Ni4 0.00062 0.00083 -0.00007
Ni5 0.00150 0.00302 0.00505
Ni6 0.00105 -0.00300 -0.00503
Ni7 0.00114 0.00055 -0.00182
Ni8 -0.00127 -0.00055 0.00182
Ni9 -0.00022 0.00293 0.00236
Ni10 -0.00098 -0.00083 0.00008
Ni11 -0.00041 0.00018 0.00352
Ni12 0.00032 -0.00017 -0.00352
In1 0.02923 0.00884 0.00805
In2 -0.00942 -0.00859 -0.00830
In3 0.00327 0.00190 -0.01408
In4 -0.02329 -0.00214 0.01446
In5 0.00011 -0.00285 -0.00719
In6 -0.00006 0.00286 0.00719
In7 -0.00021 -0.00056 -0.00157
In8 0.00014 0.00056 0.00157

In1 moved by 0.00000 0.01500 -0.00001
Si1 -0.00001 0.00277 0.00174
Si2 0.00002 -0.00176 -0.00201
Si3 -0.00021 0.00032 -0.00182
Si4 0.00021 -0.00070 0.00178
Si5 -0.00064 -0.00317 -0.00423
Si6 0.00060 0.00803 0.01944
Si7 0.00023 0.00233 0.00135
Si8 -0.00022 -0.00273 -0.00078
Si9 0.00019 0.00117 -0.00097
Si10 -0.00020 -0.00114 0.00146
Si11 0.00010 -0.00029 -0.00116
Si12 -0.00009 0.00055 0.00180
Ni1 0.00043 0.00329 -0.00681
Ni2 -0.00044 -0.00401 0.00896
Ni3 0.00004 -0.00294 -0.00237
Ni4 0.00062 0.00085 0.00038
Ni5 0.00028 0.00474 0.00500
Ni6 -0.00027 -0.00400 -0.00813
Ni7 0.00121 0.00078 -0.00256
Ni8 -0.00120 -0.00072 0.00104
Ni9 -0.00004 0.00285 0.00278
Ni10 -0.00063 -0.00057 -0.00129
Ni11 -0.00041 0.00015 0.00352
Ni12 0.00039 -0.00014 -0.00364
In1 -0.00009 -0.05248 0.00712
In2 0.00021 -0.00049 -0.01915
In3 0.00015 0.00144 -0.00812
In4 -0.00023 0.04588 0.00692
In5 0.00006 -0.00291 -0.00730
In6 -0.00006 0.00283 0.00704
In7 -0.00022 -0.00054 -0.00165
In8 0.00022 0.00059 0.00165

In1 moved by 0.00000 -0.01500 0.00001
Si1 -0.00002 0.00279 0.00305
Si2 0.00001 -0.00378 -0.00280
Si3 -0.00020 0.00123 -0.00065
Si4 0.00020 -0.00087 0.00073
Si5 -0.00060 -0.00359 -0.00233
Si6 0.00063 -0.00149 -0.01261
Si7 0.00022 0.00331 0.00045
Si8 -0.00022 -0.00294 -0.00100
Si9 0.00020 0.00105 -0.00179
Si10 -0.00019 -0.00108 0.00131
Si11 0.00009 -0.00076 -0.00243
Si12 -0.00010 0.00050 0.00182
Ni1 0.00040 0.00232 -0.00826
Ni2 -0.00040 -0.00162 0.00611
Ni3 0.00003 -0.00292 -0.00233
Ni4 0.00065 0.00079 -0.00052
Ni5 0.00026 0.00129 0.00518
Ni6 -0.00027 -0.00201 -0.00200
Ni7 0.00120 0.00031 -0.00113
Ni8 -0.00122 -0.00039 0.00263
Ni9 -0.00003 0.00301 0.00192
Ni10 -0.00065 -0.00106 0.00141
Ni11 -0.00039 0.00021 0.00351
Ni12 0.00040 -0.00022 -0.00341
In1 -0.00051 0.07087 0.00764
In2 0.00039 -0.01723 0.00314
In3 0.00012 0.00241 -0.02035
In4 -0.00003 -0.05017 0.02243
In5 0.00003 -0.00281 -0.00707
In6 -0.00004 0.00290 0.00732
In7 -0.00023 -0.00058 -0.00147
In8 0.00023 0.00053 0.00148

In1 moved by 0.00100 0.00125 0.01491
Si1 0.00000 0.00304 0.00151
Si2 0.00007 -0.00231 -0.00080
Si3 -0.00020 0.00154 0.00361
Si4 0.00018 -0.00068 0.00258
Si5 -0.00052 -0.00384 -0.00264
Si6 0.00053 0.02056 0.03529
Si7 0.00025 0.00279 0.00051
Si8 -0.00022 -0.00291 -0.00107
Si9 0.00019 0.00111 -0.00128
Si10 -0.00020 -0.00122 0.00138
Si11 0.00008 -0.00058 -0.00139
Si12 -0.00009 0.00050 0.00145
Ni1 0.00043 0.00298 -0.00931
Ni2 -0.00043 -0.00330 0.00997
Ni3 0.00002 -0.00272 -0.00176
Ni4 0.00065 0.00047 0.00038
Ni5 0.00019 0.00030 0.00904
Ni6 -0.00034 -0.00335 -0.00975
Ni7 0.00119 0.00084 -0.00193
Ni8 -0.00119 -0.00054 0.00187
Ni9 -0.00002 0.00229 0.00201
Ni10 -0.00062 -0.00077 0.00059
Ni11 -0.00039 0.00006 0.00358
Ni12 0.00041 0.00002 -0.00354
In1 -0.00244 0.00290 -0.06524
In2 0.00107 -0.01899 0.00429
In3 -0.00010 0.01193 0.00828
In4 0.00152 -0.01025 0.01196
In5 0.00004 -0.00287 -0.00698
In6 -0.00004 0.00282 0.00730
In7 -0.00023 -0.00041 -0.00149
In8 0.00023 0.00060 0.00158

In1 moved by -0.00100 -0.00125 -0.01491
Si1 -0.00003 0.00250 0.00330
Si2 -0.00004 -0.00327 -0.00400
Si3 -0.00021 0.00003 -0.00603
Si4 0.00023 -0.00087 -0.00008
Si5 -0.00071 -0.00289 -0.00401
Si6 0.00068 -0.01282 -0.02675
Si7 0.00020 0.00289 0.00126
Si8 -0.00022 -0.00274 -0.00069
Si9 0.00020 0.00111 -0.00149
Si10 -0.00019 -0.00101 0.00139
Si11 0.00011 -0.00047 -0.00223
Si12 -0.00010 0.00056 0.00215
Ni1 0.00041 0.00264 -0.00575
Ni2 -0.00040 -0.00230 0.00518
Ni3 0.00005 -0.00315 -0.00297
Ni4 0.00063 0.00116 -0.00049
Ni5 0.00035 0.00545 0.00151
Ni6 -0.00021 -0.00264 -0.00030
Ni7 0.00122 0.00025 -0.00175
Ni8 -0.00122 -0.00056 0.00180
Ni9 -0.00006 0.00358 0.00270
Ni10 -0.00066 -0.00089 -0.00042
Ni11 -0.00040 0.00030 0.00346
Ni12 0.00039 -0.00039 -0.00350
In1 0.00185 0.01380 0.08006
In2 -0.00054 0.00177 -0.02020
In3 0.00039 -0.00862 -0.03776
In4 -0.00172 0.00670 0.01603
In5 0.00005 -0.00285 -0.00738
In6 -0.00005 0.00290 0.00706
In7 -0.00022 -0.00070 -0.00163
In8 0.00022 0.00052 0.00155

In3 moved by 0.01500 0.00000 0.00000
Si1 0.00015 0.00277 0.00238
Si2 -0.00006 -0.00279 -0.00241
Si3 -0.00026 0.00079 -0.00125
Si4 0.00350 -0.00081 0.00128
Si5 0.01260 -0.00316 -0.00358
Si6 0.00061 0.00337 0.00324
Si7 0.00021 0.00284 0.00089
Si8 -0.00001 -0.00282 -0.00090
Si9 0.00018 0.00111 -0.00139
Si10 -0.00022 -0.00111 0.00138
Si11 0.00009 -0.00053 -0.00181
Si12 -0.00006 0.00051 0.00181
Ni1 -0.00419 0.00280 -0.00747
Ni2 -0.00043 -0.00281 0.00755
Ni3 0.00026 -0.00291 -0.00232
Ni4 0.00017 0.00082 -0.00006
Ni5 0.00061 0.00300 0.00506
Ni6 0.01573 -0.00318 -0.00549
Ni7 0.00121 0.00055 -0.00184
Ni8 -0.00125 -0.00056 0.00184
Ni9 -0.00011 0.00293 0.00234
Ni10 -0.00059 -0.00083 0.00008
Ni11 -0.00051 0.00018 0.00351
Ni12 0.00039 -0.00018 -0.00351
In1 -0.00344 0.00880 0.00775
In2 0.02345 -0.00929 -0.00748
In3 -0.04873 0.00237 -0.01379
In4 0.00065 -0.00188 0.01418
In5 0.00007 -0.00285 -0.00718
In6 -0.00004 0.00287 0.00718
In7 -0.00023 -0.00056 -0.00157
In8 0.00025 0.00056 0.00158

In3 moved by -0.01500 0.00000 0.00000
Si1 -0.00018 0.00281 0.00242
Si2 0.00009 -0.00277 -0.00239
Si3 -0.00015 0.00078 -0.00125
Si4 -0.00309 -0.00082 0.00131
Si5 -0.01383 -0.00310 -0.00362
Si6 0.00062 0.00336 0.00326
Si7 0.00024 0.00283 0.00089
Si8 -0.00044 -0.00285 -0.00088
Si9 0.00021 0.00111 -0.00137
Si10 -0.00017 -0.00111 0.00138
Si11 0.00010 -0.00052 -0.00180
Si12 -0.00013 0.00053 0.00180
Ni1 0.00503 0.00277 -0.00748
Ni2 -0.00040 -0.00281 0.00753
Ni3 -0.00018 -0.00294 -0.00235
Ni4 0.00111 0.00083 -0.00009
Ni5 -0.00007 0.00300 0.00509
Ni6 -0.01627 -0.00322 -0.00566
Ni7 0.00120 0.00056 -0.00183
Ni8 -0.00116 -0.00055 0.00183
Ni9 0.00004 0.00293 0.00236
Ni10 -0.00069 -0.00082 0.00006
Ni11 -0.00029 0.00018 0.00351
Ni12 0.00040 -0.00018 -0.00352
In1 0.00284 0.00878 0.00782
In2 -0.02285 -0.00907 -0.00765
In3 0.04899 0.00217 -0.01353
In4 -0.00092 -0.00186 0.01418
In5 0.00003 -0.00287 -0.00719
In6 -0.00005 0.00286 0.00719
In7 -0.00022 -0.00056 -0.00156
In8 0.00020 0.00057 0.00157

In3 moved by 0.00000 0.01500 -0.00001
Si1 -0.00002 0.00172 0.00293
Si2 0.00001 -0.00285 -0.00187
Si3 -0.00020 0.00071 -0.00155
Si4 0.00021 0.00529 0.00248
Si5 -0.00060 0.00838 -0.01634
Si6 0.00061 0.00395 0.00406
Si7 0.00023 0.00282 0.00085
Si8 -0.00022 -0.00248 -0.00099
Si9 0.00020 0.00111 -0.00185
Si10 -0.00020 -0.00116 0.00131
Si11 0.00008 -0.00052 -0.00199
Si12 -0.00010 0.00026 0.00110
Ni1 0.00045 0.00484 -0.01514
Ni2 -0.00042 -0.00268 0.00639
Ni3 0.00004 -0.00314 -0.00364
Ni4 0.00063 0.00085 0.00196
Ni5 0.00026 0.00260 0.00617
Ni6 -0.00026 -0.00563 0.00133
Ni7 0.00120 0.00066 -0.00155
Ni8 -0.00122 -0.00061 0.00280
Ni9 -0.00005 0.00313 0.00230
Ni10 -0.00063 -0.00096 -0.00008
Ni11 -0.00039 0.00024 0.00415
Ni12 0.00041 -0.00026 -0.00348
In1 -0.00031 0.00825 0.01828
In2 0.00020 0.03898 -0.01999
In3 0.00022 -0.06186 -0.00104
In4 -0.00014 -0.00173 0.01322
In5 0.00005 -0.00288 -0.00690
In6 -0.00005 0.00293 0.00722
In7 -0.00022 -0.00059 -0.00161
In8 0.00023 0.00065 0.00145

In3 moved by 0.00000 -0.01500 0.00001
Si1 -0.00001 0.00381 0.00186
Si2 0.00002 -0.00271 -0.00293
Si3 -0.00021 0.00086 -0.00096
Si4 0.00020 -0.00683 -0.00006
Si5 -0.00063 -0.01500 0.00949
Si6 0.00062 0.00280 0.00242
Si7 0.00022 0.00285 0.00093
Si8 -0.00023 -0.00317 -0.00080
Si9 0.00019 0.00111 -0.00092
Si10 -0.00019 -0.00106 0.00145
Si11 0.00010 -0.00053 -0.00161
Si12 -0.00009 0.00079 0.00250
Ni1 0.00039 0.00067 0.00007
Ni2 -0.00041 -0.00293 0.00870
Ni3 0.00003 -0.00274 -0.00105
Ni4 0.00064 0.00082 -0.00208
Ni5 0.00028 0.00340 0.00400
Ni6 -0.00028 -0.00018 -0.01151
Ni7 0.00121 0.00044 -0.00212
Ni8 -0.00120 -0.00049 0.00087
Ni9 -0.00003 0.00273 0.00240
Ni10 -0.00065 -0.00069 0.00021
Ni11 -0.00040 0.00013 0.00289
Ni12 0.00038 -0.00010 -0.00356
In1 -0.00029 0.00922 -0.00241
In2 0.00041 -0.05706 0.00508
In3 0.00004 0.06598 -0.02782
In4 -0.00012 -0.00201 0.01511
In5 0.00004 -0.00284 -0.00746
In6 -0.00004 0.00280 0.00715
In7 -0.00023 -0.00053 -0.00152
In8 0.00023 0.00047 0.00168

In3 moved by 0.00100 0.00125 0.01491
Si1 0.00000 0.00226 0.00620
Si2 -0.00001 -0.00242 -0.00215
Si3 -0.00020 0.00064 -0.00110
Si4 0.00041 0.00127 0.01021
Si5 0.00028 -0.01375 0.00582
Si6 0.00063 0.00192 0.00304
Si7 0.00021 0.00265 0.00072
Si8 -0.00021 -0.00304 -0.00106
Si9 0.00021 0.00103 -0.00177
Si10 -0.00020 -0.00110 0.00127
Si11 0.00011 -0.00055 -0.00170
Si12 -0.00011 0.00061 0.00232
Ni1 0.00011 -0.00393 0.01849
Ni2 -0.00040 -0.00357 0.00629
Ni3 0.00005 -0.00238 -0.00242
Ni4 0.00061 0.00132 -0.00117
Ni5 0.00029 0.00246 0.00339
Ni6 0.00079 0.00548 0.01111
Ni7 0.00121 0.00052 -0.00150
Ni8 -0.00121 -0.00065 0.00278
Ni9 -0.00004 0.00298 0.00252
Ni10 -0.00063 -0.00086 -0.00020
Ni11 -0.00040 0.00022 0.00314
Ni12 0.00039 -0.00017 -0.00371
In1 -0.00055 0.01514 0.03180
In2 0.00190 -0.01249 -0.01043
In3 -0.00316 0.00930 -0.09762
In4 -0.00008 -0.00282 0.01545
In5 0.00005 -0.00292 -0.00713
In6 -0.00004 0.00283 0.00705
In7 -0.00023 -0.00057 -0.00151
In8 0.00023 0.00058 0.00190

In3 moved by -0.00100 -0.00125 -0.01491
Si1 -0.00003 0.00328 -0.00143
Si2 0.00004 -0.00312 -0.00265
Si3 -0.00021 0.00093 -0.00139
Si4 -0.00001 -0.00290 -0.00789
Si5 -0.00159 0.00735 -0.01249
Si6 0.00061 0.00479 0.00342
Si7 0.00023 0.00302 0.00104
Si8 -0.00023 -0.00260 -0.00074
Si9 0.00019 0.00119 -0.00101
Si10 -0.00019 -0.00113 0.00149
Si11 0.00008 -0.00049 -0.00190
Si12 -0.00008 0.00044 0.00129
Ni1 0.00075 0.01013 -0.03588
Ni2 -0.00044 -0.00206 0.00883
Ni3 0.00003 -0.00349 -0.00230
Ni4 0.00067 0.00034 0.00101
Ni5 0.00025 0.00353 0.00674
Ni6 -0.00147 -0.01188 -0.02198
Ni7 0.00120 0.00059 -0.00217
Ni8 -0.00120 -0.00045 0.00094
Ni9 -0.00003 0.00288 0.00219
Ni10 -0.00065 -0.00080 0.00035
Ni11 -0.00039 0.00014 0.00390
Ni12 0.00040 -0.00020 -0.00332
In1 -0.00007 0.00300 -0.01494
In2 -0.00124 -0.00504 -0.00557
In3 0.00358 -0.00656 0.07180
In4 -0.00018 -0.00097 0.01297
In5 0.00005 -0.00280 -0.00724
In6 -0.00005 0.00289 0.00732
In7 -0.00022 -0.00055 -0.00163
In8 0.00023 0.00054 0.00124

In5 moved by 0.01500 0.00000 0.00000
Si1 0.00004 0.00278 0.00242
Si2 -0.00005 -0.00279 -0.00241
Si3 -0.00018 0.00079 -0.00125
Si4 0.00006 -0.00078 0.00125
Si5 -0.00067 -0.00336 -0.00326
Si6 0.00063 0.00336 0.00325
Si7 0.00017 0.00284 0.00093
Si8 -0.00011 -0.00285 -0.00093
Si9 0.00033 0.00111 -0.00135
Si10 -0.00017 -0.00112 0.00136
Si11 0.00032 -0.00052 -0.00179
Si12 -0.00079 0.00054 0.00173
Ni1 0.00052 0.00281 -0.00752
Ni2 -0.00044 -0.00281 0.00753
Ni3 -0.00004 -0.00294 -0.00236
Ni4 0.00118 0.00083 -0.00005
Ni5 0.00022 0.00299 0.00508
Ni6 -0.00012 -0.00300 -0.00508
Ni7 0.00171 0.00056 -0.00184
Ni8 -0.00307 -0.00055 0.00188
Ni9 0.00005 0.00294 0.00235
Ni10 -0.00066 -0.00083 0.00005
Ni11 -0.00099 0.00018 0.00345
Ni12 0.00075 -0.00018 -0.00352
In1 -0.00037 0.00883 0.00785
In2 0.00032 -0.00883 -0.00785
In3 0.00015 0.00187 -0.01418
In4 -0.00013 -0.00187 0.01418
In5 -0.01565 -0.00253 -0.00753
In6 -0.00285 0.00281 0.00736
In7 0.00109 -0.00055 -0.00156
In8 0.01874 0.00027 0.00180

In5 moved by -0.01500 0.00000 0.00000
Si1 -0.00007 0.00277 0.00239
Si2 0.00008 -0.00277 -0.00238
Si3 -0.00023 0.00077 -0.00124
Si4 0.00035 -0.00077 0.00124
Si5 -0.00056 -0.00337 -0.00326
Si6 0.00060 0.00337 0.00327
Si7 0.00028 0.00283 0.00085
Si8 -0.00034 -0.00284 -0.00086
Si9 0.00006 0.00111 -0.00137
Si10 -0.00022 -0.00111 0.00138
Si11 -0.00013 -0.00051 -0.00182
Si12 0.00060 0.00051 0.00177
Ni1 0.00032 0.00281 -0.00753
Ni2 -0.00039 -0.00282 0.00753
Ni3 0.00011 -0.00292 -0.00236
Ni4 0.00010 0.00082 -0.00007
Ni5 0.00032 0.00300 0.00506
Ni6 -0.00042 -0.00300 -0.00506
Ni7 0.00071 0.00055 -0.00183
Ni8 0.00066 -0.00054 0.00186
Ni9 -0.00012 0.00291 0.00234
Ni10 -0.00062 -0.00081 0.00007
Ni11 0.00020 0.00019 0.00345
Ni12 0.00004 -0.00018 -0.00349
In1 -0.00023 0.00880 0.00785
In2 0.00028 -0.00880 -0.00786
In3 0.00011 0.00187 -0.01417
In4 -0.00014 -0.00186 0.01417
In5 0.01574 -0.00261 -0.00747
In6 0.00276 0.00286 0.00731
In7 -0.00154 -0.00056 -0.00161
In8 -0.01829 0.00031 0.00181

In5 moved by 0.00000 0.01500 -0.00001
Si1 -0.00002 0.00296 0.00228
Si2 0.00002 -0.00238 -0.00238
Si3 -0.00019 0.00068 -0.00129
Si4 0.00020 -0.00059 0.00125
Si5 -0.00061 -0.00338 -0.00324
Si6 0.00059 0.00336 0.00319
Si7 0.00023 0.00241 0.00019
Si8 -0.00024 -0.00294 -0.00010
Si9 0.00019 0.00190 -0.00082
Si10 -0.00021 -0.00082 0.00073
Si11 0.00010 0.00026 -0.00282
Si12 -0.00011 0.00491 0.02114
Ni1 0.00044 0.00259 -0.00758
Ni2 -0.00042 -0.00283 0.00732
Ni3 0.00004 -0.00279 -0.00288
Ni4 0.00064 0.00095 -0.00022
Ni5 0.00027 0.00307 0.00544
Ni6 -0.00027 -0.00319 -0.00529
Ni7 0.00120 0.00182 0.00081
Ni8 -0.00121 -0.00227 0.00002
Ni9 -0.00005 0.00281 0.00220
Ni10 -0.00062 -0.00091 0.00087
Ni11 -0.00040 0.00113 -0.00160
Ni12 0.00041 -0.00017 -0.00164
In1 -0.00031 0.00877 0.00784
In2 0.00030 -0.00884 -0.00789
In3 0.00014 0.00184 -0.01423
In4 -0.00013 -0.00181 0.01414
In5 0.00008 -0.05467 -0.01026
In6 -0.00007 -0.00022 0.00044
In7 -0.00022 0.00061 -0.00203
In8 0.00023 0.04773 -0.00359

In5 moved by 0.00000 -0.01500 0.00001
Si1 -0.00001 0.00259 0.00250
Si2 0.00001 -0.00317 -0.00243
Si3 -0.00022 0.00088 -0.00120
Si4 0.00020 -0.00097 0.00125
Si5 -0.00062 -0.00336 -0.00329
Si6 0.00064 0.00338 0.00333
Si7 0.00021 0.00325 0.00156
Si8 -0.00020 -0.00274 -0.00165
Si9 0.00020 0.00032 -0.00193
Si10 -0.00018 -0.00140 0.00201
Si11 0.00009 -0.00133 -0.00083
Si12 -0.00008 -0.00406 -0.01731
Ni1 0.00040 0.00304 -0.00748
Ni2 -0.00042 -0.00279 0.00774
Ni3 0.00003 -0.00307 -0.00180
Ni4 0.00064 0.00070 0.00010
Ni5 0.00027 0.00292 0.00471
Ni6 -0.00027 -0.00281 -0.00487
Ni7 0.00121 -0.00069 -0.00443
Ni8 -0.00120 0.00118 0.00354
Ni9 -0.00003 0.00305 0.00251
Ni10 -0.00065 -0.00073 -0.00073
Ni11 -0.00040 -0.00079 0.00875
Ni12 0.00039 -0.00020 -0.00533
In1 -0.00029 0.00887 0.00786
In2 0.00030 -0.00878 -0.00781
In3 0.00013 0.00189 -0.01411
In4 -0.00014 -0.00193 0.01421
In5 0.00001 0.04957 -0.00561
In6 -0.00002 0.00578 0.01426
In7 -0.00023 -0.00168 -0.00113
In8 0.00023 -0.04691 0.00765

In5 moved by 0.00100 0.00125 0.01491
Si1 0.00000 0.00294 0.00195
Si2 0.00000 -0.00296 -0.00245
Si3 -0.00020 0.00072 -0.00132
Si4 0.00019 -0.00092 0.00126
Si5 -0.00063 -0.00347 -0.00336
Si6 0.00061 0.00335 0.00346
Si7 0.00022 0.00321 0.00156
Si8 -0.00022 -0.00265 -0.00008
Si9 0.00020 0.00215 0.00384
Si10 -0.00019 -0.00087 0.00179
Si11 0.00011 -0.00132 -0.00370
Si12 -0.00017 0.01819 0.03713
Ni1 0.00041 0.00297 -0.00723
Ni2 -0.00040 -0.00277 0.00762
Ni3 0.00004 -0.00347 -0.00174
Ni4 0.00069 0.00073 0.00129
Ni5 0.00025 0.00297 0.00508
Ni6 -0.00024 -0.00279 -0.00508
Ni7 0.00125 0.00034 -0.00296
Ni8 -0.00133 -0.00163 0.00702
Ni9 -0.00003 0.00294 0.00206
Ni10 -0.00065 -0.00080 -0.00047
Ni11 -0.00044 -0.00356 0.00958
Ni12 0.00042 0.00017 -0.00503
In1 -0.00030 0.00869 0.00806
In2 0.00029 -0.00896 -0.00772
In3 0.00014 0.00215 -0.01414
In4 -0.00014 -0.00183 0.01403
In5 -0.00106 -0.01033 -0.11768
In6 -0.00020 -0.00396 0.06559
In7 -0.00014 0.00036 0.00034
In8 0.00151 0.00037 0.00131

In5 moved by -0.00100 -0.00125 -0.01491
Si1 -0.00003 0.00263 0.00285
Si2 0.00003 -0.00260 -0.00235
Si3 -0.00021 0.00084 -0.00118
Si4 0.00021 -0.00065 0.00123
Si5 -0.00060 -0.00327 -0.00316
Si6 0.00062 0.00339 0.00307
Si7 0.00023 0.00247 0.00024
Si8 -0.00022 -0.00307 -0.00168
Si9 0.00019 0.00009 -0.00653
Si10 -0.00020 -0.00138 0.00095
Si11 0.00008 0.00029 0.00008
Si12 -0.00004 -0.01607 -0.03143
Ni1 0.00043 0.00265 -0.00783
Ni2 -0.00043 -0.00286 0.00744
Ni3 0.00004 -0.00239 -0.00297
Ni4 0.00059 0.00091 -0.00138
Ni5 0.00029 0.00303 0.00506
Ni6 -0.00030 -0.00320 -0.00506
Ni7 0.00117 0.00075 -0.00074
Ni8 -0.00107 0.00056 -0.00330
Ni9 -0.00004 0.00292 0.00264
Ni10 -0.00063 -0.00083 0.00057
Ni11 -0.00035 0.00362 -0.00187
Ni12 0.00037 -0.00053 -0.00200
In1 -0.00030 0.00893 0.00764
In2 0.00031 -0.00867 -0.00798
In3 0.00013 0.00159 -0.01420
In4 -0.00013 -0.00191 0.01432
In5 0.00107 0.00315 0.10395
In6 0.00015 0.01018 -0.05435
In7 -0.00031 -0.00151 -0.00347
In8 -0.00100 0.00093 0.00143

In7 moved by 0.01500 0.00000 0.00000
Si1 -0.00002 0.00279 0.00241
Si2 0.00039 -0.00279 -0.00241
Si3 -0.00026 0.00079 -0.00124
Si4 0.00022 -0.00079 0.00125
Si5 -0.00065 -0.00336 -0.00326
Si6 0.00071 0.00336 0.00327
Si7 0.00109 0.00284 0.00090
Si8 -0.00020 -0.00284 -0.00091
Si9 0.00024 0.00111 -0.00138
Si10 0.00215 -0.00114 0.00142
Si11 0.01465 -0.00030 -0.00218
Si12 0.00006 0.00053 0.00179
Ni1 0.00040 0.00281 -0.00753
Ni2 -0.00042 -0.00282 0.00752
Ni3 0.00001 -0.00293 -0.00235
Ni4 0.00072 0.00083 -0.00006
Ni5 0.00014 0.00300 0.00507
Ni6 -0.00021 -0.00300 -0.00507
Ni7 -0.00086 0.00052 -0.00181
Ni8 -0.00127 -0.00055 0.00185
Ni9 0.00021 0.00295 0.00236
Ni10 -0.00115 -0.00083 0.00006
Ni11 -0.00019 0.00018 0.00354
Ni12 0.00893 -0.00030 -0.00384
In1 -0.00031 0.00882 0.00785
In2 0.00039 -0.00882 -0.00785
In3 0.00012 0.00188 -0.01418
In4 -0.00011 -0.00187 0.01418
In5 0.00137 -0.00289 -0.00717
In6 0.01846 0.00272 0.00744
In7 -0.04477 -0.00045 -0.00121
In8 0.00015 0.00057 0.00156

In7 moved by -0.01500 0.00000 0.00000
Si1 -0.00001 0.00277 0.00239
Si2 -0.00036 -0.00278 -0.00239
Si3 -0.00015 0.00077 -0.00124
Si4 0.00019 -0.00077 0.00124
Si5 -0.00058 -0.00337 -0.00326
Si6 0.00052 0.00337 0.00325
Si7 -0.00064 0.00284 0.00090
Si8 -0.00025 -0.00283 -0.00089
Si9 0.00016 0.00111 -0.00139
Si10 -0.00254 -0.00114 0.00142
Si11 -0.01446 -0.00030 -0.00217
Si12 -0.00025 0.00052 0.00180
Ni1 0.00043 0.00282 -0.00753
Ni2 -0.00042 -0.00282 0.00753
Ni3 0.00007 -0.00292 -0.00234
Ni4 0.00056 0.00082 -0.00007
Ni5 0.00040 0.00300 0.00507
Ni6 -0.00033 -0.00300 -0.00507
Ni7 0.00327 0.00052 -0.00182
Ni8 -0.00115 -0.00056 0.00184
Ni9 -0.00029 0.00291 0.00235
Ni10 -0.00013 -0.00080 0.00005
Ni11 -0.00060 0.00018 0.00354
Ni12 -0.00814 -0.00030 -0.00384
In1 -0.00028 0.00881 0.00785
In2 0.00021 -0.00881 -0.00785
In3 0.00014 0.00186 -0.01417
In4 -0.00016 -0.00187 0.01418
In5 -0.00127 -0.00290 -0.00717
In6 -0.01856 0.00274 0.00739
In7 0.04432 -0.00047 -0.00117
In8 0.00030 0.00057 0.00158

In7 moved by 0.00000 0.01500 -0.00001
Si1 -0.00001 0.00274 0.00231
Si2 0.00001 -0.00302 -0.00207
Si3 -0.00021 0.00053 -0.00128
Si4 0.00019 -0.00076 0.00129
Si5 -0.00059 -0.00339 -0.00324
Si6 0.00061 0.00333 0.00301
Si7 0.00023 0.00320 0.00066
Si8 -0.00023 -0.00293 -0.00080
Si9 0.00021 0.00116 -0.00120
Si10 -0.00019 0.00272 0.00146
Si11 0.00011 0.00962 -0.01837
Si12 -0.00011 0.00038 0.00187
Ni1 0.00042 0.00279 -0.00742
Ni2 -0.00043 -0.00263 0.00766
Ni3 0.00004 -0.00284 -0.00243
Ni4 0.00063 0.00079 -0.00002
Ni5 0.00027 0.00314 0.00535
Ni6 -0.00027 -0.00303 -0.00525
Ni7 0.00121 0.00334 -0.00436
Ni8 -0.00121 -0.00080 0.00109
Ni9 -0.00004 0.00311 0.00225
Ni10 -0.00064 -0.00089 0.00092
Ni11 -0.00040 0.00029 0.00343
Ni12 0.00039 0.00032 0.00287
In1 -0.00030 0.00883 0.00799
In2 0.00030 -0.00879 -0.00781
In3 0.00013 0.00184 -0.01418
In4 -0.00014 -0.00178 0.01419
In5 0.00006 -0.00173 -0.00633
In6 -0.00006 0.05009 0.00333
In7 -0.00023 -0.06608 0.01352
In8 0.00023 0.00043 0.00155

In7 moved by 0.00000 -0.01500 0.00001
Si1 -0.00002 0.00281 0.00250
Si2 0.00002 -0.00253 -0.00272
Si3 -0.00020 0.00104 -0.00121
Si4 0.00022 -0.00080 0.00120
Si5 -0.00064 -0.00334 -0.00328
Si6 0.00062 0.00340 0.00351
Si7 0.00021 0.00248 0.00111
Si8 -0.00022 -0.00275 -0.00098
Si9 0.00018 0.00106 -0.00156
Si10 -0.00020 -0.00495 0.00123
Si11 0.00008 -0.01059 0.01451
Si12 -0.00008 0.00068 0.00174
Ni1 0.00042 0.00283 -0.00764
Ni2 -0.00041 -0.00299 0.00740
Ni3 0.00003 -0.00301 -0.00227
Ni4 0.00065 0.00086 -0.00011
Ni5 0.00027 0.00286 0.00481
Ni6 -0.00027 -0.00296 -0.00489
Ni7 0.00120 -0.00227 0.00086
Ni8 -0.00121 -0.00031 0.00257
Ni9 -0.00004 0.00274 0.00243
Ni10 -0.00064 -0.00074 -0.00079
Ni11 -0.00039 0.00007 0.00360
Ni12 0.00040 -0.00057 -0.01007
In1 -0.00030 0.00879 0.00771
In2 0.00030 -0.00884 -0.00789
In3 0.00013 0.00190 -0.01417
In4 -0.00013 -0.00196 0.01416
In5 0.00004 -0.00402 -0.00802
In6 -0.00003 -0.04455 0.01180
In7 -0.00022 0.06500 -0.01712
In8 0.00022 0.00068 0.00157

In7 moved by 0.00100 0.00125 0.01491
Si1 -0.00002 0.00279 0.00227
Si2 0.00004 -0.00256 -0.00245
Si3 -0.00021 0.00071 -0.00125
Si4 0.00020 -0.00073 0.00137
Si5 -0.00061 -0.00336 -0.00333
Si6 0.00061 0.00331 0.00371
Si7 0.00029 0.00279 0.00437
Si8 -0.00023 -0.00283 -0.00126
Si9 0.00021 0.00122 -0.00135
Si10 -0.00004 -0.00026 0.01021
Si11 0.00105 -0.01256 0.00605
Si12 -0.00008 0.00039 0.00176
Ni1 0.00042 0.00279 -0.00748
Ni2 -0.00042 -0.00280 0.00799
Ni3 0.00004 -0.00306 -0.00235
Ni4 0.00064 0.00075 0.00047
Ni5 0.00026 0.00299 0.00439
Ni6 -0.00026 -0.00291 -0.00511
Ni7 0.00109 -0.00228 0.01566
Ni8 -0.00121 -0.00051 0.00238
Ni9 -0.00003 0.00337 0.00216
Ni10 -0.00067 -0.00052 -0.00106
Ni11 -0.00039 0.00004 0.00340
Ni12 0.00093 0.00583 0.00489
In1 -0.00030 0.00873 0.00794
In2 0.00030 -0.00872 -0.00784
In3 0.00013 0.00182 -0.01411
In4 -0.00013 -0.00198 0.01452
In5 0.00016 -0.00322 -0.00514
In6 0.00120 0.00129 0.00708
In7 -0.00316 0.00894 -0.05015
In8 0.00021 0.00054 0.00226

In7 moved by -0.00100 -0.00125 -0.01491
Si1 -0.00001 0.00276 0.00253
Si2 -0.00001 -0.00299 -0.00238
Si3 -0.00020 0.00086 -0.00126
Si4 0.00021 -0.00083 0.00111
Si5 -0.00062 -0.00337 -0.00319
Si6 0.00062 0.00342 0.00282
Si7 0.00016 0.00287 -0.00264
Si8 -0.00022 -0.00285 -0.00051
Si9 0.00018 0.00101 -0.00140
Si10 -0.00035 -0.00201 -0.00758
Si11 -0.00094 0.01191 -0.00988
Si12 -0.00010 0.00068 0.00188
Ni1 0.00042 0.00283 -0.00757
Ni2 -0.00042 -0.00283 0.00708
Ni3 0.00003 -0.00279 -0.00235
Ni4 0.00064 0.00089 -0.00061
Ni5 0.00028 0.00299 0.00576
Ni6 -0.00028 -0.00309 -0.00503
Ni7 0.00134 0.00368 -0.02101
Ni8 -0.00120 -0.00060 0.00124
Ni9 -0.00004 0.00249 0.00254
Ni10 -0.00061 -0.00112 0.00117
Ni11 -0.00040 0.00031 0.00362
Ni12 -0.00021 -0.00649 -0.01250
In1 -0.00030 0.00890 0.00776
In2 0.00030 -0.00890 -0.00786
In3 0.00014 0.00191 -0.01423
In4 -0.00014 -0.00176 0.01384
In5 -0.00006 -0.00252 -0.00916
In6 -0.00124 0.00460 0.00697
In7 0.00281 -0.01055 0.04996
In8 0.00024 0.00057 0.00090
```

### The modes' shifts

Each relaxed mode's eigenvector was applied to the two cells' dynamical matrices, which gives its frequency in each to first order and keeps the modes paired. The bulk modulus from the two cells is 2.0659/0.02400 = 86.1 GPa. For the highest mode the slope is (404.22 − 391.65)/2.0659 = 6.08 cm⁻¹ per GPa, and its Grüneisen parameter, the modulus times the slope over the frequency, is 86.1 × 6.08/397.9 = 1.32. An error bar is half the difference between the slopes from squeezing and from stretching, so it holds both the noise and the curvature.

| cm⁻¹ | Symmetry | Squeezed | Stretched | Slope (cm⁻¹ per GPa) | Grüneisen parameter | Kinetic energy and motion |
| --- | --- | --- | --- | --- | --- | --- |
| 13.16 | Ag | 17.21 | 12.78 | 2.15 ± 1.69 | 14.04 | In 48%, Ni 35%, Si 17% |
| 14.85 | Ag | 16.76 | 14.96 | 0.87 ± 0.95 | 5.06 | In 44%, Ni 38%, Si 18% |
| 29.68 | Ag | 31.25 | 29.61 | 0.79 ± 0.69 | 2.30 | In 81% |
| 30.85 | Au | 31.54 | 30.13 | 0.69 ± 0.05 | 1.91 | In 91% |
| 32.12 | Au | 33.27 | 31.08 | 1.06 ± 0.01 | 2.84 | In 92% |
| 34.58 | Ag | 38.01 | 32.96 | 2.44 ± 0.77 | 6.09 | Ni 43%, In 40%, Si 17% |
| 40.94 | Ag | 47.16 | 38.04 | 4.41 ± 1.42 | 9.28 | In 67%, Ni 25% |
| 48.75 | Au | 50.32 | 47.15 | 1.53 ± 0.09 | 2.71 | In 60%, Ni 29% |
| 50.27 | Au | 53.35 | 47.52 | 2.82 ± 0.04 | 4.83 | In 56%, Ni 30% |
| 52.14 | Ag | 53.65 | 50.83 | 1.37 ± 0.04 | 2.25 | In 58%, Ni 30% |
| 56.45 | Ag | 59.59 | 53.82 | 2.79 ± 0.13 | 4.26 | In 70%, Ni 21% |
| 67.24 | Au | 69.34 | 65.28 | 1.97 ± 0.02 | 2.52 | In 82% |
| 70.02 | Au | 71.49 | 68.57 | 1.41 ± 0.05 | 1.74 | Ni 42%, In 40%, Si 17% |
| 75.18 | Ag | 77.56 | 73.13 | 2.14 ± 0.08 | 2.46 | In 46%, Ni 39%, Si 15% |
| 75.31 | Ag | 77.82 | 73.89 | 1.90 ± 0.45 | 2.18 | In 45%, Ni 43% |
| 76.99 | Au | 78.67 | 75.85 | 1.37 ± 0.21 | 1.53 | Ni 47%, In 40% |
| 85.97 | Ag | 89.27 | 83.95 | 2.57 ± 0.51 | 2.58 | In 77%, Ni 16% |
| 90.16 | Au | 92.17 | 88.19 | 1.93 ± 0.07 | 1.84 | In 49%, Ni 42% |
| 91.45 | Ag | 94.30 | 88.73 | 2.69 ± 0.06 | 2.53 | In 52%, Ni 38% |
| 91.47 | Ag | 94.10 | 88.99 | 2.47 ± 0.05 | 2.32 | In 50%, Ni 40% |
| 92.31 | Au | 94.28 | 90.81 | 1.68 ± 0.16 | 1.57 | In 63%, Ni 28% |
| 104.93 | Au | 109.36 | 101.33 | 3.89 ± 0.24 | 3.19 | Ni 51%, In 38% |
| 105.57 | Au | 108.09 | 103.09 | 2.42 ± 0.09 | 1.97 | In 61%, Ni 31% |
| 105.57 | Ag | 107.76 | 103.44 | 2.09 ± 0.07 | 1.70 | Ni 46%, In 44% |
| 109.18 | Ag | 110.19 | 109.18 | 0.49 ± 0.48 | 0.39 | Ni 60%, Si 24%, In 16% |
| 110.20 | Au | 113.97 | 106.73 | 3.50 ± 0.02 | 2.74 | In 50%, Ni 42% |
| 114.78 | Au | 116.00 | 113.87 | 1.03 ± 0.11 | 0.77 | In 44%, Ni 40%, Si 16% |
| 115.26 | Ag | 119.97 | 111.06 | 4.32 ± 0.06 | 3.22 | In 75%, Ni 21% |
| 115.71 | Ag | 118.04 | 113.97 | 1.97 ± 0.20 | 1.47 | In 45%, Ni 43% |
| 118.63 | Ag | 120.66 | 117.07 | 1.74 ± 0.16 | 1.26 | Ni 57%, In 37% |
| 118.67 | Au | 122.15 | 115.68 | 3.13 ± 0.10 | 2.27 | Ni 53%, In 33% |
| 120.56 | Au | 122.06 | 119.12 | 1.42 ± 0.04 | 1.02 | Ni 55%, In 39% |
| 128.58 | Ag | 132.35 | 124.76 | 3.67 ± 0.19 | 2.46 | Ni 94% |
| 128.65 | Au | 132.46 | 124.77 | 3.72 ± 0.20 | 2.49 | Ni 94% |
| 129.84 | Ag | 132.86 | 127.37 | 2.66 ± 0.16 | 1.76 | Ni 63%, In 29% |
| 130.50 | Au | 135.34 | 126.03 | 4.51 ± 0.02 | 2.97 | In 85% |
| 136.24 | Au | 140.05 | 133.11 | 3.36 ± 0.19 | 2.12 | Ni 52%, In 41% |
| 140.33 | Au | 145.53 | 135.56 | 4.82 ± 0.01 | 2.96 | In 57%, Ni 37% |
| 141.55 | Ag | 145.64 | 137.86 | 3.77 ± 0.03 | 2.29 | In 53%, Ni 35% |
| 149.35 | Ag | 156.39 | 143.44 | 6.27 ± 0.28 | 3.61 | In 71%, Ni 24% |
| 154.93 | Au | 157.65 | 152.48 | 2.50 ± 0.03 | 1.39 | Ni 69%, Si 17% |
| 155.59 | Ag | 158.55 | 153.01 | 2.68 ± 0.07 | 1.48 | Ni 57%, In 28% |
| 166.93 | Ag | 173.12 | 160.29 | 6.21 ± 0.50 | 3.20 | In 81% |
| 181.48 | Au | 184.57 | 178.43 | 2.97 ± 0.11 | 1.41 | Ni 62%, Si 28% |
| 184.66 | Ag | 189.61 | 180.33 | 4.49 ± 0.11 | 2.09 | Ni 53%, In 26%, Si 20% |
| 201.76 | Au | 203.71 | 199.80 | 1.89 ± 0.09 | 0.81 | Ni 76%, Si 24% |
| 202.02 | Ag | 204.06 | 200.08 | 1.93 ± 0.05 | 0.82 | Ni 76%, Si 24% |
| 204.64 | Au | 206.58 | 202.68 | 1.89 ± 0.10 | 0.79 | Ni 77%, Si 23% |
| 204.75 | Ag | 206.78 | 202.74 | 1.96 ± 0.08 | 0.82 | Ni 78%, Si 22% |
| 218.56 | Ag | 220.35 | 216.97 | 1.63 ± 0.03 | 0.64 | Ni 82%, Si 18% |
| 218.80 | Au | 220.36 | 217.24 | 1.51 ± 0.07 | 0.60 | Ni 82%, Si 18% |
| 223.68 | Au | 225.66 | 221.59 | 1.97 ± 0.15 | 0.76 | Si 63%, Ni 37%; stretches Ni–Si |
| 223.73 | Ag | 225.59 | 221.99 | 1.74 ± 0.02 | 0.67 | Si 63%, Ni 37%; stretches Ni–Si |
| 234.44 | Au | 237.55 | 231.51 | 2.92 ± 0.05 | 1.07 | Si 55%, Ni 44%; stretches Ni–Si |
| 235.51 | Ag | 239.25 | 232.62 | 3.21 ± 0.27 | 1.17 | Si 55%, Ni 44%; stretches Ni–Si |
| 239.62 | Ag | 242.07 | 237.19 | 2.36 ± 0.10 | 0.85 | Ni 75%, Si 24% |
| 240.17 | Au | 242.53 | 237.74 | 2.32 ± 0.15 | 0.83 | Ni 74%, Si 25% |
| 252.27 | Au | 255.28 | 249.28 | 2.90 ± 0.13 | 0.99 | Si 57%, Ni 41% |
| 254.35 | Ag | 257.22 | 251.47 | 2.78 ± 0.14 | 0.94 | Si 57%, Ni 40% |
| 256.58 | Ag | 260.62 | 252.57 | 3.89 ± 0.17 | 1.31 | Si 84% |
| 257.68 | Au | 262.05 | 253.47 | 4.15 ± 0.11 | 1.39 | Si 85% |
| 262.53 | Au | 265.77 | 259.38 | 3.09 ± 0.10 | 1.01 | Si 63%, Ni 35% |
| 262.79 | Ag | 265.95 | 259.74 | 3.00 ± 0.09 | 0.98 | Si 63%, Ni 35% |
| 279.15 | Au | 280.31 | 278.12 | 1.06 ± 0.02 | 0.33 | Si 72%, Ni 28%; stretches Ni–Si |
| 279.79 | Ag | 280.95 | 278.77 | 1.05 ± 0.02 | 0.32 | Si 72%, Ni 28%; stretches Ni–Si |
| 282.82 | Au | 285.20 | 280.43 | 2.31 ± 0.11 | 0.70 | Si 72%, Ni 28%; stretches Ni–Si |
| 282.88 | Ag | 285.13 | 280.63 | 2.18 ± 0.10 | 0.66 | Si 72%, Ni 28%; stretches Ni–Si |
| 289.41 | Au | 293.49 | 285.37 | 3.93 ± 0.16 | 1.17 | Si 69%, Ni 30%; stretches Ni–Si |
| 289.63 | Ag | 294.10 | 285.57 | 4.13 ± 0.02 | 1.23 | Si 65%, Ni 34%; stretches Ni–Si |
| 291.06 | Au | 294.16 | 287.91 | 3.03 ± 0.17 | 0.89 | Si 87%; stretches Ni–Si |
| 291.92 | Ag | 295.00 | 288.70 | 3.05 ± 0.20 | 0.90 | Si 92%; stretches Ni–Si |
| 327.60 | Au | 330.92 | 324.30 | 3.21 ± 0.14 | 0.84 | Si 74%, Ni 26%; stretches Ni–Si |
| 328.01 | Ag | 331.29 | 324.72 | 3.18 ± 0.15 | 0.83 | Si 72%, Ni 27%; stretches Ni–Si |
| 335.11 | Ag | 339.66 | 331.29 | 4.05 ± 0.18 | 1.04 | Si 92%; stretches Ni–Si |
| 337.53 | Au | 341.47 | 333.60 | 3.81 ± 0.17 | 0.97 | Si 91%; stretches Ni–Si |
| 352.39 | Au | 355.92 | 348.94 | 3.38 ± 0.12 | 0.83 | Si 79%, Ni 21%; stretches Ni–Si |
| 352.73 | Ag | 356.24 | 349.27 | 3.37 ± 0.13 | 0.82 | Si 80%, Ni 20%; stretches Ni–Si |
| 356.43 | Au | 360.12 | 352.74 | 3.57 ± 0.17 | 0.86 | Si 82%, Ni 18%; stretches Ni–Si |
| 356.63 | Ag | 360.28 | 352.97 | 3.54 ± 0.17 | 0.85 | Si 82%, Ni 18%; stretches Ni–Si |
| 370.44 | Ag | 375.65 | 365.22 | 5.05 ± 0.23 | 1.17 | Si 74%, Ni 25%; stretches Ni–Si |
| 370.57 | Au | 375.48 | 365.69 | 4.74 ± 0.20 | 1.10 | Si 74%, Ni 26%; stretches Ni–Si |
| 372.44 | Ag | 377.22 | 367.66 | 4.63 ± 0.22 | 1.07 | Si 77%, Ni 23%; stretches Ni–Si |
| 372.91 | Au | 378.01 | 367.80 | 4.94 ± 0.23 | 1.14 | Si 77%, Ni 23%; stretches Ni–Si |
| 378.28 | Ag | 382.15 | 374.40 | 3.75 ± 0.18 | 0.85 | Si 79%, Ni 21%; stretches Ni–Si |
| 378.35 | Au | 382.33 | 374.30 | 3.88 ± 0.21 | 0.88 | Si 79%, Ni 21%; stretches Ni–Si |
| 378.86 | Au | 382.91 | 374.78 | 3.93 ± 0.19 | 0.89 | Si 87%; stretches Ni–Si |
| 379.53 | Ag | 383.58 | 375.46 | 3.93 ± 0.19 | 0.89 | Si 86%; stretches Ni–Si |
| 389.77 | Ag | 395.13 | 384.45 | 5.17 ± 0.22 | 1.14 | Si 95%; stretches Ni–Si |
| 389.77 | Au | 395.14 | 384.44 | 5.18 ± 0.21 | 1.14 | Si 95%; stretches Ni–Si |
| 396.59 | Ag | 400.50 | 392.71 | 3.77 ± 0.16 | 0.82 | Ni 91% |
| 396.74 | Au | 400.70 | 392.76 | 3.84 ± 0.19 | 0.83 | Ni 91% |
| 397.69 | Ag | 404.01 | 391.42 | 6.09 ± 0.25 | 1.32 | Si 75%, Ni 25%; stretches Ni–Si |
| 397.91 | Au | 404.22 | 391.65 | 6.08 ± 0.25 | 1.32 | Si 76%, Ni 24%; stretches Ni–Si |

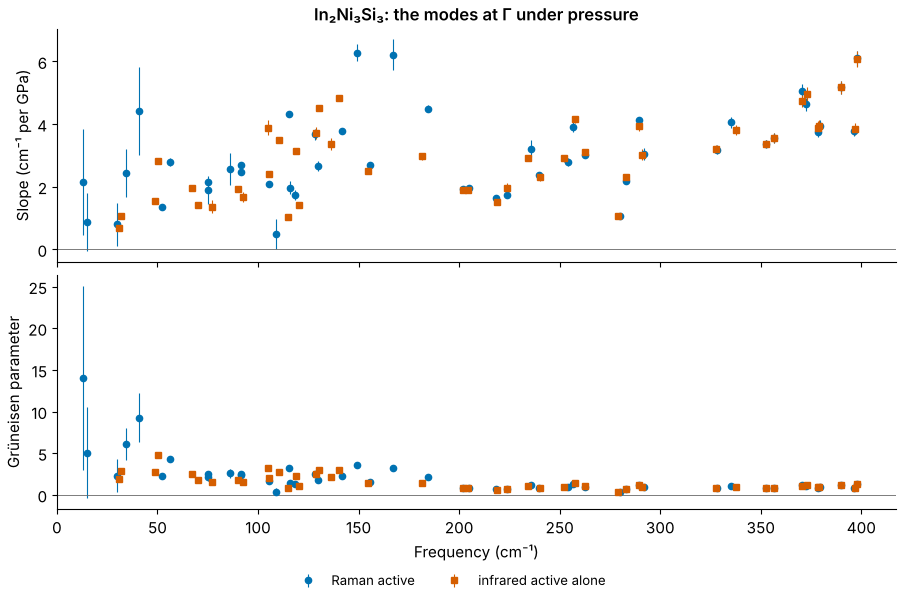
The slope with pressure (top) and the Grüneisen parameter (bottom) of each mode at Γ of polymorph S7 of In2Ni3Si3. An error bar is half the difference between the slopes from squeezing and from stretching.

The error bars are numerical, and rounded up. They leave out the functional's own error, which is usually the larger, and all effects of temperature.


```
Our DFT code, r²SCAN+rVV10, the stress and forces of a strained cell: 32 atoms (P-1 at rest), 11×8×2 k-points, 500 eV, 12 s (median of 12 runs) on one NVIDIA H100 GPU
Our DFT code, r²SCAN+rVV10, the forces in the squeezed cell: 32 atoms (P-1 at rest), 10×8×2 k-points, 500 eV, 7 s (median of 97 runs) on one NVIDIA H100 GPU
Our DFT code, r²SCAN+rVV10, the forces in the stretched cell: 32 atoms (P-1 at rest), 10×8×2 k-points, 500 eV, 8 s (median of 97 runs) on one NVIDIA H100 GPU
```

## Thermal expansion and heat capacity of polymorph S7

The phonons here are calculated in the learned interatomic potential that was used for the structure search.

A harmonic crystal doesn't expand. A real one does because its frequencies change with strain, so that straining it can lower the phonons' free energy at the cost of some elastic energy. Two routes are taken. The first expands to first order about the static structure, which gives every direction. The second finds the least of the free energy over several volumes, which also gives the bulk modulus against temperature, but it keeps the static shape of the cell at each volume. Neither includes the change of frequency that the phonons' own amplitudes bring.

### Polymorph S7

The structure (P-1, 32 atoms) was taken from DFT and relaxed again in the learned potential, since phonons need a structure at rest in the forces that are used. Its volume went from 15.312 to 15.287 Å³ per atom, a change of −0.2%, and the furthest that an atom moved within the cell was 0.114 Å. The conventional cell is then a = 3.755, b = 4.741 and c = 27.614 Å, with α = 85.8°, β = 86.1° and γ = 90.0°.

The force constants come from moving each of the 32 atoms of the primitive cell by ±0.02 Å along three axes, in a supercell of 2688 atoms whose shortest repeat is 36.1 Å. On a mesh of 16×14×2 wave vectors, which avoids Γ, the frequencies reach 13.33 THz and average 6.12 THz. As interpolated, the lowest is imaginary, at 0.46i THz, and the 0.09% of the modes that are imaginary or under 0.1 THz are left out of every sum.

The softest interpolated modes were calculated again in supercells that hold their wave vectors, which are given in the conventional cell's reciprocal axes.

| q | Atoms in the supercell | Lowest mode as interpolated (THz) | Calculated directly (THz) |
| --- | --- | --- | --- |
| (−1/2, 1/2, −1/2) | 64 | 0.48i | 0.48i |

The mesh's modes are spread as follows, per atom of the crystal. Each mode is divided among the elements by their shares of its kinetic energy.

| Frequency (THz) | All | Si | Ni | In |
| --- | --- | --- | --- | --- |
| 0.00 to 0.44 | 0.0036 | 0.0002 | 0.0004 | 0.0030 |
| 0.44 to 0.89 | 0.0371 | 0.0011 | 0.0022 | 0.0338 |
| 0.89 to 1.33 | 0.0716 | 0.0019 | 0.0047 | 0.0650 |
| 1.33 to 1.78 | 0.1338 | 0.0058 | 0.0256 | 0.1024 |
| 1.78 to 2.22 | 0.1126 | 0.0078 | 0.0308 | 0.0740 |
| 2.22 to 2.67 | 0.1550 | 0.0120 | 0.0428 | 0.1002 |
| 2.67 to 3.11 | 0.1370 | 0.0145 | 0.0482 | 0.0743 |
| 3.11 to 3.55 | 0.1967 | 0.0183 | 0.0739 | 0.1045 |
| 3.55 to 4.00 | 0.1932 | 0.0198 | 0.1051 | 0.0683 |
| 4.00 to 4.44 | 0.1503 | 0.0152 | 0.0832 | 0.0518 |
| 4.44 to 4.89 | 0.1101 | 0.0161 | 0.0707 | 0.0233 |
| 4.89 to 5.33 | 0.1066 | 0.0207 | 0.0604 | 0.0255 |
| 5.33 to 5.78 | 0.0845 | 0.0233 | 0.0572 | 0.0041 |
| 5.78 to 6.22 | 0.1120 | 0.0332 | 0.0757 | 0.0031 |
| 6.22 to 6.66 | 0.1011 | 0.0357 | 0.0621 | 0.0033 |
| 6.66 to 7.11 | 0.1177 | 0.0552 | 0.0593 | 0.0033 |
| 7.11 to 7.55 | 0.1381 | 0.0774 | 0.0578 | 0.0029 |
| 7.55 to 8.00 | 0.1042 | 0.0583 | 0.0441 | 0.0018 |
| 8.00 to 8.44 | 0.0978 | 0.0641 | 0.0333 | 0.0004 |
| 8.44 to 8.89 | 0.0886 | 0.0560 | 0.0322 | 0.0004 |
| 8.89 to 9.33 | 0.0749 | 0.0577 | 0.0169 | 0.0003 |
| 9.33 to 9.77 | 0.1115 | 0.0870 | 0.0240 | 0.0004 |
| 9.77 to 10.22 | 0.0938 | 0.0728 | 0.0207 | 0.0003 |
| 10.22 to 10.66 | 0.0753 | 0.0549 | 0.0203 | 0.0002 |
| 10.66 to 11.11 | 0.0845 | 0.0698 | 0.0145 | 0.0003 |
| 11.11 to 11.55 | 0.1783 | 0.1487 | 0.0292 | 0.0004 |
| 11.55 to 11.99 | 0.0134 | 0.0101 | 0.0032 | 0.0000 |
| 11.99 to 12.44 | 0.0547 | 0.0440 | 0.0107 | 0.0000 |
| 12.44 to 12.88 | 0.0435 | 0.0348 | 0.0087 | 0.0000 |
| 12.88 to 13.33 | 0.0156 | 0.0086 | 0.0070 | 0.0000 |

#### Heat capacity and entropy

With x = hν/kT, a mode adds k·x²eˣ/(eˣ − 1)² to the heat capacity, k[x/(eˣ − 1) − ln(1 − e⁻ˣ)] to the entropy, and hν/2 + kT ln(1 − e⁻ˣ) to the free energy. These are averaged over the mesh, and given per atom. The mean square frequency is 48.50 THz², which corresponds to a Debye temperature of (h/k)·√(5⟨ν²⟩/3) = 432 K.

| T (K) | Free energy (meV) | Energy (meV) | Entropy (k) | Cv (k) | Cv (J/(g K)) |
| --- | --- | --- | --- | --- | --- |
| 0 | 37.99 | 37.99 | 0.0000 | 0.0000 | 0.0000 |
| 30 | 37.85 | 38.31 | 0.1770 | 0.3642 | 0.0494 |
| 40 | 37.65 | 38.72 | 0.3105 | 0.5739 | 0.0779 |
| 50 | 37.31 | 39.30 | 0.4608 | 0.7798 | 0.1059 |
| 75 | 35.89 | 41.49 | 0.8676 | 1.2450 | 0.1690 |
| 100 | 33.57 | 44.60 | 1.2801 | 1.6265 | 0.2208 |
| 125 | 30.38 | 48.44 | 1.6764 | 1.9235 | 0.2611 |
| 150 | 26.37 | 52.84 | 2.0479 | 2.1478 | 0.2916 |
| 200 | 16.08 | 62.79 | 2.7102 | 2.4427 | 0.3316 |
| 250 | 3.15 | 73.71 | 3.2753 | 2.6139 | 0.3548 |
| 300 | −12.03 | 85.22 | 3.7618 | 2.7189 | 0.3691 |
| 350 | −29.18 | 97.09 | 4.1864 | 2.7870 | 0.3783 |
| 400 | −48.04 | 109.20 | 4.5618 | 2.8333 | 0.3846 |
| 450 | −68.43 | 121.49 | 4.8975 | 2.8660 | 0.3891 |
| 500 | −90.19 | 133.89 | 5.2008 | 2.8899 | 0.3923 |
| 600 | −137.36 | 158.94 | 5.7307 | 2.9218 | 0.3966 |
| 700 | −188.74 | 184.21 | 6.1827 | 2.9414 | 0.3993 |
| 800 | −243.75 | 209.62 | 6.5764 | 2.9543 | 0.4011 |
| 900 | −301.95 | 235.11 | 6.9249 | 2.9632 | 0.4023 |
| 1000 | −362.99 | 260.68 | 7.2374 | 2.9696 | 0.4031 |

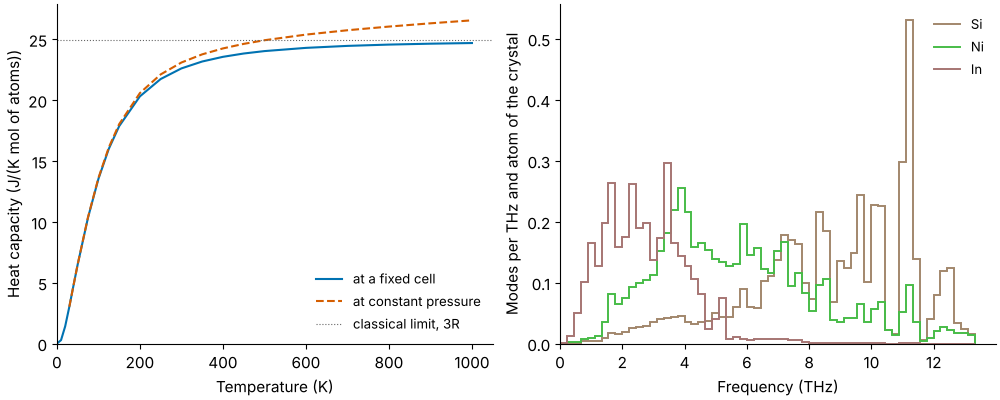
The lattice's heat capacity in S7 (left), and the density of the phonons from which it comes, divided among the elements by their shares of each mode's kinetic energy (right).

#### Stiffness

The cell was strained by ±0.6% in each of the six Voigt directions, with shears as engineering strains, and its atoms were relaxed each time. x, y and z are the Cartesian axes in which the conventional cell's unit vectors are a = (−1.000, 0.000, 0.000), b = (0.000, 1.000, 0.003), c = (−0.068, 0.077, −0.995). Stresses are in GPa, and positive in tension.

| Strain | xx | yy | zz | yz | xz | xy | Energy (meV/atom) | Largest shift (Å) |
| --- | --- | --- | --- | --- | --- | --- | --- | --- |
| +xx | 1.132 | 0.480 | 0.310 | 0.037 | −0.001 | −0.001 | 0.328 | 0.017 |
| −xx | −1.173 | −0.501 | −0.331 | −0.040 | 0.002 | 0.000 | 0.336 | 0.017 |
| +yy | 0.482 | 1.314 | 0.298 | 0.040 | 0.000 | −0.001 | 0.381 | 0.023 |
| −yy | −0.494 | −1.412 | −0.307 | −0.050 | 0.004 | 0.004 | 0.399 | 0.026 |
| +zz | 0.309 | 0.303 | 0.674 | 0.063 | −0.005 | −0.007 | 0.195 | 0.050 |
| −zz | −0.325 | −0.302 | −0.696 | −0.102 | 0.014 | 0.013 | 0.199 | 0.063 |
| +yz | 0.043 | 0.049 | 0.088 | 0.088 | 0.002 | 0.001 | 0.025 | 0.058 |
| −yz | −0.038 | −0.040 | −0.075 | −0.088 | 0.003 | 0.002 | 0.025 | 0.059 |
| +xz | 0.005 | 0.005 | 0.023 | 0.002 | 0.057 | −0.087 | 0.014 | 0.138 |
| −xz | 0.008 | 0.008 | 0.037 | 0.003 | −0.067 | 0.074 | 0.017 | 0.126 |
| +xy | −0.002 | 0.008 | 0.022 | 0.002 | −0.081 | 0.289 | 0.079 | 0.150 |
| −xy | 0.000 | 0.010 | 0.035 | 0.004 | 0.069 | −0.304 | 0.084 | 0.135 |

Each column of the stiffness is the difference between two such stresses over 0.012. So C₁₁ = (1.132 − (−1.173))/0.012 = 192.1 GPa. Making the matrix symmetric and giving it the relaxed structure's symmetry changes no entry by more than 0.5 GPa.

| C (GPa) | xx | yy | zz | yz | xz | xy |
| --- | --- | --- | --- | --- | --- | --- |
| xx | 192.1 | 81.5 | 53.1 | 6.5 | −0.2 | −0.1 |
| yy | 81.5 | 227.2 | 50.4 | 7.5 | −0.3 | −0.3 |
| zz | 53.1 | 50.4 | 114.1 | 13.7 | −1.4 | −1.4 |
| yz | 6.5 | 7.5 | 13.7 | 14.7 | −0.1 | −0.1 |
| xz | −0.2 | −0.3 | −1.4 | −0.1 | 10.3 | −13.0 |
| xy | −0.1 | −0.3 | −1.4 | −0.1 | −13.0 | 49.5 |

Its least eigenvalue is 6.4 GPa, so it resists every strain. Its inverse is the compliance S, and one over the sum of S's upper left nine entries is the static bulk modulus under even pressure, 80.5 GPa.

#### Grüneisen parameters

The force constants were calculated again in each of the twelve strained cells. A mode with eigenvector e and angular frequency ω then has γᵢ = −⟨e|∂D/∂εᵢ|e⟩/(2ω²) = −∂ln ω/∂εᵢ, where D is the dynamical matrix, and its volume parameter is the mean of γ along x, y and z. The optical modes at Γ are these. Modes within 0.005 THz share their mean. No separate long-range electric term is added to the phonons, so the splitting of longitudinal from transverse optical modes is missing at Γ and rough near it.

| Mode | THz | Mostly | γ xx | γ yy | γ zz | γ volume |
| --- | --- | --- | --- | --- | --- | --- |
| 4 | 0.26 | In 79% | −11.47 | −7.82 | −26.96 | −15.41 |
| 5 | 0.46 | In 49% | −0.61 | −2.62 | 1.14 | −0.69 |
| 6 | 0.77 | In 48% | 0.72 | 0.47 | 6.74 | 2.64 |
| 7 | 0.89 | In 91% | 3.49 | 1.42 | 0.95 | 1.95 |
| 8 | 0.98 | In 92% | 1.21 | 2.21 | 3.03 | 2.15 |
| 9 | 1.05 | In 55% | 1.17 | 1.60 | 2.78 | 1.85 |
| 10 | 1.38 | In 62% | 2.43 | 1.85 | 2.04 | 2.11 |
| 11 | 1.42 | In 52% | 2.47 | 2.20 | 9.23 | 4.64 |
| 12 | 1.54 | In 57% | 3.24 | 2.65 | 4.30 | 3.40 |
| 13 | 1.54 | In 57% | 3.24 | 2.65 | 4.30 | 3.40 |
| 14 | 1.77 | In 66% | 2.29 | 3.41 | 5.97 | 3.89 |
| 15 | 1.97 | In 43% | 4.29 | 1.58 | 1.23 | 2.36 |
| 16 | 1.97 | In 82% | 0.22 | 0.53 | 1.92 | 0.89 |
| 17 | 2.19 | In 50% | 2.21 | 1.94 | 3.88 | 2.68 |
| 18 | 2.19 | In 49% | 2.21 | 1.94 | 3.88 | 2.68 |
| 19 | 2.29 | Ni 49% | 1.90 | 3.10 | 4.64 | 3.21 |
| 20 | 2.57 | In 75% | 0.52 | 0.81 | 2.03 | 1.12 |
| 21 | 2.66 | Ni 46% | 6.10 | 1.38 | 0.80 | 2.76 |
| 22 | 2.70 | In 62% | 1.28 | 1.70 | 2.19 | 1.72 |
| 23 | 2.71 | Ni 46% | 6.05 | 1.27 | 0.87 | 2.73 |
| 24 | 2.75 | In 45% | 1.32 | 1.34 | 2.88 | 1.85 |
| 25 | 3.11 | Ni 63% | 1.77 | 1.85 | 3.25 | 2.29 |
| 26 | 3.15 | Ni 59% | 1.68 | 1.13 | 1.73 | 1.51 |
| 27 | 3.18 | In 51% | 4.31 | 2.22 | 0.56 | 2.36 |
| 28 | 3.20 | In 62% | 3.41 | 2.91 | 0.98 | 2.43 |
| 29 | 3.34 | Ni 64% | 1.57 | 1.49 | 2.27 | 1.78 |
| 30 | 3.34 | Ni 60% | 1.57 | 1.49 | 2.27 | 1.78 |
| 31 | 3.35 | In 50% | 4.73 | 2.10 | 1.46 | 2.77 |
| 32 | 3.41 | In 51% | 1.55 | 1.10 | 2.73 | 1.79 |
| 33 | 3.48 | In 69% | 3.30 | 2.74 | 2.31 | 2.78 |
| 34 | 3.51 | In 52% | 1.66 | 1.43 | 0.99 | 1.36 |
| 35 | 3.60 | Ni 62% | 0.89 | 0.52 | 1.74 | 1.05 |
| 36 | 3.84 | Ni 58% | 1.37 | 0.25 | 1.46 | 1.03 |
| 37 | 3.93 | In 80% | 2.13 | 2.08 | 2.46 | 2.22 |
| 38 | 4.13 | In 52% | 1.37 | 1.18 | 2.44 | 1.66 |
| 39 | 4.16 | Ni 98% | 8.63 | 1.40 | 0.47 | 3.50 |
| 40 | 4.17 | Ni 98% | 8.63 | 1.40 | 0.47 | 3.50 |
| 41 | 4.25 | In 78% | 1.96 | 0.75 | 3.14 | 1.95 |
| 42 | 4.28 | In 66% | 0.85 | 1.09 | 2.50 | 1.48 |
| 43 | 4.52 | Ni 54% | 0.78 | 1.16 | 1.78 | 1.24 |
| 44 | 4.62 | Ni 66% | 0.74 | 1.40 | 1.21 | 1.12 |
| 45 | 4.70 | In 61% | 1.98 | 1.81 | 2.99 | 2.26 |
| 46 | 5.17 | In 72% | 1.75 | 1.66 | 4.17 | 2.53 |
| 47 | 5.41 | Ni 68% | 0.15 | 0.76 | 2.10 | 1.00 |
| 48 | 5.64 | Ni 50% | 1.04 | 0.91 | 2.73 | 1.56 |
| 49 | 5.81 | Ni 79% | 2.25 | 1.80 | 0.54 | 1.53 |
| 50 | 5.82 | Ni 79% | 2.30 | 1.80 | 0.57 | 1.55 |
| 51 | 5.92 | Ni 78% | 2.16 | 1.70 | 0.46 | 1.44 |
| 52 | 5.93 | Ni 78% | 2.19 | 1.66 | 0.40 | 1.41 |
| 53 | 6.39 | Ni 82% | 0.88 | 1.42 | 0.79 | 1.03 |
| 54 | 6.39 | Ni 82% | 0.88 | 1.42 | 0.79 | 1.03 |
| 55 | 6.56 | Ni 58% | 1.47 | 1.40 | 0.67 | 1.18 |
| 56 | 6.58 | Ni 58% | 1.43 | 1.37 | 0.72 | 1.17 |
| 57 | 6.98 | Si 62% | 2.44 | 0.70 | 0.95 | 1.37 |
| 58 | 7.01 | Si 60% | 2.44 | 0.67 | 0.91 | 1.34 |
| 59 | 7.20 | Ni 55% | 1.69 | 1.18 | 1.01 | 1.29 |
| 60 | 7.24 | Ni 53% | 1.84 | 1.22 | 0.97 | 1.35 |
| 61 | 7.46 | Si 51% | 1.21 | 0.90 | 0.81 | 0.97 |
| 62 | 7.50 | Ni 52% | 1.15 | 0.70 | 0.80 | 0.88 |
| 63 | 7.57 | Si 88% | 1.36 | 1.27 | 1.30 | 1.31 |
| 64 | 7.59 | Si 84% | 1.29 | 1.33 | 1.17 | 1.26 |
| 65 | 7.82 | Si 68% | 1.09 | 1.07 | 1.12 | 1.09 |
| 66 | 7.84 | Si 68% | 1.11 | 1.11 | 1.03 | 1.09 |
| 67 | 8.05 | Si 72% | 1.98 | −0.70 | 0.50 | 0.60 |
| 68 | 8.07 | Si 72% | 1.99 | −0.69 | 0.49 | 0.60 |
| 69 | 8.16 | Si 72% | 1.87 | −0.56 | 0.64 | 0.65 |
| 70 | 8.17 | Si 72% | 1.87 | −0.56 | 0.64 | 0.65 |
| 71 | 8.60 | Si 58% | 1.77 | 1.07 | 1.04 | 1.29 |
| 72 | 8.61 | Si 58% | 1.77 | 1.07 | 1.04 | 1.29 |
| 73 | 8.77 | Si 95% | 0.83 | 1.85 | 0.74 | 1.14 |
| 74 | 8.78 | Si 95% | 0.88 | 1.84 | 0.74 | 1.16 |
| 75 | 9.59 | Si 81% | 0.90 | 0.91 | 0.83 | 0.88 |
| 76 | 9.59 | Si 81% | 0.90 | 0.91 | 0.83 | 0.88 |
| 77 | 9.80 | Si 81% | 0.93 | 0.62 | 1.26 | 0.93 |
| 78 | 9.83 | Si 82% | 0.92 | 0.66 | 1.21 | 0.93 |
| 79 | 10.33 | Si 81% | 1.95 | 0.37 | 1.13 | 1.15 |
| 80 | 10.33 | Si 81% | 1.95 | 0.37 | 1.13 | 1.15 |
| 81 | 10.41 | Si 82% | 1.86 | 0.44 | 0.77 | 1.02 |
| 82 | 10.42 | Si 82% | 1.86 | 0.44 | 0.77 | 1.02 |
| 83 | 10.93 | Si 75% | 0.87 | 3.75 | 0.62 | 1.75 |
| 84 | 10.93 | Si 74% | 0.88 | 3.69 | 0.67 | 1.75 |
| 85 | 10.95 | Si 78% | 0.80 | 3.63 | 0.59 | 1.68 |
| 86 | 10.97 | Si 78% | 0.78 | 3.57 | 0.69 | 1.68 |
| 87 | 11.18 | Si 82% | 0.76 | 4.07 | 0.53 | 1.79 |
| 88 | 11.18 | Si 81% | 0.78 | 4.07 | 0.52 | 1.79 |
| 89 | 11.20 | Si 87% | 0.88 | 3.96 | 0.63 | 1.82 |
| 90 | 11.20 | Si 87% | 0.88 | 3.96 | 0.63 | 1.82 |
| 91 | 11.80 | Si 97% | 3.22 | 1.09 | 0.45 | 1.59 |
| 92 | 11.81 | Si 97% | 3.22 | 1.09 | 0.45 | 1.59 |
| 93 | 11.86 | Ni 94% | 0.79 | 3.55 | 0.33 | 1.56 |
| 94 | 11.86 | Ni 94% | 0.79 | 3.55 | 0.33 | 1.56 |
| 95 | 12.17 | Si 76% | 3.31 | 1.38 | 0.50 | 1.73 |
| 96 | 12.17 | Si 76% | 3.31 | 1.38 | 0.50 | 1.73 |

Over the whole mesh, with the branches numbered by frequency at each wave vector:

| Branch | Range (THz) | Mean γ | Its standard deviation | Heat capacity at 300 K (k) | Mostly |
| --- | --- | --- | --- | --- | --- |
| 1 | 0.46i to 1.12 | −1.61 | 7.38 | 0.910 | In 98% |
| 2 | 0.32 to 1.37 | 1.79 | 1.40 | 0.998 | In 92% |
| 3 | 0.41 to 1.47 | 2.38 | 0.97 | 0.997 | In 94% |
| 4 | 0.57 to 1.66 | 3.33 | 1.29 | 0.996 | In 85% |
| 5 | 0.67 to 1.72 | 3.06 | 1.51 | 0.995 | In 73% |
| 6 | 0.76 to 1.83 | 2.87 | 1.19 | 0.995 | In 77% |
| 7 | 0.87 to 1.94 | 2.70 | 0.79 | 0.994 | In 80% |
| 8 | 1.02 to 2.03 | 2.59 | 0.93 | 0.994 | In 73% |
| 9 | 1.14 to 2.15 | 2.38 | 0.51 | 0.993 | In 68% |
| 10 | 1.30 to 2.24 | 2.08 | 0.54 | 0.992 | In 68% |
| 11 | 1.37 to 2.28 | 2.14 | 0.80 | 0.990 | In 68% |
| 12 | 1.58 to 2.39 | 1.81 | 0.67 | 0.990 | In 77% |
| 13 | 1.61 to 2.48 | 1.74 | 0.78 | 0.989 | In 62% |
| 14 | 1.74 to 2.54 | 1.87 | 0.57 | 0.988 | In 65% |
| 15 | 1.98 to 2.68 | 2.23 | 0.45 | 0.987 | In 54% |
| 16 | 2.09 to 2.81 | 2.49 | 0.56 | 0.986 | In 60% |
| 17 | 2.19 to 2.85 | 2.67 | 0.70 | 0.985 | In 60% |
| 18 | 2.22 to 3.32 | 2.12 | 0.33 | 0.983 | In 56% |
| 19 | 2.33 to 3.38 | 2.18 | 0.32 | 0.982 | In 54% |
| 20 | 2.57 to 3.44 | 2.08 | 0.38 | 0.981 | In 55% |
| 21 | 2.62 to 3.47 | 2.10 | 0.29 | 0.980 | In 54% |
| 22 | 2.67 to 3.54 | 2.24 | 0.21 | 0.979 | In 57% |
| 23 | 2.76 to 3.58 | 2.18 | 0.22 | 0.978 | In 53% |
| 24 | 2.78 to 3.74 | 2.18 | 0.24 | 0.977 | In 57% |
| 25 | 2.96 to 3.77 | 2.19 | 0.26 | 0.976 | In 49% |
| 26 | 3.02 to 3.81 | 2.21 | 0.26 | 0.975 | Ni 46% |
| 27 | 3.11 to 3.83 | 2.33 | 0.49 | 0.974 | Ni 46% |
| 28 | 3.21 to 3.91 | 2.05 | 0.43 | 0.973 | Ni 54% |
| 29 | 3.28 to 3.94 | 1.98 | 0.40 | 0.972 | Ni 55% |
| 30 | 3.33 to 4.01 | 2.06 | 0.33 | 0.971 | Ni 51% |
| 31 | 3.38 to 4.03 | 2.11 | 0.31 | 0.970 | Ni 48% |
| 32 | 3.45 to 4.22 | 1.99 | 0.39 | 0.969 | Ni 49% |
| 33 | 3.50 to 4.23 | 1.94 | 0.40 | 0.968 | Ni 52% |
| 34 | 3.60 to 4.49 | 1.69 | 0.37 | 0.966 | Ni 59% |
| 35 | 3.61 to 4.51 | 1.80 | 0.40 | 0.965 | Ni 59% |
| 36 | 3.81 to 4.61 | 1.85 | 0.42 | 0.964 | Ni 59% |
| 37 | 3.92 to 4.63 | 1.89 | 0.46 | 0.962 | Ni 60% |
| 38 | 4.00 to 4.77 | 1.83 | 0.56 | 0.960 | Ni 57% |
| 39 | 4.03 to 4.80 | 2.05 | 0.61 | 0.959 | Ni 56% |
| 40 | 4.14 to 5.01 | 1.42 | 0.43 | 0.955 | Ni 74% |
| 41 | 4.24 to 5.02 | 1.48 | 0.33 | 0.954 | Ni 70% |
| 42 | 4.29 to 5.13 | 1.89 | 0.51 | 0.951 | Ni 51% |
| 43 | 4.52 to 5.30 | 1.51 | 0.38 | 0.950 | Ni 66% |
| 44 | 4.60 to 5.36 | 2.06 | 0.73 | 0.947 | Ni 46% |
| 45 | 4.70 to 5.54 | 1.32 | 0.39 | 0.944 | Ni 68% |
| 46 | 5.14 to 5.55 | 1.54 | 0.65 | 0.941 | Ni 58% |
| 47 | 5.31 to 5.95 | 1.26 | 0.19 | 0.935 | Ni 62% |
| 48 | 5.34 to 5.96 | 1.31 | 0.20 | 0.934 | Ni 60% |
| 49 | 5.44 to 6.17 | 1.27 | 0.22 | 0.929 | Ni 70% |
| 50 | 5.51 to 6.18 | 1.28 | 0.24 | 0.929 | Ni 70% |
| 51 | 5.72 to 6.71 | 1.28 | 0.18 | 0.922 | Ni 62% |
| 52 | 5.78 to 6.74 | 1.28 | 0.18 | 0.921 | Ni 62% |
| 53 | 6.17 to 6.90 | 1.31 | 0.17 | 0.917 | Ni 65% |
| 54 | 6.18 to 6.94 | 1.32 | 0.17 | 0.916 | Ni 65% |
| 55 | 6.43 to 7.05 | 1.41 | 0.17 | 0.910 | Ni 52% |
| 56 | 6.44 to 7.06 | 1.40 | 0.17 | 0.910 | Ni 52% |
| 57 | 6.62 to 7.30 | 1.30 | 0.09 | 0.904 | Ni 61% |
| 58 | 6.65 to 7.31 | 1.30 | 0.08 | 0.903 | Ni 61% |
| 59 | 6.86 to 7.60 | 1.33 | 0.10 | 0.898 | Si 53% |
| 60 | 6.92 to 7.61 | 1.32 | 0.10 | 0.897 | Si 53% |
| 61 | 7.20 to 7.72 | 1.40 | 0.18 | 0.892 | Si 56% |
| 62 | 7.23 to 7.73 | 1.38 | 0.19 | 0.892 | Si 56% |
| 63 | 7.35 to 7.84 | 1.35 | 0.19 | 0.886 | Si 64% |
| 64 | 7.37 to 7.84 | 1.31 | 0.20 | 0.886 | Si 65% |
| 65 | 7.45 to 8.04 | 1.16 | 0.21 | 0.881 | Si 56% |
| 66 | 7.46 to 8.05 | 1.17 | 0.19 | 0.880 | Si 56% |
| 67 | 7.66 to 8.57 | 1.03 | 0.24 | 0.868 | Si 57% |
| 68 | 7.67 to 8.57 | 1.03 | 0.23 | 0.868 | Si 57% |
| 69 | 8.17 to 8.61 | 0.97 | 0.15 | 0.863 | Si 70% |
| 70 | 8.17 to 8.61 | 0.97 | 0.15 | 0.862 | Si 70% |
| 71 | 8.39 to 8.88 | 1.18 | 0.10 | 0.856 | Si 63% |
| 72 | 8.40 to 8.89 | 1.18 | 0.10 | 0.856 | Si 64% |
| 73 | 8.79 to 9.33 | 1.23 | 0.06 | 0.842 | Si 81% |
| 74 | 8.79 to 9.33 | 1.23 | 0.06 | 0.842 | Si 81% |
| 75 | 9.08 to 9.72 | 1.04 | 0.13 | 0.830 | Si 77% |
| 76 | 9.09 to 9.72 | 1.03 | 0.14 | 0.830 | Si 77% |
| 77 | 9.40 to 9.82 | 1.06 | 0.09 | 0.823 | Si 77% |
| 78 | 9.40 to 9.83 | 1.05 | 0.09 | 0.823 | Si 77% |
| 79 | 9.58 to 10.34 | 1.19 | 0.10 | 0.810 | Si 73% |
| 80 | 9.58 to 10.34 | 1.18 | 0.10 | 0.810 | Si 74% |
| 81 | 9.88 to 10.41 | 1.13 | 0.07 | 0.805 | Si 82% |
| 82 | 9.88 to 10.41 | 1.13 | 0.07 | 0.805 | Si 82% |
| 83 | 10.07 to 10.95 | 1.34 | 0.22 | 0.797 | Si 67% |
| 84 | 10.08 to 10.96 | 1.33 | 0.21 | 0.797 | Si 67% |
| 85 | 10.92 to 11.29 | 1.61 | 0.06 | 0.775 | Si 85% |
| 86 | 10.94 to 11.30 | 1.63 | 0.07 | 0.774 | Si 85% |
| 87 | 10.98 to 11.32 | 1.69 | 0.08 | 0.773 | Si 84% |
| 88 | 10.99 to 11.32 | 1.70 | 0.08 | 0.772 | Si 84% |
| 89 | 11.01 to 11.42 | 1.66 | 0.08 | 0.770 | Si 87% |
| 90 | 11.03 to 11.43 | 1.68 | 0.07 | 0.770 | Si 87% |
| 91 | 11.09 to 11.68 | 1.55 | 0.09 | 0.767 | Si 80% |
| 92 | 11.13 to 11.68 | 1.56 | 0.08 | 0.766 | Si 80% |
| 93 | 11.84 to 12.61 | 1.64 | 0.04 | 0.732 | Si 85% |
| 94 | 11.84 to 12.61 | 1.64 | 0.04 | 0.732 | Si 85% |
| 95 | 12.09 to 13.33 | 1.65 | 0.03 | 0.721 | Si 69% |
| 96 | 12.09 to 13.33 | 1.65 | 0.03 | 0.721 | Si 69% |

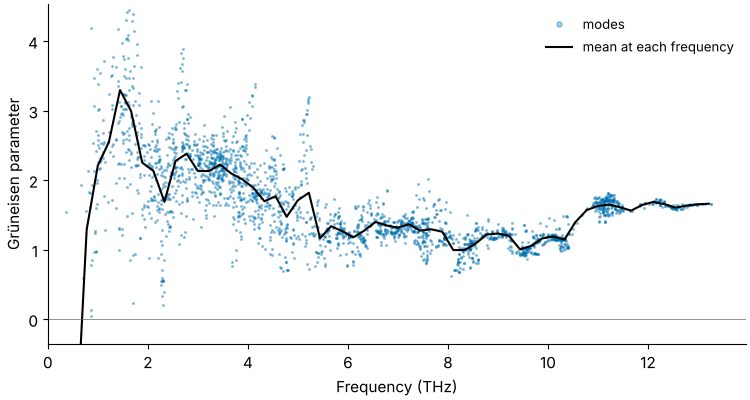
The volume Grüneisen parameters of 2,500 modes of S7 picked at random from the mesh, of which 27 lie outside the plot. A positive one softens as the crystal swells. Modes with a negative one hold 0.7% of the heat capacity at 300 K.

#### Expansion to first order

Warming at a fixed cell builds up a thermal pressure, positive in compression, whose slope with temperature is Σ c·γᵢ/V over the modes, where c is a mode's heat capacity. Letting the cell yield turns that into α = S·Σ c·γ/V. At 300 K, Cv = 2.7189 k per atom and V = 15.287 Å³ per atom, so Cv/V = 2.4555 MPa/K.

| Direction | γ, weighted by heat capacity | Thermal pressure's slope (MPa/K) | α (10⁻⁶/K) |
| --- | --- | --- | --- |
| xx | 1.784 | 4.380 | 12.71 |
| yy | 1.823 | 4.477 | 10.64 |
| zz | 1.433 | 3.519 | 19.42 |
| yz | 0.208 | 0.512 | 5.62 |
| xz | −0.026 | −0.064 | −7.02 |
| xy | −0.041 | −0.101 | −3.23 |

The first three add up to a volume coefficient of 42.8×10⁻⁶/K, and the shears are engineering strains. The tensor's principal values are 9.6, 11.3, 21.8×10⁻⁶/K. Zero-point motion alone swells the static cell by 0.58% in volume. The heat capacity at constant pressure adds T·V·α·C·α, which is 0.0582 k per atom at 300 K.

| T (K) | γ = αBV/Cv | α along a (10⁻⁶/K) | along b | along c | α volume | Volume over the static one (%) | Cp (J/(K mol of atoms)) |
| --- | --- | --- | --- | --- | --- | --- | --- |
| 30 | 1.819 | 1.96 | 1.33 | 3.77 | 7.43 | 0.587 | 3.030 |
| 40 | 1.828 | 2.87 | 2.09 | 6.32 | 11.77 | 0.597 | 4.777 |
| 50 | 1.792 | 3.75 | 2.87 | 8.49 | 15.67 | 0.611 | 6.494 |
| 75 | 1.675 | 5.76 | 4.63 | 12.32 | 23.38 | 0.660 | 10.386 |
| 100 | 1.583 | 7.47 | 6.08 | 14.57 | 28.87 | 0.726 | 13.595 |
| 125 | 1.523 | 8.85 | 7.26 | 15.93 | 32.84 | 0.803 | 16.109 |
| 150 | 1.483 | 9.91 | 8.18 | 16.78 | 35.72 | 0.889 | 18.024 |
| 200 | 1.438 | 11.34 | 9.44 | 17.72 | 39.40 | 1.078 | 20.581 |
| 250 | 1.416 | 12.18 | 10.19 | 18.19 | 41.49 | 1.280 | 22.111 |
| 300 | 1.403 | 12.71 | 10.66 | 18.46 | 42.77 | 1.491 | 23.090 |
| 350 | 1.395 | 13.05 | 10.96 | 18.62 | 43.59 | 1.707 | 23.760 |
| 400 | 1.390 | 13.28 | 11.17 | 18.72 | 44.15 | 1.927 | 24.247 |
| 450 | 1.386 | 13.45 | 11.32 | 18.80 | 44.54 | 2.149 | 24.621 |
| 500 | 1.384 | 13.57 | 11.43 | 18.85 | 44.83 | 2.372 | 24.920 |
| 600 | 1.380 | 13.73 | 11.58 | 18.92 | 45.22 | 2.822 | 25.383 |
| 700 | 1.378 | 13.83 | 11.67 | 18.96 | 45.45 | 3.276 | 25.741 |
| 800 | 1.377 | 13.90 | 11.73 | 18.99 | 45.61 | 3.731 | 26.043 |
| 900 | 1.376 | 13.94 | 11.77 | 19.01 | 45.71 | 4.188 | 26.310 |
| 1000 | 1.375 | 13.98 | 11.80 | 19.02 | 45.79 | 4.645 | 26.556 |

Under 30 K the mesh is too coarse for the few modes that count.

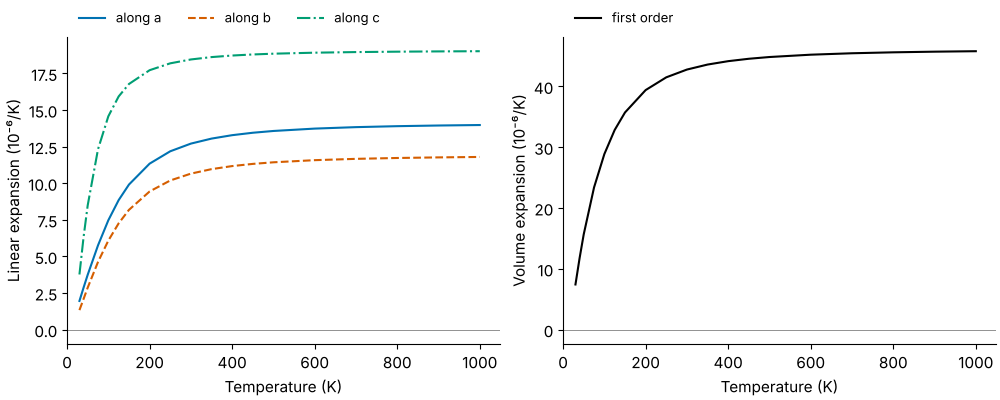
The coefficients of thermal expansion of S7, along the conventional cell's axes to first order (left) and of its volume (right).

#### The quasi-harmonic approximation over volume

At each of these volumes the cell's shape and the atoms were relaxed in the static potential, and the phonons were calculated again. Energies are in meV per atom, the static one being measured from the static minimum.

| Change (%) | Volume (Å³/atom) | Static energy | Static pressure (GPa) | Lowest mode (THz) | Mean (THz) | Phonons' free energy at 0 K | 300 K | 600 K | 900 K | In the fit |
| --- | --- | --- | --- | --- | --- | --- | --- | --- | --- | --- |
| −3.5 | 14.752 | −0.98 | 1.709 | 0.35 | 6.236 | 38.69 | −9.48 | −132.49 | −294.77 | no |
| −2.0 | 14.982 | −2.18 | 0.009 | 0.33 | 6.078 | 37.71 | −12.06 | −137.38 | −302.02 | no |
| −1.0 | 15.135 | −1.71 | −0.978 | 0.32 | 5.980 | 37.10 | −13.73 | −140.56 | −306.76 | no |
| 0.0 | 15.287 | 0.00 | 0.000 | 0.46i | 6.124 | 37.99 | −12.03 | −137.36 | −301.94 | no |
| 1.0 | 15.440 | 0.40 | −0.839 | 0.32i | 6.046 | 37.51 | −13.43 | −140.09 | −306.06 | no |
| 2.0 | 15.593 | 1.59 | −1.645 | 0.27i | 5.963 | 36.99 | −14.82 | −142.73 | −309.98 | no |
| 3.5 | 15.823 | 4.72 | −2.680 | 0.01i | 5.850 | 36.29 | −16.86 | −146.65 | −315.82 | no |
| 5.0 | 16.052 | 9.14 | −3.451 | 0.19 | 5.758 | 35.72 | −18.63 | −150.05 | −320.91 | no |
| 7.0 | 16.358 | 9.99 | −3.420 | 0.29 | 5.827 | 36.15 | −17.96 | −148.85 | −319.15 | no |
| 9.5 | 16.740 | 19.38 | −4.354 | 0.24 | 5.701 | 35.37 | −20.41 | −153.56 | −326.16 | no |

Modes that are imaginary or under 0.1 THz are left out of the sums, and take their entropy with them. So the fit uses the longest run of volumes round the static one in which a real lowest mode keeps a third of its frequency, the share that is left out changes by under 0.05%, the cell relaxed, and the results lie on smooth curves.

Fewer than five volumes remain, or the least free energy lies outside them even at 0 K, so this route gives no value.

#### Error bars

The first-order calculation was repeated with a supercell of 1344 atoms, a mesh of 12×10×2 and strains of ±1.0%. Its lowest mode is 0.43i THz. At 300 K the two runs give the following.

| Run | α along a (10⁻⁶/K) | along b | along c | α volume | γ = αBV/Cv | Static B (GPa) | Cp (J/(K mol of atoms)) | Entropy (J/(K mol of atoms)) |
| --- | --- | --- | --- | --- | --- | --- | --- | --- |
| Main | 12.71 | 10.66 | 18.46 | 42.77 | 1.40 | 80.55 | 23.09 | 31.28 |
| Repeated | 13.33 | 10.14 | 17.81 | 43.18 | 1.38 | 78.60 | 23.13 | 31.30 |

The potential was tested against r²SCAN+rVV10 in a cell of 32 atoms of S7, at rest and with every atom moved at random by about 0.06 Å along each axis, one way and then the opposite way. The part of the forces that changes sign is harmonic, and the part that keeps its sign is anharmonic.

| Part | DFT's rms force (eV/Å) | The potential's over DFT's, by least squares | Rms miss |
| --- | --- | --- | --- |
| Harmonic | 0.5873 | 1.00 | 3% |
| Anharmonic | 0.1068 | 0.98 | 9% |

Scaling each set of constants to match DFT gives a further row. The expansion goes as the cubic constants over the square of the harmonic ones, γ as their plain ratio, B as the harmonic ones, and the entropy as −1.5R times their logarithm.

| Value | Source | Arithmetic | Change |
| --- | --- | --- | --- |
| Volume expansion, first order (10⁻⁶/K) | supercell, mesh and strain | 43.18 − 42.77 | 0.41 |
| Volume expansion, first order (10⁻⁶/K) | the overall force ratio to DFT | 42.77 × (1.00²/0.98 − 1) | 0.87 |
| Grüneisen parameter, αBV/Cv | supercell, mesh and strain | 1.38 − 1.40 | −0.02 |
| Grüneisen parameter, αBV/Cv | the overall force ratio to DFT | 1.40 × (1.00/0.98 − 1) | 0.03 |
| Cp (J/(K mol of atoms)) | supercell, mesh and strain | 23.13 − 23.09 | 0.04 |
| Cp (J/(K mol of atoms)) | the expansion's bar | 2 × 0.96/42.77 × 0.48, which is Cp − Cv | 0.02 |
| Vibrational entropy (J/(K mol of atoms)) | supercell, mesh and strain | 31.30 − 31.28 | 0.02 |
| Vibrational entropy (J/(K mol of atoms)) | the overall force ratio to DFT | 1.5R × ln 1.00 | 0.00 |
| Static bulk modulus (GPa) | supercell, mesh and strain | 78.60 − 80.55 | −1.95 |
| Static bulk modulus (GPa) | the overall force ratio to DFT | 80.55 × (1/1.00 − 1) | 0.00 |

A value's bar is the root of the sum of the squares of its changes, and at least one in the last place that is printed.

### The polymorph's values

| At 300 K | Value | Error bar | The bar covers |
| --- | --- | --- | --- |
| Volume expansion, first order (10⁻⁶/K) | 42.8 | ±1.0 | supercell, mesh and strain; the overall force ratio to DFT |
| Grüneisen parameter, αBV/Cv | 1.40 | ±0.04 | supercell, mesh and strain; the overall force ratio to DFT |
| Cp (J/(K mol of atoms)) | 23.09 | ±0.04 | supercell, mesh and strain; the expansion's bar |
| Vibrational entropy (J/(K mol of atoms)) | 31.28 | ±0.02 | supercell, mesh and strain; the overall force ratio to DFT |
| Static bulk modulus (GPa) | 80.5 | ±1.9 | supercell, mesh and strain; the overall force ratio to DFT |
| Cp (J/(g K)) | 0.377 | ±0.001 | supercell, mesh and strain; the expansion's bar |
| Debye temperature of the hot limit, from the mean square frequency (K) | 432 | not calculated | nothing |

The linear expansion of S7 at 300 K, to first order and in 10⁻⁶/K, is:

| Run | Along a | Along b | Along c | Least principal value | Middle | Greatest |
| --- | --- | --- | --- | --- | --- | --- |
| Main | 12.7 | 10.7 | 18.5 | 9.6 | 11.3 | 21.8 |
| Repeated with other settings | 13.3 | 10.1 | 17.8 | 4.0 | 9.8 | 29.4 |

As a test, six supercells were drawn from the harmonic phonons' own distribution of displacements, with zero-point motion. This is the rms force that the harmonic constants miss in them, as a share of the whole, at the first of 100, 300 and 600 K where it passes 40%. The test's supercell is smaller than the phonons', and has harmonic constants of its own. A large share need not shift an element's mean frequency much.

| T (K) | All atoms of S7 | Si | Ni | In |
| --- | --- | --- | --- | --- |
| 300 | 29% | 25% | 26% | 43% |
| 600 | 42% | 37% | 37% | 59% |

No bar covers anharmonicity beyond the quasi-harmonic level or the functional's error. The test against DFT enters only as overall ratios of the forces in a fixed cell, and strains nothing, so the potential's error can be far over these bars, most of all in the bulk modulus. The two runs' linear values differ by over half of their range, so the anisotropy isn't resolved. For S7 the route over volume gave too little to compare with, so the expansion's bar lacks the two theories' difference, which may be its largest part. With the force constants interpolated between the supercell's own wave vectors, S7 has imaginary modes down to 0.48i THz, which are left out of any sum that meets them. At q = (−1/2, 1/2, −1/2) in the conventional cell's reciprocal axes, interpolation gives 0.48i THz, and a supercell that holds that wave vector gives 0.48i THz. So the structure may distort when cold, and values that hang on the lowest modes are unsure. In S7 42% of the rms force at 600 K isn't harmonic, so its values at that temperature and above are rough. For In in S7 43% of the rms force isn't harmonic at 300 K, so that element's motion is rough from there. No separate long-range electric term is added to the phonons, so the splitting of longitudinal from transverse optical modes is missing at Γ and rough near it. Values above room temperature assume that the phase survives. The electrons' heat capacity is left out.

## Inelastic neutron scattering of polymorph S7

The phonons here are calculated in the learned interatomic potential that was used for the structure search.

A neutron that creates a phonon loses that phonon's energy, so the scattering at each momentum transfer Q maps the spectrum. For one mode of angular frequency ω and eigenvector e, the strength is |Σ b·exp(−Q·U·Q/2)·(Q·e)/√m|²·(n + 1)·ħ/(2ω). Σ runs over the primitive cell's N atoms, b is the natural element's coherent scattering length in pymatgen's table, U the atom's mean square displacement, m its mass and n the mode's occupation. The dynamical matrix is taken at Q with the atoms' positions in its phases, so e already holds the phase factor through which the atoms interfere. S(Q, E) is the sum of the strengths in an energy bin, averaged over the directions of Q, and divided by N and by the bin's width. Modes under 0.1 THz are left out.

### Polymorph S7

The phonons are the learned potential's, from a supercell of 2688 atoms. In each of 40 shells of Q, 0.25 1/Å thick, 100 vectors were drawn at random. The table gives S(Q, E) in thousandths of fm² per meV and atom, averaged over ranges of Q in 1/Å. Empty rows are skipped. Below the optical modes the scattering comes from few of the vectors, and is the least sure. Warming fills the low modes, but its thermal factor also weakens every one-phonon line, so the warm spectrum can lie under the cold one at high energies.

| Energy (meV) | 20 K, Q 0 to 2 | 20 K, Q 2 to 4 | 20 K, Q 4 to 6 | 20 K, Q 6 to 8 | 20 K, Q 8 to 10 | 300 K, Q 2 to 10 |
| --- | --- | --- | --- | --- | --- | --- |
| 0.0 to 1.4 | 0.3 | 8.7 | 7.5 | 21.7 | 70.0 | 218.5 |
| 1.4 to 2.9 | 1.0 | 12.4 | 30.4 | 43.3 | 71.2 | 171.1 |
| 2.9 to 4.3 | 1.0 | 18.6 | 44.0 | 60.8 | 114.5 | 215.2 |
| 4.3 to 5.7 | 1.0 | 15.5 | 40.9 | 59.3 | 109.5 | 169.3 |
| 5.7 to 7.2 | 2.5 | 40.8 | 105.6 | 182.9 | 302.0 | 394.9 |
| 7.2 to 8.6 | 2.0 | 33.1 | 75.5 | 137.3 | 216.3 | 266.2 |
| 8.6 to 10.0 | 2.1 | 39.1 | 88.2 | 166.0 | 244.3 | 280.1 |
| 10.0 to 11.5 | 2.3 | 36.8 | 82.0 | 173.0 | 243.9 | 256.7 |
| 11.5 to 12.9 | 2.0 | 33.6 | 78.3 | 125.1 | 205.8 | 204.1 |
| 12.9 to 14.3 | 3.0 | 44.6 | 107.1 | 182.1 | 287.6 | 262.7 |
| 14.3 to 15.8 | 3.1 | 50.4 | 123.7 | 213.0 | 356.6 | 298.5 |
| 15.8 to 17.2 | 3.2 | 50.8 | 118.8 | 221.0 | 351.9 | 285.9 |
| 17.2 to 18.6 | 2.0 | 30.6 | 74.9 | 132.4 | 218.7 | 164.7 |
| 18.6 to 20.1 | 2.2 | 30.3 | 70.5 | 128.7 | 204.7 | 149.2 |
| 20.1 to 21.5 | 1.9 | 21.6 | 52.1 | 84.4 | 147.0 | 100.8 |
| 21.5 to 22.9 | 1.7 | 20.8 | 53.0 | 86.8 | 138.1 | 96.2 |
| 22.9 to 24.4 | 2.3 | 25.3 | 51.9 | 106.4 | 168.6 | 108.6 |
| 24.4 to 25.8 | 2.2 | 20.2 | 53.9 | 90.3 | 158.5 | 96.7 |
| 25.8 to 27.2 | 2.4 | 17.4 | 40.4 | 72.8 | 134.2 | 76.3 |
| 27.2 to 28.7 | 2.3 | 16.8 | 43.9 | 86.0 | 137.0 | 79.9 |
| 28.7 to 30.1 | 2.6 | 20.9 | 48.0 | 99.6 | 153.0 | 89.1 |
| 30.1 to 31.5 | 2.6 | 16.2 | 43.1 | 86.5 | 121.2 | 72.3 |
| 31.5 to 33.0 | 1.9 | 11.3 | 28.8 | 57.7 | 83.0 | 47.9 |
| 33.0 to 34.4 | 0.9 | 7.3 | 21.7 | 39.4 | 58.5 | 33.3 |
| 34.4 to 35.8 | 2.5 | 13.0 | 35.9 | 71.9 | 96.1 | 56.1 |
| 35.8 to 37.3 | 0.9 | 4.7 | 13.3 | 26.0 | 40.0 | 21.8 |
| 37.3 to 38.7 | 1.2 | 5.0 | 15.9 | 28.7 | 42.7 | 23.4 |
| 38.7 to 40.1 | 2.1 | 7.1 | 21.3 | 45.2 | 67.1 | 34.7 |
| 40.1 to 41.6 | 1.4 | 4.9 | 16.0 | 29.4 | 48.9 | 24.3 |
| 41.6 to 43.0 | 2.8 | 7.7 | 25.2 | 46.7 | 64.7 | 34.7 |
| 43.0 to 44.4 | 0.6 | 2.1 | 6.7 | 12.8 | 15.9 | 9.3 |
| 44.4 to 45.9 | 1.4 | 4.2 | 13.2 | 30.7 | 41.2 | 21.1 |
| 45.9 to 47.3 | 4.6 | 9.6 | 38.8 | 71.0 | 100.0 | 51.5 |
| 47.3 to 48.7 | 0.5 | 1.0 | 3.5 | 6.3 | 7.0 | 4.3 |
| 48.7 to 50.2 | 0.7 | 1.3 | 4.4 | 7.1 | 10.2 | 5.4 |
| 50.2 to 51.6 | 1.2 | 2.8 | 11.2 | 20.1 | 27.0 | 14.1 |
| 51.6 to 53.0 | 0.7 | 1.6 | 6.4 | 13.5 | 17.6 | 9.1 |
| 53.0 to 54.5 | 0.5 | 0.4 | 3.9 | 6.2 | 9.4 | 4.6 |
| 54.5 to 55.9 | 0.3 | 0.2 | 1.9 | 2.5 | 3.0 | 1.8 |

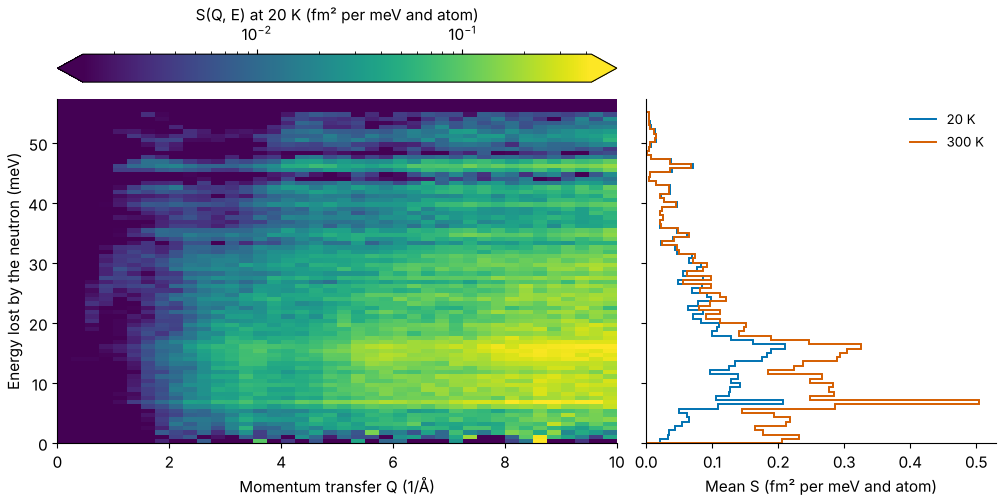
The coherent one-phonon scattering by a powder of S7 at 20 K (left, on a logarithmic scale), and its mean over Q from 2 to 10 1/Å at two temperatures (right). The speckle comes from sampling 100 vectors in each shell of Q.

These are the peaks of the mean spectrum at 20 K. A peak is a bin, 0.72 meV wide, that stands over three combined standard errors above the dip between it and any higher one. The search starts after the first bin that lies wholly above 0.1 THz, and at most the ten highest are listed.

| Energy (meV) | THz | S (fm² per meV and atom) | Standard error of S over ten batches of directions |
| --- | --- | --- | --- |
| 3.9 | 0.95 | 0.0642 | ±0.0038 |
| 6.8 | 1.65 | 0.2069 | ±0.0058 |
| 9.7 | 2.34 | 0.1413 | ±0.0052 |
| 16.1 | 3.90 | 0.2102 | ±0.0040 |
| 24.0 | 5.80 | 0.0981 | ±0.0038 |
| 26.2 | 6.32 | 0.0841 | ±0.0036 |
| 27.6 | 6.67 | 0.0866 | ±0.0030 |
| 29.7 | 7.19 | 0.0837 | ±0.0029 |
| 34.7 | 8.40 | 0.0617 | ±0.0029 |
| 46.2 | 11.17 | 0.0715 | ±0.0032 |

### Limits

As a test, six supercells were drawn from the harmonic phonons' own distribution of displacements, with zero-point motion. This is the rms force that the harmonic constants miss in them, as a share of the whole, at the first of 100, 300 and 600 K where it passes 40%. The test's supercell is smaller than the phonons', and has harmonic constants of its own. A large share need not shift an element's mean frequency much.

| T (K) | All atoms of S7 | Si | Ni | In |
| --- | --- | --- | --- | --- |
| 300 | 29% | 25% | 26% | 43% |
| 600 | 42% | 37% | 37% | 59% |

The bars cover the sampling alone. Incoherent scattering, absorption, scattering by several phonons and the modes' widths are left out, as is which Q and E an instrument can reach. With the force constants interpolated between the supercell's own wave vectors, S7 has imaginary modes down to 0.48i THz, which are left out of any sum that meets them. At q = (−1/2, 1/2, −1/2) in the conventional cell's reciprocal axes, interpolation gives 0.48i THz, and a supercell that holds that wave vector gives 0.48i THz. So the structure may distort when cold, and values that hang on the lowest modes are unsure. In S7 42% of the rms force at 600 K isn't harmonic, so its values at that temperature and above are rough. For In in S7 43% of the rms force isn't harmonic at 300 K, so that element's motion is rough from there. No separate long-range electric term is added to the phonons, so the splitting of longitudinal from transverse optical modes is missing at Γ and rough near it. Neutrons are strongly absorbed by natural In, and that absorption is left out.

## Powder patterns and thermal motion of polymorph S7

DFT here is VASP in r²SCAN+rVV10.

The phonons here are calculated in the learned interatomic potential that was used for the structure search.

A powder pattern is how a laboratory would recognise the phase. The lines' places follow from the cell by Bragg's law, λ = 2d sin θ, and their strengths from the structure factor F = Σ f·exp(−2π² g·U·g)·exp(2πi g·r), summed over the atoms. Here g is the reciprocal vector of length 1/d, r an atom's place, U its tensor of mean square displacements, and f its scattering strength. For X-rays f starts at the atomic number and falls with sin θ/λ, and for neutrons it's a fixed length, which doesn't grow with the atomic number. Both come from standard tables for neutral, natural atoms. The wavelength is set to λ = 1.5406 Å (copper Kα₁) throughout.

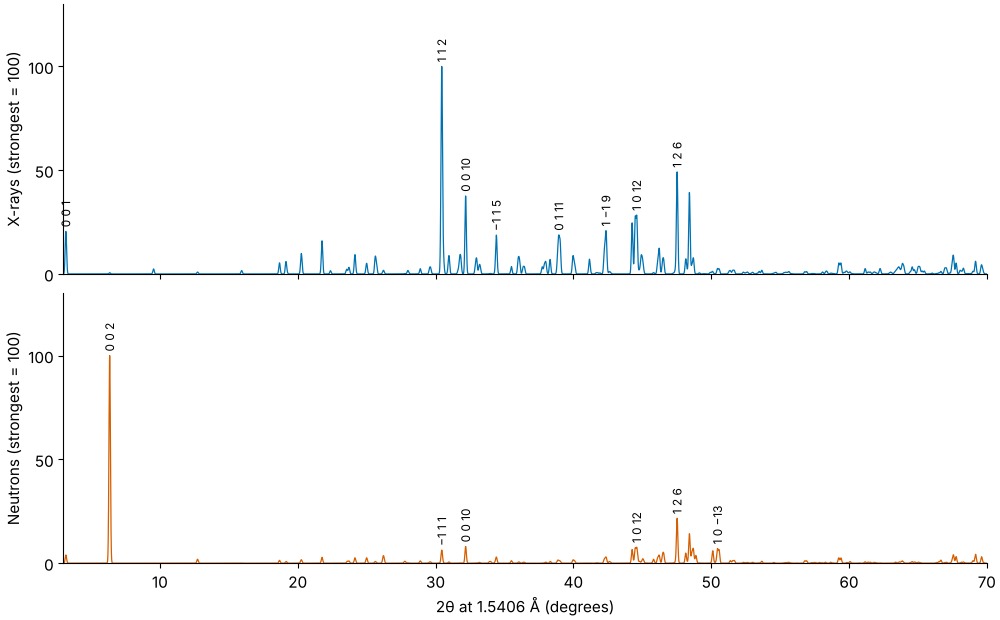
The calculated powder pattern of S7, for X-rays (top) and neutrons (bottom). Lines are given a full width of 0.12°, and some strong peaks are labelled, in the conventional cell of S7, by the reflection that adds the most at their top.

### Polymorph S7

DFT's static cell, in P-1, has a = 3.739, b = 4.745 and c = 27.781 Å, with α = 85.1°, β = 86.2° and γ = 90.0°. The thermal strain comes from the learned potential's phonons in twelve strained cells. To first order it is the elastic compliance times Σ E·γ/V, where E is a mode's energy with its zero-point part, γ its Grüneisen tensor and V the volume. At 300 K that gives 0.47%, 0.40% and 0.59% along a, b and c. The cell then has a = 3.757, b = 4.764 and c = 27.945 Å, with α = 85.2°, β = 86.3° and γ = 89.9°, which is 1.5% larger in volume. The fractional coordinates are left as DFT's.

#### Thermal motion

An atom of mass m has U = Σ E·e·e*/(m·ω²), averaged over the mesh's wave vectors and summed over the branches, where E is a mode's energy with its zero-point part and e the atom's part of its eigenvector. These come from the learned potential's harmonic phonons, on a mesh of 16×14×2. A finite mesh misses a little of the longest waves' motion. At 300 K the distinct sites have the following, in Å², with B = 8π²U for the mean.

| Element and Wyckoff letter | x | y | z | Least U | Middle | Greatest | Mean U | B |
| --- | --- | --- | --- | --- | --- | --- | --- | --- |
| Si i | 0.8568 | 0.2873 | 0.7848 | 0.0040 | 0.0067 | 0.0115 | 0.0074 | 0.59 |
| Si i | 0.6658 | 0.1982 | 0.1686 | 0.0047 | 0.0066 | 0.0072 | 0.0061 | 0.48 |
| Si i | 0.8134 | 0.5015 | 0.8735 | 0.0056 | 0.0062 | 0.0091 | 0.0070 | 0.55 |
| Si i | 0.1158 | 0.1536 | 0.2704 | 0.0040 | 0.0067 | 0.0121 | 0.0076 | 0.60 |
| Si i | 0.4080 | 0.3292 | 0.6822 | 0.0046 | 0.0068 | 0.0069 | 0.0061 | 0.48 |
| Si i | 0.0715 | 0.3688 | 0.3589 | 0.0055 | 0.0063 | 0.0090 | 0.0070 | 0.55 |
| Ni i | 0.3307 | 0.3107 | 0.8391 | 0.0053 | 0.0072 | 0.0074 | 0.0067 | 0.53 |
| Ni i | 0.3704 | 0.0660 | 0.7572 | 0.0034 | 0.0066 | 0.0077 | 0.0059 | 0.47 |
| Ni i | 0.3699 | 0.5660 | 0.7569 | 0.0034 | 0.0067 | 0.0098 | 0.0067 | 0.53 |
| Ni i | 0.1833 | 0.0130 | 0.1331 | 0.0061 | 0.0062 | 0.0221 | 0.0115 | 0.91 |
| Ni i | 0.5884 | 0.1769 | 0.3242 | 0.0051 | 0.0066 | 0.0068 | 0.0062 | 0.49 |
| Ni i | 0.9258 | 0.1461 | 0.6469 | 0.0059 | 0.0063 | 0.0153 | 0.0092 | 0.72 |
| In i | 0.2324 | 0.3161 | 0.0359 | 0.0086 | 0.0139 | 0.0261 | 0.0162 | 1.28 |
| In i | 0.2831 | 0.1517 | 0.9339 | 0.0077 | 0.0119 | 0.0165 | 0.0120 | 0.95 |
| In i | 0.9706 | 0.4407 | 0.5507 | 0.0075 | 0.0175 | 0.0721 | 0.0324 | 2.56 |
| In i | 0.5397 | 0.0489 | 0.4237 | 0.0127 | 0.0141 | 0.0236 | 0.0168 | 1.33 |

| T (K) | Mean U of Si | Mean U of Ni | Mean U of In |
| --- | --- | --- | --- |
| 0 | 0.0025 | 0.0019 | 0.0021 |
| 100 | 0.0033 | 0.0031 | 0.0068 |
| 200 | 0.0049 | 0.0053 | 0.0130 |
| 300 | 0.0069 | 0.0077 | 0.0194 |
| 400 | 0.0089 | 0.0101 | 0.0257 |
| 600 | 0.0130 | 0.0150 | 0.0385 |
| 900 | 0.0194 | 0.0224 | 0.0577 |

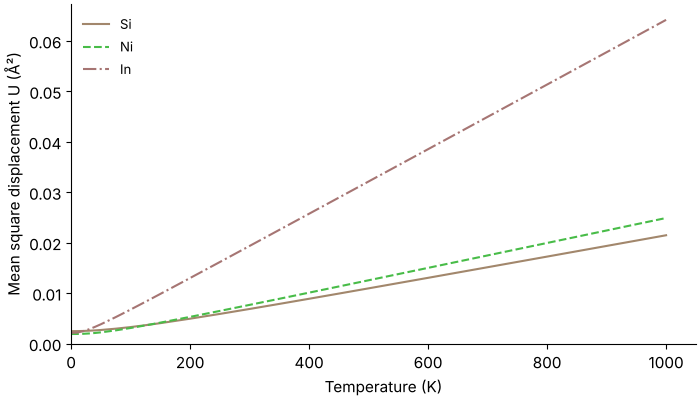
The harmonic mean square displacement along one direction in S7, averaged over directions and over each element's atoms. What remains at 0 K is zero-point motion.

#### The strongest X-ray line, worked through

For 2 0 1, d = 1.8784 Å, so 2θ = 48.42° and sin θ/λ = 0.2662 per Å. Each element's sum is over its atoms in the calculated cell of 32, and holds their phases and thermal factors.

| Element | f (electrons) | Sum, real part | Imaginary part |
| --- | --- | --- | --- |
| Si | 8.64 | −11.618 | 0.000 |
| Ni | 19.84 | −11.526 | 0.000 |
| In | 35.87 | −6.782 | 0.000 |

Adding f times each sum gives |F| = 572.4 electrons. The line's strength is |F|² times the number of equivalent reflections, 2, times the Lorentz and polarisation factor (1 + cos²2θ)/(sin²θ·cos θ) = 9.4. Neutrons have the same form without the factor 1 + cos²2θ.

#### Lines

From 2θ = 3.1° to 70°, 211 distinct reflections reach 1% of the strongest for X-rays or for neutrons. These are the 150 strongest. Reflections that overlap are listed apart.

| h k l | d (Å) | 2θ (°) | Equivalents | X-ray F (electrons) | X-ray strength (strongest = 100) | Neutron F (fm) | Neutron strength (strongest = 100) |
| --- | --- | --- | --- | --- | --- | --- | --- |
| 0 0 1 | 27.7905 | 3.18 | 2 | 24.9 | 52.3 | 7.3 | 3.9 |
| 0 0 2 | 13.8953 | 6.36 | 2 | 8.6 | 1.6 | 73.1 | 100.0 |
| 0 0 3 | 9.2635 | 9.54 | 2 | 25.7 | 6.2 | 0.9 | 0.0 |
| 0 0 5 | 5.5581 | 15.93 | 2 | 35.5 | 4.1 | 4.9 | 0.1 |
| 0 1 0 | 4.7471 | 18.68 | 2 | 66.8 | 10.6 | 23.5 | 1.2 |
| 0 1 1 | 4.7451 | 18.68 | 2 | 36.3 | 3.1 | 7.6 | 0.1 |
| 0 0 6 | 4.6318 | 19.15 | 2 | 81.2 | 14.9 | 17.9 | 0.7 |
| 0 1 −2 | 4.3823 | 20.25 | 2 | 87.7 | 15.5 | 24.5 | 1.1 |
| 0 1 3 | 4.3746 | 20.28 | 2 | 75.1 | 11.3 | 18.3 | 0.6 |
| 0 1 4 | 4.0804 | 21.76 | 2 | 152.8 | 40.4 | 41.3 | 2.8 |
| 0 0 7 | 3.9701 | 22.38 | 2 | 49.4 | 4.0 | 3.5 | 0.0 |
| 0 1 −4 | 3.7763 | 23.54 | 2 | 54.4 | 4.4 | 1.3 | 0.0 |
| 1 0 0 | 3.7489 | 23.71 | 2 | 52.7 | 4.0 | 19.0 | 0.5 |
| 1 0 1 | 3.7475 | 23.72 | 2 | 52.9 | 4.0 | 19.3 | 0.5 |
| 1 0 −1 | 3.6838 | 24.14 | 2 | 93.9 | 12.3 | 31.6 | 1.3 |
| 1 0 2 | 3.6799 | 24.17 | 2 | 93.7 | 12.2 | 31.4 | 1.3 |
| 1 0 −2 | 3.5619 | 24.98 | 2 | 72.8 | 6.9 | 33.0 | 1.4 |
| 1 0 3 | 3.5561 | 25.02 | 2 | 75.6 | 7.4 | 33.7 | 1.4 |
| 0 0 8 | 3.4738 | 25.62 | 2 | 124.9 | 19.2 | 25.2 | 0.8 |
| 0 1 6 | 3.4619 | 25.71 | 2 | 90.9 | 10.1 | 12.3 | 0.2 |
| 1 0 −3 | 3.3994 | 26.19 | 2 | 48.4 | 2.7 | 43.1 | 2.1 |
| 1 0 4 | 3.3923 | 26.25 | 2 | 45.8 | 2.5 | 42.5 | 2.1 |
| 0 1 −6 | 3.1857 | 27.99 | 2 | 62.3 | 4.0 | 12.3 | 0.2 |
| 0 0 9 | 3.0878 | 28.89 | 2 | 82.2 | 6.4 | 33.4 | 1.1 |
| 1 0 −5 | 3.0187 | 29.57 | 2 | 80.1 | 5.8 | 22.1 | 0.4 |
| 1 0 6 | 3.0109 | 29.65 | 2 | 81.7 | 6.0 | 21.8 | 0.4 |
| 1 1 0 | 2.9361 | 30.42 | 2 | 252.7 | 54.5 | 15.5 | 0.2 |
| 1 1 2 | 2.9339 | 30.44 | 2 | 308.0 | 80.8 | 59.4 | 3.0 |
| −1 1 1 | 2.9318 | 30.46 | 2 | 307.1 | 80.2 | 59.4 | 3.0 |
| 1 −1 1 | 2.9315 | 30.47 | 2 | 255.2 | 55.4 | 15.8 | 0.2 |
| 0 1 8 | 2.9213 | 30.58 | 2 | 139.2 | 16.4 | 7.7 | 0.1 |
| 1 1 −1 | 2.8892 | 30.93 | 2 | 78.7 | 5.1 | 11.3 | 0.1 |
| 1 1 3 | 2.8850 | 30.97 | 2 | 96.8 | 7.7 | 15.6 | 0.2 |
| −1 1 2 | 2.8843 | 30.98 | 2 | 93.6 | 7.2 | 15.2 | 0.2 |
| 1 −1 2 | 2.8835 | 30.99 | 2 | 75.5 | 4.7 | 11.2 | 0.1 |
| 1 0 −6 | 2.8259 | 31.64 | 2 | 69.4 | 3.8 | 2.1 | 0.0 |
| 1 0 7 | 2.8183 | 31.72 | 2 | 73.1 | 4.2 | 2.7 | 0.0 |
| 1 1 −2 | 2.8152 | 31.76 | 2 | 130.0 | 13.1 | 7.8 | 0.0 |
| 1 −1 3 | 2.8088 | 31.83 | 2 | 134.8 | 14.0 | 7.3 | 0.0 |
| 0 0 10 | 2.7791 | 32.18 | 2 | 356.2 | 95.8 | 101.5 | 8.0 |
| 1 1 −3 | 2.7201 | 32.90 | 2 | 118.4 | 10.1 | 2.0 | 0.0 |
| −1 1 4 | 2.7145 | 32.97 | 2 | 68.8 | 3.4 | 8.8 | 0.1 |
| 1 −1 4 | 2.7133 | 32.99 | 2 | 112.7 | 9.1 | 2.8 | 0.0 |
| 1 1 5 | 2.7130 | 32.99 | 2 | 73.9 | 3.9 | 9.4 | 0.1 |
| 0 1 −8 | 2.6987 | 33.17 | 2 | 111.8 | 8.8 | 22.0 | 0.4 |
| 0 1 9 | 2.6926 | 33.25 | 2 | 97.3 | 6.7 | 7.4 | 0.0 |
| −1 1 5 | 2.6051 | 34.40 | 2 | 193.5 | 24.5 | 44.4 | 1.4 |
| 1 1 6 | 2.6028 | 34.43 | 2 | 189.3 | 23.4 | 44.1 | 1.3 |
| 0 0 11 | 2.5264 | 35.50 | 2 | 122.1 | 9.1 | 42.3 | 1.2 |
| 1 1 −5 | 2.4932 | 35.99 | 2 | 153.5 | 14.0 | 16.1 | 0.2 |
| 0 1 10 | 2.4901 | 36.04 | 2 | 92.1 | 5.0 | 25.2 | 0.4 |
| 1 −1 6 | 2.4863 | 36.10 | 2 | 150.0 | 13.2 | 15.9 | 0.2 |
| 1 0 −8 | 2.4696 | 36.35 | 2 | 114.4 | 7.6 | 23.6 | 0.3 |
| 1 0 9 | 2.4630 | 36.45 | 2 | 116.3 | 7.8 | 23.5 | 0.3 |
| 0 2 1 | 2.3818 | 37.74 | 2 | 127.3 | 8.7 | 3.1 | 0.0 |
| 1 1 −6 | 2.3728 | 37.89 | 2 | 76.2 | 3.1 | 9.7 | 0.1 |
| 0 2 2 | 2.3726 | 37.89 | 2 | 104.9 | 5.8 | 8.1 | 0.0 |
| −1 1 7 | 2.3676 | 37.97 | 2 | 112.3 | 6.6 | 20.6 | 0.2 |
| 1 −1 7 | 2.3662 | 38.00 | 2 | 73.3 | 2.8 | 10.3 | 0.1 |
| 1 1 8 | 2.3645 | 38.02 | 2 | 109.7 | 6.3 | 20.8 | 0.2 |
| 0 2 −1 | 2.3485 | 38.29 | 2 | 140.2 | 10.2 | 1.5 | 0.0 |
| 0 2 3 | 2.3466 | 38.33 | 2 | 128.5 | 8.5 | 37.5 | 0.8 |
| 0 1 −10 | 2.3160 | 38.85 | 2 | 173.1 | 15.0 | 11.7 | 0.1 |
| 0 1 11 | 2.3112 | 38.94 | 2 | 201.3 | 20.2 | 32.5 | 0.6 |
| 1 0 −9 | 2.3111 | 38.94 | 2 | 188.7 | 17.7 | 24.4 | 0.3 |
| 0 2 4 | 2.3054 | 39.04 | 2 | 192.6 | 18.4 | 31.8 | 0.6 |
| 1 0 10 | 2.3051 | 39.04 | 2 | 185.7 | 17.1 | 24.0 | 0.3 |
| 0 2 −3 | 2.2547 | 39.95 | 2 | 136.3 | 8.7 | 26.0 | 0.4 |
| 1 1 −7 | 2.2533 | 39.98 | 2 | 149.1 | 10.4 | 42.9 | 1.0 |
| 0 2 5 | 2.2514 | 40.02 | 2 | 100.7 | 4.8 | 25.2 | 0.3 |
| 1 −1 8 | 2.2471 | 40.10 | 2 | 147.5 | 10.2 | 42.6 | 0.9 |
| 0 2 −4 | 2.1912 | 41.16 | 2 | 200.1 | 17.6 | 11.0 | 0.1 |
| 1 1 −8 | 2.1375 | 42.25 | 2 | 249.1 | 25.8 | 64.0 | 1.9 |
| −1 1 9 | 2.1330 | 42.34 | 2 | 197.9 | 16.2 | 34.9 | 0.6 |
| 1 −1 9 | 2.1316 | 42.37 | 2 | 250.3 | 25.8 | 64.4 | 2.0 |
| 1 1 10 | 2.1297 | 42.41 | 2 | 197.4 | 16.0 | 34.8 | 0.6 |
| 0 2 −5 | 2.1202 | 42.61 | 2 | 77.6 | 2.5 | 39.2 | 0.7 |
| 0 2 −6 | 2.0446 | 44.26 | 2 | 409.4 | 62.7 | 122.5 | 6.6 |
| 1 0 −11 | 2.0349 | 44.49 | 2 | 419.4 | 65.0 | 125.0 | 6.8 |
| 1 0 12 | 2.0299 | 44.60 | 2 | 419.4 | 64.7 | 125.2 | 6.8 |
| 1 1 −9 | 2.0270 | 44.67 | 2 | 109.7 | 4.4 | 44.5 | 0.9 |
| 1 −1 10 | 2.0216 | 44.80 | 2 | 107.4 | 4.2 | 44.0 | 0.8 |
| 0 1 −12 | 2.0165 | 44.92 | 2 | 230.7 | 19.3 | 26.2 | 0.3 |
| 0 1 13 | 2.0127 | 45.00 | 2 | 190.3 | 13.0 | 46.8 | 0.9 |
| 1 2 2 | 2.0111 | 45.04 | 2 | 98.2 | 3.5 | 44.7 | 0.8 |
| −1 2 1 | 2.0091 | 45.09 | 2 | 98.0 | 3.4 | 44.8 | 0.9 |
| 0 2 −7 | 1.9666 | 46.12 | 2 | 209.0 | 14.9 | 77.5 | 2.4 |
| 0 2 9 | 1.9622 | 46.23 | 2 | 297.9 | 30.1 | 95.0 | 3.7 |
| 1 2 −2 | 1.9526 | 46.47 | 2 | 199.1 | 13.3 | 91.4 | 3.4 |
| 1 −2 3 | 1.9493 | 46.55 | 2 | 201.3 | 13.5 | 92.0 | 3.4 |
| 1 2 6 | 1.9116 | 47.53 | 2 | 440.3 | 61.7 | 165.4 | 10.6 |
| −1 2 5 | 1.9114 | 47.53 | 2 | 437.8 | 61.0 | 164.8 | 10.5 |
| 1 0 13 | 1.9110 | 47.54 | 2 | 89.2 | 2.5 | 35.1 | 0.5 |
| 0 2 −8 | 1.8881 | 48.15 | 2 | 133.9 | 5.5 | 102.7 | 4.0 |
| 0 1 14 | 1.8880 | 48.16 | 2 | 203.2 | 12.8 | 47.2 | 0.8 |
| 0 2 10 | 1.8837 | 48.28 | 2 | 103.2 | 3.3 | 30.0 | 0.3 |
| 2 0 1 | 1.8784 | 48.42 | 2 | 572.4 | 100.0 | 194.5 | 14.2 |
| 1 2 −4 | 1.8720 | 48.60 | 2 | 174.9 | 9.3 | 110.0 | 4.5 |
| 1 −2 5 | 1.8684 | 48.70 | 2 | 172.8 | 9.0 | 109.8 | 4.5 |
| −1 2 6 | 1.8677 | 48.72 | 2 | 134.5 | 5.4 | 56.0 | 1.2 |
| 1 2 7 | 1.8675 | 48.72 | 2 | 129.7 | 5.1 | 54.6 | 1.1 |
| −1 2 7 | 1.8189 | 50.11 | 2 | 57.0 | 0.9 | 91.7 | 3.0 |
| 1 2 8 | 1.8185 | 50.12 | 2 | 54.3 | 0.8 | 91.3 | 2.9 |
| 1 0 −13 | 1.8074 | 50.45 | 2 | 150.2 | 6.3 | 131.8 | 6.1 |
| 1 0 14 | 1.8032 | 50.58 | 2 | 146.6 | 5.9 | 131.2 | 6.0 |
| 0 1 −14 | 1.7796 | 51.30 | 2 | 101.0 | 2.7 | 2.6 | 0.0 |
| 0 1 15 | 1.7766 | 51.39 | 2 | 113.6 | 3.4 | 59.3 | 1.2 |
| 1 2 −6 | 1.7712 | 51.56 | 2 | 125.3 | 4.2 | 57.1 | 1.1 |
| 1 −2 7 | 1.7676 | 51.67 | 2 | 126.7 | 4.2 | 57.2 | 1.1 |
| 2 1 9 | 1.5789 | 58.40 | 2 | 112.3 | 2.5 | 8.0 | 0.0 |
| 2 0 −9 | 1.5582 | 59.25 | 2 | 247.4 | 11.8 | 94.1 | 2.4 |
| 0 3 5 | 1.5563 | 59.33 | 2 | 151.7 | 4.4 | 29.1 | 0.2 |
| 2 0 11 | 1.5543 | 59.42 | 2 | 250.5 | 12.0 | 95.0 | 2.4 |
| 0 3 7 | 1.5138 | 61.18 | 2 | 191.0 | 6.6 | 49.2 | 0.6 |
| −1 2 13 | 1.4907 | 62.23 | 2 | 145.7 | 3.7 | 7.9 | 0.0 |
| 1 2 14 | 1.4895 | 62.28 | 2 | 145.4 | 3.7 | 7.4 | 0.0 |
| 1 3 2 | 1.4632 | 63.53 | 2 | 130.4 | 2.8 | 15.5 | 0.1 |
| −1 3 1 | 1.4619 | 63.59 | 2 | 131.2 | 2.8 | 15.6 | 0.1 |
| −2 1 10 | 1.4589 | 63.74 | 2 | 137.4 | 3.1 | 28.7 | 0.2 |
| 2 2 5 | 1.4565 | 63.86 | 2 | 135.4 | 3.0 | 28.5 | 0.2 |
| 2 1 12 | 1.4564 | 63.86 | 2 | 134.8 | 3.0 | 28.5 | 0.2 |
| −2 2 3 | 1.4559 | 63.89 | 2 | 129.6 | 2.7 | 27.2 | 0.2 |
| 1 3 4 | 1.4546 | 63.95 | 2 | 168.0 | 4.6 | 22.9 | 0.1 |
| −1 3 3 | 1.4537 | 63.99 | 2 | 166.9 | 4.5 | 22.8 | 0.1 |
| 1 2 −12 | 1.4416 | 64.60 | 2 | 172.7 | 4.8 | 37.8 | 0.3 |
| 1 −2 13 | 1.4388 | 64.74 | 2 | 175.4 | 4.9 | 38.3 | 0.3 |
| 0 1 −18 | 1.4336 | 65.00 | 2 | 184.6 | 5.4 | 34.9 | 0.3 |
| 1 3 −2 | 1.4327 | 65.05 | 2 | 147.0 | 3.4 | 27.8 | 0.2 |
| 0 1 19 | 1.4316 | 65.10 | 2 | 124.8 | 2.4 | 17.5 | 0.1 |
| 1 −3 3 | 1.4310 | 65.14 | 2 | 143.4 | 3.2 | 27.3 | 0.2 |
| 2 2 −3 | 1.4276 | 65.31 | 2 | 147.8 | 3.4 | 9.3 | 0.0 |
| 2 −2 5 | 1.4246 | 65.47 | 2 | 142.1 | 3.1 | 8.4 | 0.0 |
| 0 2 17 | 1.4018 | 66.67 | 2 | 145.2 | 3.1 | 79.8 | 1.5 |
| 1 3 −4 | 1.3965 | 66.95 | 2 | 192.9 | 5.5 | 25.2 | 0.1 |
| 1 −3 5 | 1.3946 | 67.05 | 2 | 190.9 | 5.4 | 25.0 | 0.1 |
| −1 2 15 | 1.3868 | 67.48 | 2 | 243.8 | 8.6 | 67.6 | 1.0 |
| 1 2 16 | 1.3855 | 67.55 | 2 | 247.1 | 8.8 | 68.4 | 1.0 |
| 2 2 −5 | 1.3849 | 67.59 | 2 | 304.6 | 13.4 | 115.0 | 3.0 |
| 2 −2 7 | 1.3816 | 67.77 | 2 | 301.4 | 13.1 | 114.3 | 2.9 |
| 2 1 −11 | 1.3765 | 68.06 | 2 | 171.6 | 4.2 | 23.4 | 0.1 |
| −2 1 12 | 1.3746 | 68.16 | 2 | 136.2 | 2.6 | 42.9 | 0.4 |
| 2 −1 13 | 1.3724 | 68.29 | 2 | 173.5 | 4.3 | 23.6 | 0.1 |
| 2 1 14 | 1.3719 | 68.32 | 2 | 137.0 | 2.7 | 43.0 | 0.4 |
| 2 2 −6 | 1.3600 | 69.00 | 2 | 151.3 | 3.2 | 71.8 | 1.1 |
| −2 2 8 | 1.3572 | 69.16 | 2 | 223.7 | 6.9 | 89.4 | 1.7 |
| 2 −2 8 | 1.3566 | 69.19 | 2 | 154.1 | 3.3 | 73.5 | 1.2 |
| 2 2 10 | 1.3565 | 69.20 | 2 | 221.0 | 6.7 | 88.7 | 1.7 |
| 1 3 −6 | 1.3500 | 69.58 | 2 | 174.8 | 4.2 | 25.0 | 0.1 |
| 0 2 −16 | 1.3493 | 69.62 | 2 | 225.7 | 6.9 | 116.8 | 2.9 |
| 1 −3 7 | 1.3481 | 69.70 | 2 | 174.9 | 4.2 | 25.1 | 0.1 |

### Limits

As a test, six supercells were drawn from the harmonic phonons' own distribution of displacements, with zero-point motion. This is the rms force that the harmonic constants miss in them, as a share of the whole, at the first of 100, 300 and 600 K where it passes 40%. The test's supercell is smaller than the phonons', and has harmonic constants of its own. A large share need not shift an element's mean frequency much.

| T (K) | All atoms of S7 | Si | Ni | In |
| --- | --- | --- | --- | --- |
| 300 | 29% | 25% | 26% | 43% |
| 600 | 42% | 37% | 37% | 59% |

Texture, absorption, anomalous scattering and diffuse scattering are left out. Neutrons are strongly absorbed by natural In, and that absorption is left out. With the force constants interpolated between the supercell's own wave vectors, S7 has imaginary modes down to 0.48i THz, which are left out of any sum that meets them. At q = (−1/2, 1/2, −1/2) in the conventional cell's reciprocal axes, interpolation gives 0.48i THz, and a supercell that holds that wave vector gives 0.48i THz. So the structure may distort when cold, and values that hang on the lowest modes are unsure. In S7 42% of the rms force at 600 K isn't harmonic, so its values at that temperature and above are rough. For In in S7 43% of the rms force isn't harmonic at 300 K, so that element's motion is rough from there. No separate long-range electric term is added to the phonons, so the splitting of longitudinal from transverse optical modes is missing at Γ and rough near it.

DFT did not finish relaxing S7, so its peaks' angles, and their shifts in the learned potential's cell, are for a cell that isn't at DFT's minimum.

## Local structure and the atoms' vibrations of polymorph S7

The phonons here are calculated in the learned interatomic potential that was used for the structure search.

Total scattering and X-ray absorption fine structure see distances between atoms, blurred by vibration. Neighbours tend to move together, so the blur is less than their separate motions would give. For two atoms joined by the unit vector d, the mean square relative displacement is σ² = d·U₁·d + d·U₂·d − 2⟨(d·u₁)(d·u₂)⟩, where U is an atom's own mean square displacement and the last term is summed over all the phonons with their phases.

### Polymorph S7

The phonons are the learned potential's, from a supercell of 2688 atoms and a mesh of 16×14×2 wave vectors. Distances are those of its static structure, with no thermal expansion.

#### Near contacts

Each row is a set of contacts that symmetry makes equal, in the first shell of its two elements. Two elements are listed if their shortest distance is within 1.25 times the larger of their nearest-neighbour distances. A shell ends at the widest gap in their distances that begins within 1.35 times the shortest. σ² is in Å². The last column is the share of the two atoms' separate motion at 300 K that their moving together removes.

| Pair | Length (Å) | In the primitive cell | σ² at 20 K | σ² at 100 K | σ² at 200 K | σ² at 300 K | σ² at 450 K | σ² at 600 K | Correlation |
| --- | --- | --- | --- | --- | --- | --- | --- | --- | --- |
| Si–Si | 2.574 | 2 | 0.0039 | 0.0042 | 0.0054 | 0.0070 | 0.0098 | 0.0127 | 46% |
| Si–Si | 2.575 | 2 | 0.0039 | 0.0042 | 0.0054 | 0.0070 | 0.0098 | 0.0127 | 46% |
| Si–Si | 2.585 | 2 | 0.0039 | 0.0043 | 0.0055 | 0.0072 | 0.0100 | 0.0130 | 45% |
| Si–Si | 2.586 | 2 | 0.0039 | 0.0043 | 0.0055 | 0.0072 | 0.0101 | 0.0130 | 45% |
| Si–Si | 2.709 | 2 | 0.0047 | 0.0054 | 0.0076 | 0.0104 | 0.0148 | 0.0193 | 24% |
| Si–Si | 2.734 | 2 | 0.0045 | 0.0050 | 0.0067 | 0.0090 | 0.0128 | 0.0167 | 42% |
| Si–Si | 2.746 | 2 | 0.0045 | 0.0051 | 0.0069 | 0.0093 | 0.0132 | 0.0173 | 40% |
| Si–Si | 2.840 | 2 | 0.0067 | 0.0094 | 0.0151 | 0.0215 | 0.0315 | 0.0417 | 5% |
| Si–Ni | 2.298 | 2 | 0.0028 | 0.0031 | 0.0039 | 0.0051 | 0.0071 | 0.0092 | 60% |
| Si–Ni | 2.302 | 2 | 0.0029 | 0.0031 | 0.0039 | 0.0050 | 0.0070 | 0.0091 | 57% |
| Si–Ni | 2.315 | 4 | 0.0028 | 0.0031 | 0.0040 | 0.0052 | 0.0073 | 0.0094 | 51% |
| Si–Ni | 2.316 | 4 | 0.0029 | 0.0031 | 0.0040 | 0.0052 | 0.0073 | 0.0095 | 51% |
| Si–Ni | 2.333 | 4 | 0.0031 | 0.0034 | 0.0046 | 0.0061 | 0.0086 | 0.0112 | 56% |
| Si–Ni | 2.334 | 4 | 0.0031 | 0.0034 | 0.0045 | 0.0059 | 0.0083 | 0.0108 | 58% |
| Si–Ni | 2.334 | 2 | 0.0031 | 0.0034 | 0.0045 | 0.0059 | 0.0083 | 0.0108 | 55% |
| Si–Ni | 2.335 | 2 | 0.0031 | 0.0034 | 0.0045 | 0.0060 | 0.0084 | 0.0109 | 55% |
| Si–Ni | 2.339 | 2 | 0.0032 | 0.0035 | 0.0047 | 0.0062 | 0.0087 | 0.0114 | 58% |
| Si–Ni | 2.340 | 2 | 0.0032 | 0.0035 | 0.0047 | 0.0062 | 0.0087 | 0.0114 | 58% |
| Si–Ni | 2.342 | 2 | 0.0029 | 0.0031 | 0.0041 | 0.0053 | 0.0074 | 0.0096 | 48% |
| Si–Ni | 2.342 | 2 | 0.0031 | 0.0034 | 0.0045 | 0.0059 | 0.0083 | 0.0108 | 56% |
| Si–Ni | 2.350 | 2 | 0.0029 | 0.0031 | 0.0041 | 0.0053 | 0.0074 | 0.0096 | 46% |
| Si–Ni | 2.352 | 2 | 0.0032 | 0.0037 | 0.0051 | 0.0069 | 0.0098 | 0.0127 | 52% |
| Si–Ni | 2.353 | 2 | 0.0032 | 0.0037 | 0.0051 | 0.0069 | 0.0098 | 0.0128 | 51% |
| Si–Ni | 2.355 | 2 | 0.0032 | 0.0035 | 0.0046 | 0.0061 | 0.0086 | 0.0112 | 54% |
| Si–Ni | 2.356 | 4 | 0.0033 | 0.0037 | 0.0051 | 0.0069 | 0.0099 | 0.0129 | 52% |
| Si–Ni | 2.400 | 2 | 0.0032 | 0.0036 | 0.0049 | 0.0066 | 0.0093 | 0.0121 | 34% |
| Si–Ni | 2.413 | 4 | 0.0034 | 0.0039 | 0.0055 | 0.0074 | 0.0105 | 0.0138 | 42% |
| Si–Ni | 2.414 | 2 | 0.0033 | 0.0038 | 0.0053 | 0.0071 | 0.0101 | 0.0133 | 31% |
| Si–Ni | 2.418 | 2 | 0.0034 | 0.0039 | 0.0054 | 0.0073 | 0.0104 | 0.0135 | 41% |
| Si–Ni | 2.424 | 2 | 0.0035 | 0.0041 | 0.0059 | 0.0081 | 0.0116 | 0.0152 | 39% |
| Si–Ni | 2.425 | 2 | 0.0035 | 0.0041 | 0.0059 | 0.0081 | 0.0116 | 0.0152 | 39% |
| Si–Ni | 2.444 | 2 | 0.0034 | 0.0040 | 0.0056 | 0.0077 | 0.0109 | 0.0143 | 33% |
| Si–Ni | 2.447 | 2 | 0.0036 | 0.0041 | 0.0058 | 0.0079 | 0.0113 | 0.0148 | 37% |
| Si–Ni | 2.450 | 2 | 0.0035 | 0.0043 | 0.0062 | 0.0085 | 0.0122 | 0.0160 | 29% |
| Si–Ni | 2.711 | 2 | 0.0074 | 0.0133 | 0.0238 | 0.0349 | 0.0517 | 0.0687 | −9% |
| Si–Ni | 2.714 | 2 | 0.0068 | 0.0112 | 0.0195 | 0.0284 | 0.0420 | 0.0558 | −9% |
| In–Si | 2.725 | 2 | 0.0031 | 0.0039 | 0.0058 | 0.0080 | 0.0115 | 0.0151 | 55% |
| In–Si | 2.730 | 2 | 0.0032 | 0.0039 | 0.0056 | 0.0078 | 0.0112 | 0.0147 | 54% |
| In–Si | 2.926 | 4 | 0.0037 | 0.0052 | 0.0082 | 0.0117 | 0.0170 | 0.0225 | 37% |
| In–Si | 2.933 | 2 | 0.0038 | 0.0057 | 0.0092 | 0.0132 | 0.0193 | 0.0255 | 38% |
| In–Si | 2.938 | 2 | 0.0038 | 0.0058 | 0.0094 | 0.0134 | 0.0196 | 0.0259 | 37% |
| Ni–Ni | 2.371 | 4 | 0.0018 | 0.0019 | 0.0024 | 0.0031 | 0.0043 | 0.0056 | 55% |
| Ni–Ni | 2.475 | 2 | 0.0023 | 0.0025 | 0.0035 | 0.0047 | 0.0066 | 0.0087 | 59% |
| Ni–Ni | 2.485 | 2 | 0.0023 | 0.0026 | 0.0036 | 0.0048 | 0.0069 | 0.0090 | 59% |
| Ni–Ni | 2.526 | 2 | 0.0027 | 0.0031 | 0.0046 | 0.0064 | 0.0092 | 0.0120 | 60% |
| Ni–Ni | 2.527 | 2 | 0.0027 | 0.0031 | 0.0046 | 0.0064 | 0.0092 | 0.0120 | 60% |
| Ni–Ni | 2.531 | 2 | 0.0026 | 0.0030 | 0.0044 | 0.0060 | 0.0087 | 0.0114 | 57% |
| Ni–Ni | 2.532 | 2 | 0.0026 | 0.0030 | 0.0044 | 0.0060 | 0.0087 | 0.0114 | 57% |
| Ni–Ni | 2.580 | 2 | 0.0028 | 0.0033 | 0.0050 | 0.0069 | 0.0101 | 0.0132 | 45% |
| Ni–Ni | 2.595 | 2 | 0.0029 | 0.0035 | 0.0053 | 0.0075 | 0.0109 | 0.0143 | 43% |
| In–Ni | 2.690 | 2 | 0.0026 | 0.0036 | 0.0058 | 0.0083 | 0.0122 | 0.0162 | 43% |
| In–Ni | 2.762 | 2 | 0.0032 | 0.0049 | 0.0085 | 0.0123 | 0.0182 | 0.0241 | 44% |
| In–Ni | 2.763 | 2 | 0.0032 | 0.0049 | 0.0085 | 0.0123 | 0.0182 | 0.0241 | 44% |
| In–Ni | 2.819 | 2 | 0.0032 | 0.0052 | 0.0091 | 0.0133 | 0.0196 | 0.0260 | 32% |
| In–Ni | 2.825 | 2 | 0.0038 | 0.0063 | 0.0111 | 0.0163 | 0.0241 | 0.0320 | 31% |
| In–Ni | 2.897 | 2 | 0.0048 | 0.0097 | 0.0180 | 0.0265 | 0.0395 | 0.0525 | 17% |
| In–Ni | 2.905 | 2 | 0.0040 | 0.0077 | 0.0140 | 0.0206 | 0.0306 | 0.0407 | 22% |
| In–Ni | 2.911 | 2 | 0.0040 | 0.0077 | 0.0139 | 0.0205 | 0.0304 | 0.0404 | 22% |
| In–In | 2.778 | 1 | 0.0017 | 0.0022 | 0.0034 | 0.0049 | 0.0071 | 0.0094 | 68% |
| In–In | 2.965 | 2 | 0.0024 | 0.0037 | 0.0064 | 0.0093 | 0.0137 | 0.0182 | 48% |
| In–In | 2.977 | 2 | 0.0027 | 0.0044 | 0.0077 | 0.0113 | 0.0168 | 0.0223 | 65% |
| In–In | 2.978 | 2 | 0.0027 | 0.0044 | 0.0078 | 0.0113 | 0.0168 | 0.0223 | 65% |
| In–In | 3.011 | 2 | 0.0032 | 0.0067 | 0.0124 | 0.0183 | 0.0272 | 0.0362 | 67% |
| In–In | 3.021 | 2 | 0.0033 | 0.0070 | 0.0130 | 0.0193 | 0.0287 | 0.0382 | 66% |
| In–In | 3.111 | 2 | 0.0032 | 0.0063 | 0.0116 | 0.0172 | 0.0256 | 0.0340 | 50% |
| In–In | 3.168 | 2 | 0.0043 | 0.0106 | 0.0201 | 0.0299 | 0.0447 | 0.0595 | 48% |
| In–In | 3.179 | 2 | 0.0043 | 0.0109 | 0.0208 | 0.0309 | 0.0462 | 0.0615 | 45% |
| In–In | 3.305 | 2 | 0.0037 | 0.0082 | 0.0155 | 0.0229 | 0.0342 | 0.0455 | 27% |
| In–In | 3.306 | 2 | 0.0037 | 0.0082 | 0.0155 | 0.0229 | 0.0342 | 0.0455 | 27% |

Where a shell is narrow, a measurement sees its thermal σ² and the static variance of its lengths added together. By kind, and split at any gap of over 0.2 Å, these are:

| Pair | Contacts in the primitive cell | Mean length (Å) | Static variance (Å²) | Thermal σ² at 20 K (Å²) | At 300 K | Range of lengths (Å) | Range of σ² at 300 K |
| --- | --- | --- | --- | --- | --- | --- | --- |
| Si–Si | 16 | 2.669 | 0.0091 | 0.0045 | 0.0098 | 2.574 to 2.840 | 0.0070 to 0.0215 |
| Si–Ni from 2.30 Å | 64 | 2.362 | 0.0020 | 0.0032 | 0.0064 | 2.298 to 2.450 | 0.0050 to 0.0085 |
| Si–Ni from 2.71 Å | 4 | 2.712 | 0.0000 | 0.0071 | 0.0316 | 2.711 to 2.714 | 0.0284 to 0.0349 |
| In–Si | 12 | 2.863 | 0.0092 | 0.0035 | 0.0110 | 2.725 to 2.938 | 0.0078 to 0.0134 |
| Ni–Ni | 20 | 2.499 | 0.0053 | 0.0025 | 0.0055 | 2.371 to 2.595 | 0.0031 to 0.0075 |
| In–Ni | 16 | 2.821 | 0.0056 | 0.0036 | 0.0163 | 2.690 to 2.911 | 0.0083 to 0.0265 |
| In–In | 21 | 3.087 | 0.0198 | 0.0033 | 0.0187 | 2.778 to 3.306 | 0.0049 to 0.0309 |

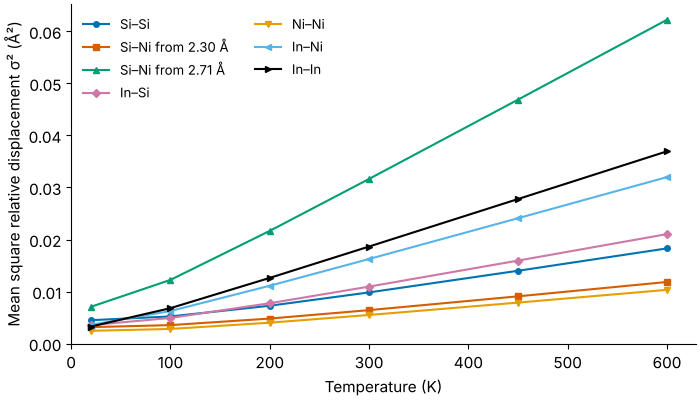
The mean σ² of each kind of near contact in S7. A stiff bond has a small value that rises slowly.

#### Pair distribution

Every pair within 13.5 Å adds a Gaussian of variance σ² at its distance. With ρᵢⱼ(r) the pairs of two elements per Å and per atom, each counted from both of its atoms, ρ the atoms per Å³ and w an element's weight, G(r) = Σ wᵢ·wⱼ·ρᵢⱼ(r)/(⟨w⟩²·r) − 4πr·ρ. Here ρ = 1/15.287. For X-rays w is taken as the atomic number, and for neutrons it is the natural element's scattering length in pymatgen's table. At 300 K, in 1/Å²:

| r (Å) | X-rays | neutrons |
| --- | --- | --- |
| 1.20 | −0.99 | −0.99 |
| 1.30 | −1.07 | −1.07 |
| 1.40 | −1.15 | −1.15 |
| 1.50 | −1.23 | −1.23 |
| 1.60 | −1.32 | −1.32 |
| 1.70 | −1.40 | −1.40 |
| 1.80 | −1.48 | −1.48 |
| 1.90 | −1.56 | −1.56 |
| 2.00 | −1.64 | −1.64 |
| 2.10 | −1.69 | −1.65 |
| 2.20 | −1.01 | −0.16 |
| 2.30 | 1.76 | 5.83 |
| 2.40 | 2.51 | 7.89 |
| 2.50 | 1.21 | 5.32 |
| 2.60 | 0.42 | 2.42 |
| 2.70 | 0.59 | 0.17 |
| 2.80 | 1.26 | −0.46 |
| 2.90 | 1.71 | −0.89 |
| 3.00 | 1.62 | −1.38 |
| 3.10 | 0.43 | −1.83 |
| 3.20 | −0.50 | −1.98 |
| 3.30 | −0.93 | −1.89 |
| 3.40 | −1.28 | −1.77 |
| 3.50 | −1.55 | −1.57 |
| 3.60 | −1.26 | −0.66 |
| 3.70 | −0.55 | 0.79 |
| 3.80 | −0.41 | 1.12 |
| 3.90 | −0.81 | 0.17 |
| 4.00 | −0.67 | −0.05 |
| 4.10 | −0.02 | 0.90 |
| 4.20 | 0.60 | 2.05 |
| 4.30 | 1.67 | 4.11 |
| 4.40 | 2.76 | 5.78 |
| 4.50 | 2.94 | 5.02 |
| 4.60 | 2.40 | 2.64 |
| 4.70 | 1.86 | 1.32 |
| 4.80 | 0.46 | −0.54 |
| 4.90 | −1.18 | −2.39 |
| 5.00 | −2.09 | −2.92 |
| 5.10 | −2.45 | −2.94 |
| 5.20 | −2.60 | −2.87 |
| 5.30 | −2.65 | −2.89 |
| 5.40 | −2.25 | −2.31 |
| 5.50 | −1.61 | −1.06 |
| 5.60 | −1.16 | 0.08 |
| 5.70 | −0.50 | 1.18 |
| 5.80 | 0.53 | 2.22 |
| 5.90 | 1.37 | 2.20 |
| 6.00 | 2.39 | 2.65 |
| 6.10 | 2.81 | 2.68 |
| 6.20 | 2.13 | 1.39 |
| 6.30 | 1.34 | 0.50 |
| 6.40 | 0.88 | 0.57 |
| 6.50 | 0.50 | 0.79 |
| 6.60 | 0.12 | 0.41 |
| 6.70 | 0.13 | 0.25 |
| 6.80 | 0.38 | 0.34 |
| 6.90 | 0.29 | −0.37 |
| 7.00 | −0.22 | −1.57 |
| 7.10 | −0.64 | −1.99 |
| 7.20 | −0.87 | −2.02 |
| 7.30 | −0.86 | −1.73 |
| 7.40 | −0.81 | −1.35 |
| 7.50 | −1.06 | −1.38 |
| 7.60 | −1.74 | −2.19 |
| 7.70 | −1.96 | −1.91 |
| 7.80 | −0.90 | 0.71 |
| 7.90 | 0.41 | 3.29 |
| 8.00 | 0.84 | 3.70 |

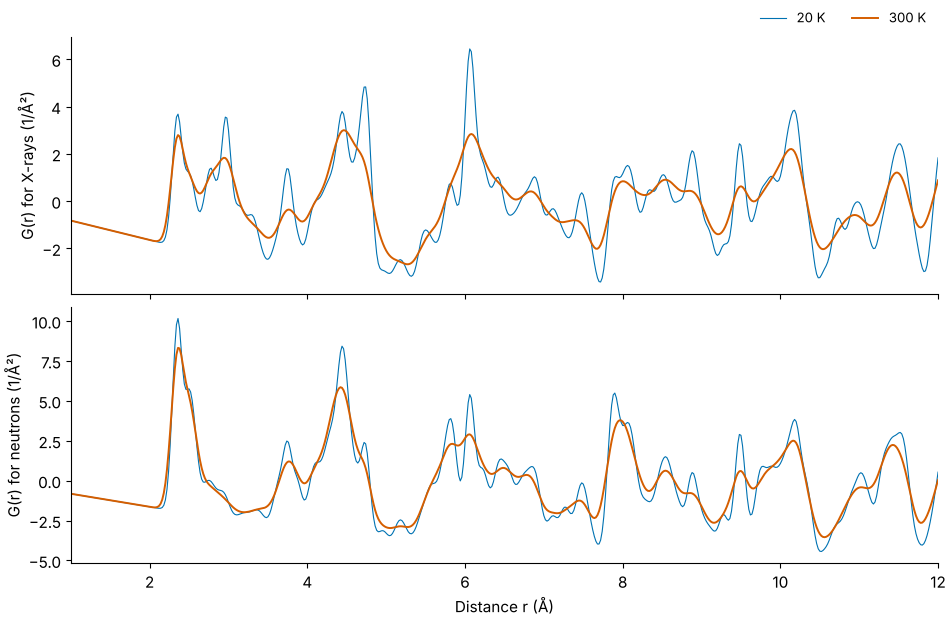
The reduced pair distribution function of S7 at 20 and 300 K, weighted for X-rays and for neutrons. The peaks' widths come from harmonic vibration alone, with no instrument's blur.

#### Kinetic energies and isotopes

An atom's kinetic energy K is half of its share of every mode's energy, and its mean force constant is its mass times its mean square angular frequency. K exceeds the classical 3kT/2 by an amount that, when hot, goes as the force constant over the mass, so among one element's sites the stiffest draws the heavy isotopes most. Modes too soft to count elsewhere are given their classical energy here. For a nominal isotope one unit heavier than the element's mean mass m, whether or not it has one, ln β = (K/kT − 3/2)/(m + 1), to first order in the mass. For the first site below at 300 K that is (45.048/25.852 − 1.5)/(28.09 + 1) = 8.34×10⁻³. Between two phases at equilibrium the difference of their 1000 ln β is the vibrational part of the fractionation, per thousand. In the heaviest elements the nucleus's size matters more.

| Element | Atoms | Nearest neighbour (Å) | K at 20 K (meV) | K at 300 K | K at 600 K | Force constant (N/m) | 1000 ln β at 300 K | At 600 K |
| --- | --- | --- | --- | --- | --- | --- | --- | --- |
| Si | 2 | 2.316 | 26.021 | 45.048 | 80.797 | 146 | 8.34 | 2.15 |
| Si | 2 | 2.339 | 27.946 | 45.630 | 81.088 | 159 | 9.11 | 2.35 |
| Si | 2 | 2.298 | 26.846 | 45.213 | 80.871 | 149 | 8.56 | 2.20 |
| Si | 2 | 2.315 | 26.022 | 45.074 | 80.812 | 147 | 8.37 | 2.16 |
| Si | 2 | 2.334 | 27.804 | 45.571 | 81.057 | 158 | 9.03 | 2.33 |
| Si | 2 | 2.302 | 26.832 | 45.199 | 80.864 | 149 | 8.54 | 2.20 |
| Ni | 2 | 2.333 | 18.499 | 42.070 | 79.235 | 157 | 2.13 | 0.54 |
| Ni | 2 | 2.315 | 20.144 | 42.860 | 79.654 | 197 | 2.65 | 0.68 |
| Ni | 2 | 2.352 | 19.909 | 42.790 | 79.616 | 193 | 2.60 | 0.67 |
| Ni | 2 | 2.298 | 15.384 | 41.245 | 78.812 | 118 | 1.60 | 0.41 |
| Ni | 2 | 2.334 | 18.818 | 42.149 | 79.274 | 161 | 2.18 | 0.56 |
| Ni | 2 | 2.302 | 15.575 | 41.247 | 78.812 | 118 | 1.60 | 0.41 |
| In | 2 | 2.730 | 8.619 | 39.536 | 77.938 | 70 | 0.25 | 0.06 |
| In | 2 | 2.690 | 9.613 | 39.685 | 78.012 | 83 | 0.30 | 0.08 |
| In | 2 | 2.725 | 8.329 | 39.563 | 77.952 | 72 | 0.26 | 0.07 |
| In | 2 | 2.819 | 8.345 | 39.446 | 77.891 | 61 | 0.22 | 0.06 |

### Limits

As a test, six supercells were drawn from the harmonic phonons' own distribution of displacements, with zero-point motion. This is the rms force that the harmonic constants miss in them, as a share of the whole, at the first of 100, 300 and 600 K where it passes 40%. The test's supercell is smaller than the phonons', and has harmonic constants of its own. A large share need not shift an element's mean frequency much.

| T (K) | All atoms of S7 | Si | Ni | In |
| --- | --- | --- | --- | --- |
| 300 | 29% | 25% | 26% | 43% |
| 600 | 42% | 37% | 37% | 59% |

The motion is harmonic, so the peaks are symmetric. These values have no error bar of their own. With the force constants interpolated between the supercell's own wave vectors, S7 has imaginary modes down to 0.48i THz, which are left out of any sum that meets them. At q = (−1/2, 1/2, −1/2) in the conventional cell's reciprocal axes, interpolation gives 0.48i THz, and a supercell that holds that wave vector gives 0.48i THz. So the structure may distort when cold, and values that hang on the lowest modes are unsure. In S7 42% of the rms force at 600 K isn't harmonic, so its values at that temperature and above are rough. For In in S7 43% of the rms force isn't harmonic at 300 K, so that element's motion is rough from there. No separate long-range electric term is added to the phonons, so the splitting of longitudinal from transverse optical modes is missing at Γ and rough near it. Neutrons are strongly absorbed by natural In, and that absorption is left out.

## Optical properties of In2Ni3Si3 in polymorph S7

It is one ordered structure, in space group P-1.

#### Set-up

The cell has 32 atoms, and these vectors in Å, which fix the axes x, y and z and all fractional coordinates: a₁ = (3.7392, 0.0004, -0.0016); a₂ = (-0.0014, 4.7446, -0.0137); a₃ = (-1.8715, -2.2834, 27.6257). The ground state is that of r²SCAN+rVV10 in VASP, at 600 eV on a 9×7×2 mesh, with 368 valence electrons.

```
       N       E                     dE             d eps       ncg     rms          rms(c)
DAV:   1    -0.455146402698E+03   -0.45515E+03   -0.32193E+01 54952   0.183E+02    0.200E+01
DAV:   2    -0.564964498881E+03   -0.10982E+03   -0.13976E+02 43320   0.604E+02    0.985E+01
DAV:   3    -0.446019998808E+03    0.11894E+03   -0.16475E+02 53176   0.352E+02    0.403E+01
DAV:   4    -0.441368339653E+03    0.46517E+01   -0.50434E+01 53832   0.166E+02    0.124E+01
DAV:   5    -0.440752915767E+03    0.61542E+00   -0.13180E+01 52800   0.901E+01    0.883E+00
DAV:   6    -0.440577743010E+03    0.17517E+00   -0.73877E+00 44608   0.759E+01    0.819E+00
DAV:   7    -0.440211963922E+03    0.36578E+00   -0.18562E+00 48736   0.401E+01    0.505E+00
DAV:   8    -0.440311856545E+03   -0.99893E-01   -0.19537E+00 52400   0.429E+01    0.405E+00
DAV:   9    -0.440177726338E+03    0.13413E+00   -0.13977E+00 54104   0.258E+01    0.325E+00
DAV:  10    -0.440095825821E+03    0.81901E-01   -0.37146E-01 49336   0.200E+01    0.134E+00
DAV:  11    -0.440098389575E+03   -0.25638E-02   -0.17586E-01 50752   0.924E+00    0.986E-01
DAV:  12    -0.440094503619E+03    0.38860E-02   -0.31357E-02 48848   0.446E+00    0.641E-01
DAV:  13    -0.440093361144E+03    0.11425E-02   -0.18115E-02 45512   0.424E+00    0.317E-01
DAV:  14    -0.440093866580E+03   -0.50544E-03   -0.12607E-02 48176   0.343E+00    0.331E-01
DAV:  15    -0.440093231363E+03    0.63522E-03   -0.37122E-03 40888   0.215E+00    0.158E-01
DAV:  16    -0.440093103684E+03    0.12768E-03   -0.20009E-03 46696   0.842E-01    0.695E-02
DAV:  17    -0.440093035028E+03    0.68657E-04   -0.36032E-04 46288   0.393E-01    0.441E-02
DAV:  18    -0.440092993404E+03    0.41624E-04   -0.17061E-04 42104   0.297E-01    0.147E-02
DAV:  19    -0.440093005968E+03   -0.12564E-04   -0.79926E-05 27920   0.241E-01    0.108E-02
DAV:  20    -0.440093006842E+03   -0.87387E-06   -0.10541E-05 19400   0.841E-02
   1 F= -.44009301E+03 E0= -.44007045E+03  d E =-.451054E-01
```

Its density was then held while many empty bands were found on other meshes. ε₂ is the sum of the squared dipoles of all the vertical transitions at each energy, broadened by Gaussians of 0.2 eV, and ε₁ follows from it by the Kramers–Kronig relation. This treats electrons and holes as independent, so it has no excitons, no local fields and no transitions that need a phonon. These are the optical run's main settings.

```
ENCUT = 600
NBANDS = 331
ISMEAR = 0
SIGMA = 0.2
METAGGA = R2SCAN
LUSE_VDW = True
BPARAM = 11.95
CPARAM = 0.0093
ICHARG = 11
LOPTICS = True
OMEGAMAX = 120
NEDOS = 12001
CSHIFT = 0.01
```

#### Convergence

Bands cross the Fermi level, so there is no gap, and the free electrons screen light with a plasma energy ωp, which their velocities at the Fermi level set. The run has no spin. Magnetic order or a larger cell, which it doesn't allow, could open a gap. A run is complete up to its top band's lowest level, measured from the Fermi level, and VASP rounds the number of bands up to suit its processors.

On the 4×3×2 mesh VASP gives this tensor of ωp², in eV²:

```
 plasma frequency squared (from intraband transitions)
      30.163       0.180      -0.344
       0.180      14.323      -0.100
      -0.344      -0.100       1.885
```

On the 4×4×2 mesh VASP gives this tensor of ωp², in eV²:

```
 plasma frequency squared (from intraband transitions)
      21.579      -0.161       0.109
      -0.161      27.703       0.086
       0.109       0.086       1.447
```

On the 5×4×2 mesh VASP gives this tensor of ωp², in eV²:

```
 plasma frequency squared (from intraband transitions)
      37.546       0.063       0.653
       0.063      18.452      -0.305
       0.653      -0.305       1.594
```

| Mesh | Distinct points | Bands | Complete to (eV) | ωp² along x (eV²) | Along y | Along z |
| --- | --- | --- | --- | --- | --- | --- |
| 4×3×2 | 14 | 336 | 20.39 | 30.16 | 14.32 | 1.89 |
| 4×4×2 | 20 | 336 | 20.39 | 21.58 | 27.70 | 1.45 |
| 5×4×2 | 22 | 336 | 20.14 | 37.55 | 18.45 | 1.59 |

A metal's sums are rough, so the meshes are averaged. The free electrons add −ωp² / (ω (ω + iγ)) to the tensor, with an assumed damping γ of 0.1 eV. VASP's mean ωp² is 17.188 eV², whose root is 4.15 eV. That is rough, and its filling is smeared by 0.2 eV. The calculation of the carriers, which interpolates the bands to a far denser mesh, gave principal plasma energies of 1.366, 3.590 and 5.610 eV. Those are used from here on, along their own axes: 1.366 eV along (0.00, 0.00, 1.00), 3.590 eV along (0.00, 1.00, 0.00) and 5.610 eV along (1.00, 0.00, 0.00).

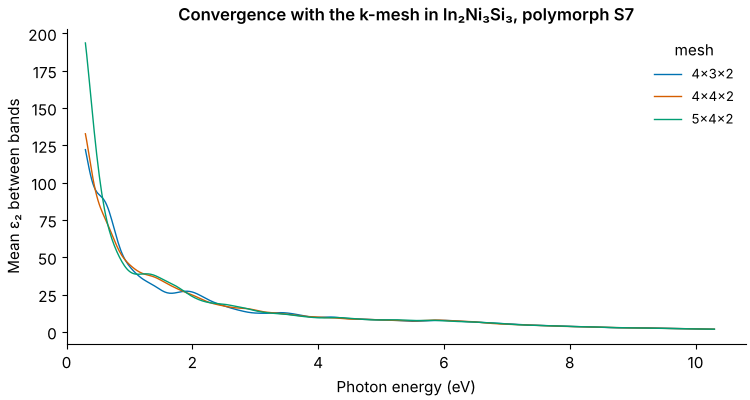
The mean ε₂ of transitions between bands on each k-mesh, as calculated, with no shift and no further smoothing.

#### The spectrum

These are rows of VASP's imaginary part, every 0.1 eV and then every 0.5, on the 5×4×2 mesh, which has only the transitions between bands.

```
  frequency dependent IMAGINARY DIELECTRIC FUNCTION (independent particle, no local field effects) density-density
     E(ev)      X         Y         Z        XY        YZ        ZX
    0.100000  148.657508  184.517022  103.634069   -0.787452   13.548282  -12.077052
    0.200000  209.305577  258.054236  156.975349   -3.387192   22.042512  -13.081184
    0.300000  195.499255  233.006509  152.488859   -4.562576   21.829869   -6.523326
    0.400000  154.838109  176.385957  123.074976   -2.962887   16.291604   -0.625489
    0.500000  110.430716  123.117057  101.118473   -0.826513    9.214619    1.380337
    0.600000   74.808078   83.588351   90.397827    0.099204    1.740428    0.689848
    0.700000   54.705724   60.901889   79.628888    0.016060   -3.436671   -0.335079
    0.800000   46.722955   49.593247   65.023388   -0.211196   -4.123593   -0.446400
    0.900000   42.370227   43.264048   51.389349   -0.229043   -1.759792    0.031466
    1.000000   37.340991   41.128938   43.245631   -0.100523    0.532514    0.199855
    1.100000   33.304530   42.413581   40.466305    0.005170    1.323142   -0.053831
    1.200000   31.746096   43.665822   40.884348    0.032491    1.157734   -0.227802
    1.300000   31.321334   42.188011   43.077508    0.127079    0.843687   -0.228014
    1.400000   30.723211   38.000661   44.854112    0.248412    0.485357   -0.196411
    1.500000   30.097472   33.821092   43.750705    0.092956   -0.057849    0.004058
    1.600000   29.065931   32.589191   39.725954   -0.277953   -0.559471    0.330498
    1.700000   26.633978   33.804583   34.610073   -0.331703   -0.736580    0.358529
    1.800000   23.248352   34.273692   29.964063    0.038108   -0.683335    0.034174
    1.900000   20.334594   32.359546   26.271825    0.280447   -0.706478   -0.185778
    2.000000   18.559554   29.135099   23.421009    0.143967   -0.951256   -0.119650
    2.100000   17.516683   26.257646   21.268479   -0.072810   -1.289355   -0.030363
    2.200000   16.589106   24.457150   19.759613   -0.123418   -1.531749   -0.062634
    2.300000   15.785434   23.476991   18.984628   -0.006461   -1.676290   -0.123399
    2.400000   15.513943   22.623469   18.821254    0.118342   -1.804266   -0.128731
    2.500000   15.798348   21.312229   18.596383    0.078120   -1.871525   -0.074862
    2.600000   16.360598   19.521213   17.751547   -0.050674   -1.772356   -0.011791
    2.700000   17.038696   17.659071   16.523059   -0.077670   -1.460845    0.045348
    2.800000   17.273074   15.951326   15.547968   -0.019145   -0.995689    0.113954
    2.900000   16.235881   14.497648   15.090098    0.009443   -0.587912    0.136951
    3.000000   14.269142   13.427479   14.921120   -0.004695   -0.381490    0.068036
    3.100000   12.588114   12.655356   14.807666   -0.019556   -0.277662   -0.022173
    3.200000   11.591439   12.047795   14.729534   -0.017340   -0.164241   -0.053152
    3.300000   10.915295   11.694382   14.655496   -0.010827   -0.079880   -0.016428
    3.400000   10.363564   11.606342   14.391635   -0.014360   -0.108352    0.032290
    3.500000    9.977047   11.488473   13.724112   -0.015398   -0.244809    0.029929
    3.600000    9.727241   11.143406   12.723997    0.000871   -0.376376   -0.012975
    3.700000    9.428635   10.735931   11.763281    0.022274   -0.383362   -0.046323
    3.800000    8.925054   10.398168   11.144710    0.033133   -0.251547   -0.049041
    3.900000    8.273564   10.035464   10.940032    0.021675   -0.037229   -0.026747
    4.000000    7.720325    9.623827   11.071311   -0.007595    0.140124    0.006700
    4.100000    7.501105    9.338320   11.353719   -0.024878    0.140653    0.029790
    4.200000    7.596200    9.325846   11.591634   -0.020775    0.019225    0.028543
    4.300000    7.738429    9.424296   11.585167   -0.011477   -0.026062    0.015175
    4.400000    7.729762    9.330054   11.234518   -0.005510    0.060374    0.010939
    4.500000    7.602248    9.003322   10.709433   -0.003926    0.184887    0.009584
    4.600000    7.465363    8.617181   10.172145   -0.006528    0.256483   -0.003004
    4.700000    7.360666    8.317105    9.603361   -0.009268    0.242896   -0.014993
    4.800000    7.300232    8.159902    9.054699   -0.007621    0.209739   -0.016603
    4.900000    7.367777    8.118592    8.666592   -0.000825    0.248002   -0.013333
    5.000000    7.596021    8.147123    8.470038    0.005454    0.338628   -0.003811
    5.100000    7.830243    8.219321    8.386003    0.004213    0.405005    0.013338
    5.200000    7.871885    8.272065    8.279878    0.000548    0.469350    0.027458
    5.300000    7.712554    8.268037    8.011196    0.002716    0.594040    0.031212
    5.400000    7.500746    8.309733    7.582776    0.009701    0.714187    0.024568
    5.500000    7.288401    8.497936    7.167401    0.013762    0.735845    0.011251
    5.600000    7.141517    8.734836    6.947178    0.006570    0.667698    0.000239
    5.700000    7.293107    8.803132    6.926156   -0.002846    0.539206   -0.001709
    5.800000    7.719359    8.593880    6.925558   -0.001524    0.357265    0.005679
    5.900000    7.990574    8.193187    6.795866   -0.000508    0.159558    0.010446
    6.000000    7.870501    7.787466    6.563035   -0.009728    0.008128    0.000171
    6.100000    7.562349    7.533880    6.342951   -0.018517   -0.077093   -0.016994
    6.200000    7.318144    7.459152    6.173908   -0.013615   -0.111705   -0.027552
    6.300000    7.226614    7.417121    6.006305    0.005712   -0.092402   -0.025000
    6.400000    7.212318    7.259657    5.824504    0.019089   -0.018499   -0.002223
    6.500000    7.060243    7.036893    5.655038    0.008036    0.059150    0.029727
    6.600000    6.671215    6.892055    5.497020   -0.007844    0.084775    0.040584
    6.700000    6.210774    6.818467    5.334988   -0.002454    0.072076    0.023333
    6.800000    5.822762    6.675789    5.163509    0.009540    0.048265    0.001300
    6.900000    5.456180    6.382422    5.006072    0.005942   -0.001604   -0.007362
    7.000000    5.089698    5.939842    4.902071   -0.002402   -0.074937   -0.004687
    7.100000    4.821477    5.421083    4.813037   -0.003848   -0.132823    0.000871
    7.200000    4.697572    4.980165    4.653817   -0.004897   -0.146425    0.002740
    7.300000    4.639300    4.699822    4.433623    0.000674   -0.126754   -0.004860
    7.400000    4.563268    4.517199    4.221556    0.013174   -0.112297   -0.017229
    7.500000    4.493715    4.362069    4.051796    0.010146   -0.129359   -0.017260
    7.600000    4.449875    4.244814    3.927170   -0.010404   -0.171106   -0.000091
    7.700000    4.349856    4.175214    3.822006   -0.021540   -0.207622    0.013860
    7.800000    4.155630    4.077630    3.706749   -0.009398   -0.212980    0.009599
    7.900000    3.929806    3.892672    3.592601    0.009936   -0.176007   -0.001125
    8.000000    3.739778    3.686193    3.510597    0.017310   -0.103879   -0.002270
    8.100000    3.633627    3.555055    3.469434    0.009684   -0.026488    0.003905
    8.200000    3.594021    3.495883    3.447640   -0.005260    0.032279    0.006146
    8.300000    3.504005    3.426062    3.402488   -0.012967    0.067249    0.002980
    8.400000    3.302772    3.299292    3.300387   -0.005016    0.072139    0.000442
    8.500000    3.088768    3.146029    3.148256    0.009046    0.044518   -0.000763
    8.600000    2.961987    3.023407    2.986098    0.015892   -0.003795   -0.002693
    8.700000    2.907066    2.951153    2.855084    0.013172   -0.054421   -0.001380
    8.800000    2.861562    2.882321    2.759453    0.005924   -0.094402    0.002578
    8.900000    2.796796    2.774883    2.682334   -0.001599   -0.123540    0.000262
    9.000000    2.730669    2.657936    2.629599   -0.009934   -0.143039   -0.005437
    9.100000    2.668876    2.572672    2.601073   -0.016819   -0.152284   -0.002568
    9.200000    2.573635    2.524223    2.567141   -0.014233   -0.156720    0.006396
    9.300000    2.434323    2.497499    2.504096   -0.003308   -0.159583    0.007439
    9.400000    2.310818    2.454959    2.411017    0.006465   -0.152241   -0.003244
    9.500000    2.258548    2.364761    2.308939    0.011538   -0.125564   -0.015414
    9.600000    2.256454    2.242550    2.231630    0.010755   -0.090764   -0.016755
    9.700000    2.244762    2.122325    2.185702    0.002849   -0.063753   -0.003408
    9.800000    2.189144    2.021872    2.151682   -0.003914   -0.038535    0.014086
    9.900000    2.096787    1.941537    2.123700   -0.001484   -0.011383    0.019368
   10.000000    1.999079    1.869299    2.093479    0.001847    0.003143    0.010053
   10.100000    1.916508    1.797370    2.038990   -0.002810    0.000250   -0.001062
   10.200000    1.847127    1.741943    1.961238   -0.008291   -0.008050   -0.004174
   10.300000    1.787308    1.716452    1.885326   -0.006112   -0.009662   -0.001743
   10.500000    1.701879    1.634211    1.757284    0.009488    0.015929    0.000741
   11.000000    1.615080    1.524405    1.532826   -0.012355    0.045874   -0.002899
   11.500000    1.395485    1.273742    1.362893    0.004040   -0.031621    0.000428
   12.000000    1.227198    1.175488    1.169641   -0.000582   -0.048671    0.000917
   12.500000    1.132466    1.015800    1.019922    0.005234   -0.016071    0.004611
   13.000000    0.951498    0.864727    0.932580   -0.002975    0.031270   -0.002947
   13.500000    0.776296    0.755108    0.831767    0.003436    0.008063   -0.002450
   14.000000    0.720283    0.728220    0.720114    0.000299    0.009079    0.002616
   14.500000    0.666913    0.689279    0.730328    0.000490    0.035233   -0.004239
   15.000000    0.672251    0.613104    0.676591   -0.001590   -0.003070    0.001706
   15.500000    0.609637    0.652286    0.698106    0.000338    0.028659    0.000277
   16.000000    0.592228    0.658994    0.664529   -0.000803    0.022015   -0.001017
   16.500000    0.588375    0.655744    0.648294   -0.000134    0.008137   -0.000875
   17.000000    0.542038    0.571476    0.598676   -0.001133    0.014596   -0.001105
   17.500000    0.562961    0.580548    0.618828   -0.000103   -0.004739   -0.001798
   18.000000    0.515840    0.543046    0.592347    0.000130    0.011041    0.001058
   18.500000    0.488546    0.484191    0.521093   -0.000403    0.011344   -0.001077
   19.000000    0.489953    0.482086    0.465687   -0.001170    0.014860    0.001417
   19.500000    0.475317    0.462470    0.448188    0.001821    0.010724   -0.003351
   20.000000    0.456328    0.438761    0.451318   -0.001481    0.010639   -0.000728
```

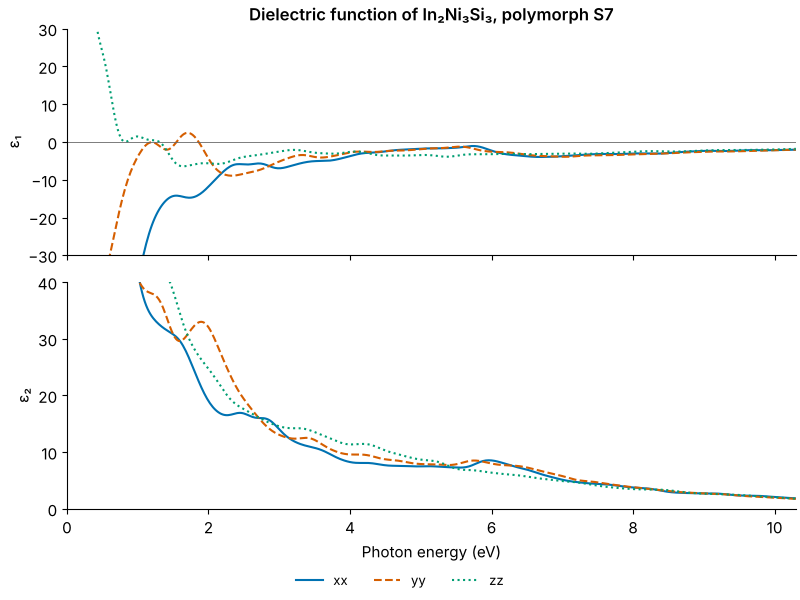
The real (top) and imaginary (bottom) diagonal parts of the dielectric tensor from independent transitions in r²SCAN+rVV10, with the free electrons' term. It is drawn from 0.1 eV, with the scales cut.

The table gives the tensor that results, in the axes above, each value as a mean over 0.02 eV. The complex index is n + ik = √ε, the absorption coefficient is α = 4πk/λ, and the reflectance face on is |(√ε − 1)/(√ε + 1)|². In the table n, k and α are those of the mean of the tensor's diagonal, and R is the mean over its three principal polarisations.

| Energy (eV) | ε₁ xx | ε₁ yy | ε₁ zz | ε₁ xy | ε₁ xz | ε₁ yz | ε₂ xx | ε₂ yy | ε₂ zz | ε₂ xy | ε₂ xz | ε₂ yz | n | k | α (1/µm) | R (%) |
| --- | --- | --- | --- | --- | --- | --- | --- | --- | --- | --- | --- | --- | --- | --- | --- | --- |
| 0.2 | -486.36 | -118.59 | 116.67 | -1.05 | -0.40 | 6.30 | 489.79 | 273.28 | 175.58 | -0.61 | -3.02 | 3.95 | 9.745 | 16.054 | 32.54 | 87.0 |
| 0.3 | -251.60 | -56.41 | 61.45 | -0.61 | 1.44 | 3.78 | 262.79 | 184.02 | 155.75 | -1.04 | -2.01 | 7.44 | 8.211 | 12.231 | 37.19 | 84.6 |
| 0.4 | -158.44 | -43.73 | 33.12 | 0.01 | 1.57 | -0.47 | 168.93 | 136.84 | 123.32 | -1.15 | -0.16 | 7.83 | 6.978 | 10.249 | 41.55 | 82.6 |
| 0.5 | -106.28 | -37.85 | 23.91 | 0.60 | 0.45 | -3.59 | 122.60 | 102.43 | 103.03 | -0.80 | 0.53 | 5.77 | 6.180 | 8.847 | 44.83 | 80.7 |
| 0.6 | -78.07 | -30.49 | 14.73 | 0.72 | -0.19 | -4.73 | 99.73 | 76.93 | 92.46 | -0.13 | 0.05 | 2.70 | 5.645 | 7.946 | 48.32 | 79.0 |
| 0.7 | -65.37 | -21.71 | 4.64 | 0.30 | -0.02 | -3.73 | 83.25 | 59.95 | 80.33 | 0.26 | -0.35 | 0.11 | 5.096 | 7.311 | 51.87 | 77.4 |
| 0.8 | -57.14 | -13.80 | 0.18 | -0.11 | 0.25 | -1.75 | 66.37 | 49.85 | 66.65 | 0.13 | -0.31 | -0.55 | 4.570 | 6.669 | 54.07 | 75.4 |
| 0.9 | -47.48 | -7.93 | 0.75 | -0.13 | 0.29 | -0.82 | 51.72 | 44.07 | 56.98 | -0.18 | -0.14 | 0.42 | 4.235 | 6.013 | 54.85 | 73.3 |
| 1.0 | -37.21 | -3.90 | 1.45 | 0.07 | 0.26 | -1.39 | 41.92 | 40.58 | 51.83 | -0.26 | -0.09 | 1.14 | 4.091 | 5.473 | 55.47 | 71.2 |
| 1.1 | -28.41 | -1.14 | 0.85 | 0.17 | 0.34 | -2.19 | 36.54 | 38.66 | 48.01 | -0.15 | -0.03 | 0.77 | 4.038 | 5.086 | 56.71 | 69.4 |
| 1.2 | -22.05 | -0.08 | 0.48 | 0.17 | 0.33 | -2.40 | 33.95 | 37.98 | 44.59 | -0.09 | 0.22 | -0.04 | 4.018 | 4.833 | 58.79 | 67.8 |
| 1.3 | -17.97 | -0.97 | 0.08 | 0.20 | 0.05 | -2.15 | 32.56 | 36.93 | 42.68 | -0.02 | 0.35 | -0.75 | 3.977 | 4.701 | 61.94 | 66.9 |
| 1.4 | -15.49 | -2.03 | -1.98 | 0.13 | -0.19 | -1.63 | 31.59 | 34.09 | 41.35 | 0.09 | 0.20 | -1.24 | 3.858 | 4.624 | 65.61 | 66.2 |
| 1.5 | -14.33 | -1.09 | -4.85 | 0.00 | -0.23 | -0.99 | 30.79 | 30.80 | 38.43 | 0.08 | 0.00 | -1.35 | 3.692 | 4.515 | 68.64 | 65.4 |
| 1.6 | -14.34 | 1.21 | -6.34 | -0.02 | -0.16 | -0.53 | 29.55 | 29.60 | 34.29 | -0.03 | -0.15 | -1.16 | 3.559 | 4.376 | 70.97 | 64.6 |
| 1.7 | -14.73 | 2.42 | -6.33 | 0.07 | -0.02 | -0.29 | 27.30 | 30.69 | 30.73 | -0.05 | -0.24 | -0.86 | 3.464 | 4.268 | 73.54 | 64.3 |
| 1.8 | -14.55 | 1.46 | -5.92 | 0.08 | 0.16 | -0.31 | 24.34 | 32.30 | 28.20 | 0.02 | -0.18 | -0.54 | 3.365 | 4.202 | 76.67 | 64.4 |
| 1.9 | -13.51 | -1.15 | -5.65 | 0.04 | 0.19 | -0.59 | 21.40 | 32.99 | 26.31 | 0.05 | 0.02 | -0.43 | 3.238 | 4.154 | 80.00 | 64.3 |
| 2.0 | -11.82 | -4.40 | -5.65 | 0.00 | 0.04 | -0.77 | 19.01 | 32.03 | 24.70 | 0.05 | 0.10 | -0.71 | 3.081 | 4.097 | 83.05 | 64.0 |
| 2.1 | -9.87 | -6.99 | -5.80 | -0.04 | -0.05 | -0.58 | 17.44 | 29.57 | 22.99 | 0.02 | 0.00 | -0.99 | 2.913 | 4.005 | 85.24 | 63.3 |
| 2.2 | -8.02 | -8.40 | -5.70 | -0.05 | 0.01 | -0.34 | 16.64 | 26.61 | 21.12 | -0.05 | -0.08 | -0.98 | 2.767 | 3.877 | 86.45 | 62.2 |
| 2.3 | -6.55 | -8.92 | -5.15 | 0.02 | 0.08 | -0.30 | 16.56 | 23.78 | 19.46 | -0.08 | -0.06 | -0.95 | 2.666 | 3.739 | 87.16 | 61.0 |
| 2.4 | -5.89 | -8.81 | -4.44 | 0.07 | 0.09 | -0.25 | 16.86 | 21.32 | 18.33 | -0.04 | 0.01 | -1.05 | 2.599 | 3.624 | 88.16 | 60.0 |
| 2.5 | -5.94 | -8.42 | -3.95 | 0.07 | 0.05 | -0.10 | 16.81 | 19.36 | 17.58 | 0.01 | 0.04 | -1.16 | 2.532 | 3.538 | 89.64 | 59.4 |
| 2.6 | -5.90 | -8.02 | -3.68 | 0.05 | 0.02 | 0.10 | 16.30 | 17.71 | 16.88 | 0.03 | 0.03 | -1.26 | 2.458 | 3.451 | 90.94 | 58.8 |
| 2.7 | -5.69 | -7.54 | -3.43 | 0.01 | 0.01 | 0.46 | 16.02 | 16.16 | 16.18 | 0.05 | 0.02 | -1.35 | 2.397 | 3.362 | 92.00 | 58.0 |
| 2.8 | -5.97 | -6.85 | -3.15 | -0.03 | 0.00 | 0.97 | 15.93 | 14.79 | 15.52 | 0.03 | 0.01 | -1.14 | 2.344 | 3.289 | 93.34 | 57.4 |
| 2.9 | -6.67 | -6.00 | -2.85 | -0.04 | 0.00 | 1.24 | 15.28 | 13.74 | 14.97 | -0.02 | -0.01 | -0.57 | 2.278 | 3.219 | 94.61 | 56.9 |
| 3.0 | -6.97 | -5.18 | -2.54 | -0.01 | 0.01 | 1.07 | 14.01 | 13.04 | 14.55 | -0.05 | -0.03 | 0.03 | 2.215 | 3.131 | 95.19 | 56.2 |
| 3.1 | -6.68 | -4.46 | -2.25 | 0.03 | 0.04 | 0.60 | 12.81 | 12.59 | 14.28 | -0.04 | -0.03 | 0.35 | 2.179 | 3.035 | 95.35 | 55.2 |
| 3.2 | -6.16 | -3.83 | -2.09 | 0.04 | 0.05 | 0.11 | 11.97 | 12.37 | 14.21 | -0.01 | 0.00 | 0.27 | 2.173 | 2.957 | 95.92 | 54.2 |
| 3.3 | -5.65 | -3.47 | -2.22 | 0.02 | 0.04 | -0.14 | 11.41 | 12.44 | 14.19 | 0.01 | 0.03 | -0.07 | 2.174 | 2.916 | 97.55 | 53.6 |
| 3.4 | -5.27 | -3.59 | -2.55 | 0.01 | 0.01 | -0.10 | 11.04 | 12.50 | 13.97 | 0.00 | 0.04 | -0.42 | 2.153 | 2.905 | 100.10 | 53.5 |
| 3.5 | -5.08 | -3.97 | -2.84 | 0.01 | -0.02 | 0.12 | 10.74 | 12.14 | 13.53 | -0.01 | 0.02 | -0.62 | 2.099 | 2.892 | 102.60 | 53.6 |
| 3.6 | -5.04 | -4.12 | -2.99 | 0.02 | -0.02 | 0.39 | 10.34 | 11.40 | 13.04 | -0.01 | -0.01 | -0.66 | 2.029 | 2.857 | 104.26 | 53.4 |
| 3.7 | -4.96 | -3.93 | -3.08 | 0.02 | 0.01 | 0.62 | 9.75 | 10.67 | 12.55 | 0.00 | -0.03 | -0.55 | 1.962 | 2.800 | 105.02 | 53.0 |
| 3.8 | -4.69 | -3.58 | -3.08 | 0.01 | 0.03 | 0.74 | 9.11 | 10.11 | 12.01 | 0.02 | -0.01 | -0.35 | 1.910 | 2.726 | 104.98 | 52.2 |
| 3.9 | -4.25 | -3.16 | -2.89 | 0.00 | 0.03 | 0.75 | 8.59 | 9.74 | 11.54 | 0.01 | 0.02 | -0.20 | 1.884 | 2.642 | 104.45 | 51.0 |
| 4.0 | -3.75 | -2.77 | -2.62 | -0.01 | 0.00 | 0.77 | 8.24 | 9.58 | 11.35 | 0.00 | 0.02 | -0.09 | 1.890 | 2.573 | 104.30 | 49.8 |
| 4.1 | -3.27 | -2.56 | -2.55 | -0.01 | -0.01 | 0.80 | 8.09 | 9.57 | 11.40 | -0.01 | -0.01 | 0.06 | 1.909 | 2.537 | 105.42 | 49.0 |
| 4.2 | -2.96 | -2.56 | -2.77 | -0.01 | 0.01 | 0.75 | 8.09 | 9.53 | 11.44 | -0.02 | -0.02 | 0.27 | 1.912 | 2.533 | 107.83 | 48.8 |
| 4.3 | -2.83 | -2.64 | -3.18 | 0.01 | 0.03 | 0.57 | 8.04 | 9.31 | 11.25 | -0.02 | 0.00 | 0.40 | 1.881 | 2.534 | 110.45 | 48.9 |
| 4.4 | -2.71 | -2.60 | -3.51 | 0.02 | 0.02 | 0.40 | 7.85 | 8.97 | 10.79 | -0.02 | 0.02 | 0.40 | 1.833 | 2.510 | 111.96 | 48.8 |
| 4.5 | -2.49 | -2.43 | -3.60 | 0.02 | 0.00 | 0.31 | 7.67 | 8.72 | 10.27 | -0.01 | 0.01 | 0.35 | 1.801 | 2.467 | 112.50 | 48.1 |
| 4.6 | -2.25 | -2.30 | -3.58 | 0.02 | -0.01 | 0.29 | 7.59 | 8.59 | 9.88 | 0.00 | -0.01 | 0.31 | 1.787 | 2.430 | 113.30 | 47.6 |
| 4.7 | -2.08 | -2.27 | -3.59 | 0.02 | 0.01 | 0.27 | 7.58 | 8.44 | 9.55 | 0.00 | -0.02 | 0.30 | 1.771 | 2.406 | 114.59 | 47.2 |
| 4.8 | -1.98 | -2.22 | -3.59 | 0.02 | 0.04 | 0.27 | 7.54 | 8.21 | 9.21 | 0.00 | -0.01 | 0.29 | 1.749 | 2.378 | 115.70 | 46.9 |
| 4.9 | -1.87 | -2.06 | -3.54 | 0.02 | 0.03 | 0.28 | 7.48 | 8.00 | 8.90 | 0.01 | 0.02 | 0.32 | 1.733 | 2.345 | 116.44 | 46.4 |
| 5.0 | -1.76 | -1.89 | -3.46 | 0.00 | 0.01 | 0.27 | 7.47 | 7.89 | 8.67 | 0.02 | 0.03 | 0.38 | 1.730 | 2.316 | 117.35 | 45.9 |
| 5.1 | -1.71 | -1.75 | -3.46 | -0.01 | 0.00 | 0.23 | 7.50 | 7.85 | 8.55 | 0.01 | 0.02 | 0.45 | 1.730 | 2.302 | 119.00 | 45.6 |
| 5.2 | -1.73 | -1.67 | -3.62 | -0.01 | -0.01 | 0.16 | 7.47 | 7.83 | 8.40 | 0.00 | 0.02 | 0.51 | 1.717 | 2.300 | 121.20 | 45.7 |
| 5.3 | -1.70 | -1.61 | -3.85 | 0.00 | -0.01 | 0.04 | 7.38 | 7.76 | 8.05 | -0.01 | 0.01 | 0.55 | 1.689 | 2.289 | 122.94 | 45.8 |
| 5.4 | -1.62 | -1.46 | -3.89 | 0.01 | -0.01 | -0.09 | 7.32 | 7.72 | 7.52 | 0.00 | 0.00 | 0.54 | 1.665 | 2.258 | 123.57 | 45.5 |
| 5.5 | -1.52 | -1.28 | -3.68 | 0.00 | -0.01 | -0.19 | 7.28 | 7.84 | 7.07 | 0.00 | -0.01 | 0.46 | 1.665 | 2.221 | 123.80 | 44.9 |
| 5.6 | -1.33 | -1.27 | -3.40 | 0.00 | 0.01 | -0.24 | 7.28 | 8.17 | 6.87 | 0.00 | -0.01 | 0.38 | 1.689 | 2.202 | 125.00 | 44.4 |
| 5.7 | -1.10 | -1.57 | -3.27 | 0.01 | 0.02 | -0.26 | 7.54 | 8.46 | 6.82 | 0.00 | 0.00 | 0.33 | 1.715 | 2.218 | 128.13 | 44.5 |
| 5.8 | -1.15 | -2.04 | -3.27 | 0.01 | 0.02 | -0.32 | 8.06 | 8.48 | 6.72 | 0.01 | 0.02 | 0.29 | 1.717 | 2.259 | 132.78 | 45.4 |
| 5.9 | -1.64 | -2.40 | -3.27 | 0.00 | 0.00 | -0.37 | 8.48 | 8.25 | 6.54 | 0.01 | 0.03 | 0.18 | 1.687 | 2.299 | 137.46 | 46.4 |
| 6.0 | -2.29 | -2.57 | -3.23 | -0.01 | -0.02 | -0.35 | 8.53 | 7.97 | 6.36 | 0.00 | 0.02 | 0.08 | 1.641 | 2.322 | 141.21 | 47.2 |
| 6.1 | -2.85 | -2.64 | -3.19 | 0.00 | -0.03 | -0.31 | 8.29 | 7.77 | 6.22 | -0.02 | 0.00 | 0.02 | 1.593 | 2.331 | 144.09 | 47.8 |
| 6.2 | -3.23 | -2.72 | -3.15 | 0.02 | -0.02 | -0.28 | 7.92 | 7.67 | 6.09 | -0.01 | -0.02 | -0.04 | 1.550 | 2.332 | 146.52 | 48.2 |
| 6.3 | -3.45 | -2.88 | -3.15 | 0.02 | 0.01 | -0.21 | 7.53 | 7.61 | 5.98 | 0.01 | -0.03 | -0.11 | 1.510 | 2.332 | 148.94 | 48.7 |
| 6.4 | -3.61 | -3.12 | -3.19 | 0.00 | 0.02 | -0.11 | 7.22 | 7.50 | 5.86 | 0.02 | -0.01 | -0.12 | 1.467 | 2.337 | 151.58 | 49.3 |
| 6.5 | -3.79 | -3.38 | -3.23 | -0.01 | 0.03 | -0.04 | 6.90 | 7.28 | 5.67 | 0.01 | 0.01 | -0.07 | 1.415 | 2.339 | 154.07 | 50.0 |
| 6.6 | -3.94 | -3.58 | -3.21 | -0.01 | 0.01 | -0.02 | 6.51 | 6.98 | 5.47 | -0.01 | 0.02 | 0.00 | 1.358 | 2.328 | 155.76 | 50.6 |
| 6.7 | -3.97 | -3.71 | -3.17 | 0.00 | 0.00 | -0.04 | 6.10 | 6.66 | 5.31 | -0.01 | 0.02 | 0.05 | 1.305 | 2.307 | 156.66 | 50.9 |
| 6.8 | -3.94 | -3.77 | -3.16 | 0.01 | -0.01 | -0.09 | 5.75 | 6.36 | 5.16 | 0.00 | 0.01 | 0.09 | 1.261 | 2.283 | 157.33 | 51.1 |
| 6.9 | -3.88 | -3.84 | -3.13 | 0.00 | -0.01 | -0.16 | 5.42 | 6.08 | 5.00 | 0.00 | 0.00 | 0.07 | 1.218 | 2.258 | 157.93 | 51.3 |
| 7.0 | -3.77 | -3.91 | -3.08 | 0.00 | 0.00 | -0.19 | 5.12 | 5.77 | 4.87 | 0.00 | 0.00 | 0.00 | 1.177 | 2.230 | 158.21 | 51.4 |
| 7.1 | -3.62 | -3.90 | -3.05 | 0.00 | 0.00 | -0.16 | 4.88 | 5.40 | 4.78 | -0.01 | 0.00 | -0.07 | 1.142 | 2.197 | 158.13 | 51.4 |
| 7.2 | -3.48 | -3.76 | -3.09 | 0.01 | 0.00 | -0.10 | 4.71 | 5.09 | 4.66 | -0.01 | 0.01 | -0.08 | 1.113 | 2.164 | 157.95 | 51.3 |
| 7.3 | -3.37 | -3.61 | -3.13 | 0.02 | -0.01 | -0.06 | 4.57 | 4.92 | 4.49 | 0.00 | 0.00 | -0.04 | 1.091 | 2.136 | 158.01 | 51.1 |
| 7.4 | -3.27 | -3.56 | -3.12 | 0.02 | 0.00 | -0.08 | 4.46 | 4.81 | 4.28 | 0.02 | -0.01 | 0.00 | 1.069 | 2.112 | 158.38 | 51.1 |
| 7.5 | -3.20 | -3.56 | -3.06 | -0.01 | 0.00 | -0.13 | 4.38 | 4.65 | 4.07 | 0.03 | -0.01 | 0.00 | 1.045 | 2.089 | 158.80 | 51.1 |
| 7.6 | -3.18 | -3.54 | -2.97 | -0.03 | 0.01 | -0.18 | 4.31 | 4.46 | 3.90 | 0.00 | 0.00 | -0.05 | 1.022 | 2.067 | 159.19 | 51.1 |
| 7.7 | -3.20 | -3.49 | -2.87 | -0.01 | 0.00 | -0.16 | 4.20 | 4.28 | 3.77 | -0.03 | 0.00 | -0.14 | 0.998 | 2.045 | 159.60 | 51.1 |
| 7.8 | -3.20 | -3.43 | -2.78 | 0.01 | 0.00 | -0.08 | 4.03 | 4.10 | 3.65 | -0.02 | 0.00 | -0.19 | 0.972 | 2.020 | 159.72 | 51.2 |
| 7.9 | -3.14 | -3.37 | -2.68 | 0.02 | 0.00 | 0.00 | 3.87 | 3.94 | 3.54 | 0.00 | 0.00 | -0.16 | 0.950 | 1.991 | 159.45 | 51.0 |
| 8.0 | -3.07 | -3.30 | -2.59 | 0.01 | 0.00 | 0.04 | 3.75 | 3.79 | 3.47 | 0.01 | -0.01 | -0.10 | 0.934 | 1.964 | 159.22 | 50.7 |
| 8.1 | -3.03 | -3.23 | -2.50 | 0.00 | 0.01 | 0.02 | 3.67 | 3.66 | 3.42 | 0.01 | 0.00 | -0.04 | 0.923 | 1.942 | 159.45 | 50.5 |
| 8.2 | -3.05 | -3.18 | -2.44 | -0.01 | 0.01 | -0.01 | 3.58 | 3.53 | 3.41 | 0.00 | 0.01 | -0.03 | 0.910 | 1.928 | 160.24 | 50.5 |
| 8.3 | -3.09 | -3.13 | -2.43 | 0.00 | 0.00 | -0.03 | 3.42 | 3.40 | 3.40 | -0.01 | 0.01 | -0.03 | 0.888 | 1.916 | 161.22 | 50.9 |
| 8.4 | -3.06 | -3.07 | -2.47 | 0.00 | -0.01 | -0.04 | 3.18 | 3.26 | 3.35 | 0.00 | 0.01 | -0.03 | 0.860 | 1.899 | 161.69 | 51.3 |
| 8.5 | -2.93 | -3.01 | -2.52 | 0.01 | -0.02 | -0.05 | 2.97 | 3.13 | 3.26 | 0.00 | 0.00 | -0.03 | 0.832 | 1.873 | 161.40 | 51.5 |
| 8.6 | -2.76 | -2.92 | -2.54 | 0.00 | -0.01 | -0.08 | 2.85 | 3.00 | 3.12 | 0.00 | -0.02 | -0.05 | 0.811 | 1.843 | 160.63 | 51.4 |
| 8.7 | -2.62 | -2.81 | -2.51 | 0.00 | 0.01 | -0.08 | 2.80 | 2.90 | 2.95 | 0.00 | -0.02 | -0.09 | 0.796 | 1.812 | 159.76 | 51.1 |
| 8.8 | -2.53 | -2.73 | -2.43 | 0.00 | 0.02 | -0.06 | 2.75 | 2.83 | 2.82 | 0.01 | -0.01 | -0.12 | 0.786 | 1.783 | 159.06 | 50.7 |
| 8.9 | -2.45 | -2.66 | -2.34 | 0.00 | 0.01 | -0.02 | 2.71 | 2.76 | 2.73 | 0.00 | 0.01 | -0.14 | 0.778 | 1.758 | 158.57 | 50.2 |
| 9.0 | -2.37 | -2.60 | -2.26 | 0.00 | 0.01 | 0.01 | 2.70 | 2.70 | 2.67 | 0.00 | 0.01 | -0.12 | 0.774 | 1.735 | 158.31 | 49.7 |
| 9.1 | -2.34 | -2.54 | -2.20 | 0.00 | 0.00 | 0.01 | 2.70 | 2.65 | 2.62 | 0.00 | 0.01 | -0.10 | 0.772 | 1.720 | 158.68 | 49.4 |
| 9.2 | -2.37 | -2.52 | -2.16 | 0.00 | 0.00 | 0.01 | 2.67 | 2.61 | 2.58 | 0.00 | 0.01 | -0.10 | 0.764 | 1.713 | 159.75 | 49.4 |
| 9.3 | -2.40 | -2.52 | -2.14 | 0.00 | -0.01 | 0.01 | 2.56 | 2.54 | 2.54 | -0.01 | 0.00 | -0.12 | 0.747 | 1.706 | 160.76 | 49.9 |
| 9.4 | -2.36 | -2.51 | -2.13 | 0.00 | -0.01 | 0.04 | 2.43 | 2.43 | 2.49 | -0.01 | 0.00 | -0.13 | 0.726 | 1.690 | 161.05 | 50.2 |
| 9.5 | -2.26 | -2.47 | -2.13 | 0.01 | -0.01 | 0.07 | 2.34 | 2.32 | 2.43 | 0.00 | -0.01 | -0.11 | 0.708 | 1.669 | 160.74 | 50.3 |
| 9.6 | -2.19 | -2.40 | -2.12 | 0.00 | 0.00 | 0.09 | 2.32 | 2.22 | 2.34 | 0.00 | -0.01 | -0.09 | 0.696 | 1.649 | 160.44 | 50.2 |
| 9.7 | -2.17 | -2.33 | -2.09 | 0.00 | 0.01 | 0.09 | 2.31 | 2.15 | 2.26 | 0.00 | -0.01 | -0.06 | 0.686 | 1.634 | 160.62 | 50.2 |
| 9.8 | -2.18 | -2.29 | -2.07 | 0.00 | 0.01 | 0.09 | 2.26 | 2.09 | 2.18 | 0.00 | 0.00 | -0.05 | 0.671 | 1.621 | 161.06 | 50.5 |
| 9.9 | -2.18 | -2.25 | -2.04 | 0.00 | 0.00 | 0.09 | 2.17 | 2.01 | 2.09 | 0.00 | 0.01 | -0.03 | 0.651 | 1.606 | 161.15 | 50.9 |
| 10.0 | -2.16 | -2.19 | -2.00 | 0.00 | 0.00 | 0.08 | 2.07 | 1.94 | 2.00 | 0.00 | 0.00 | -0.01 | 0.632 | 1.586 | 160.76 | 51.2 |
| 10.1 | -2.12 | -2.14 | -1.94 | 0.00 | 0.00 | 0.06 | 1.99 | 1.87 | 1.92 | 0.00 | 0.00 | 0.00 | 0.616 | 1.564 | 160.13 | 51.3 |
| 10.2 | -2.08 | -2.09 | -1.88 | 0.00 | 0.00 | 0.04 | 1.91 | 1.81 | 1.85 | 0.00 | 0.00 | 0.00 | 0.601 | 1.542 | 159.43 | 51.3 |
| 10.5 | -1.93 | -1.93 | -1.70 | 0.01 | 0.00 | 0.06 | 1.65 | 1.60 | 1.69 | 0.00 | 0.01 | -0.02 | 0.558 | 1.472 | 156.60 | 51.4 |
| 11.0 | -1.56 | -1.61 | -1.46 | 0.00 | 0.00 | 0.03 | 1.50 | 1.44 | 1.53 | 0.00 | -0.01 | 0.01 | 0.549 | 1.358 | 151.38 | 48.3 |
| 11.5 | -1.44 | -1.44 | -1.38 | 0.00 | 0.00 | 0.01 | 1.34 | 1.22 | 1.41 | 0.00 | 0.00 | 0.00 | 0.510 | 1.297 | 151.20 | 48.6 |
| 12.0 | -1.24 | -1.17 | -1.18 | 0.00 | 0.00 | 0.01 | 1.13 | 1.13 | 1.14 | 0.00 | 0.00 | -0.03 | 0.476 | 1.192 | 144.97 | 47.1 |
| 12.5 | -1.08 | -1.07 | -0.99 | 0.00 | 0.00 | 0.06 | 1.06 | 1.04 | 1.02 | 0.00 | 0.00 | -0.03 | 0.462 | 1.122 | 142.19 | 45.6 |
| 13.0 | -0.91 | -0.94 | -0.87 | 0.00 | 0.00 | 0.04 | 0.96 | 0.87 | 0.93 | 0.00 | 0.00 | 0.03 | 0.439 | 1.047 | 137.93 | 44.6 |
| 13.5 | -0.77 | -0.76 | -0.72 | 0.00 | 0.00 | 0.01 | 0.82 | 0.79 | 0.83 | 0.00 | 0.00 | 0.01 | 0.422 | 0.963 | 131.79 | 42.8 |
| 14.0 | -0.63 | -0.60 | -0.55 | 0.00 | 0.00 | 0.03 | 0.80 | 0.75 | 0.75 | 0.00 | 0.00 | 0.01 | 0.434 | 0.883 | 125.35 | 38.8 |
| 14.5 | -0.54 | -0.50 | -0.44 | 0.00 | 0.00 | 0.02 | 0.75 | 0.69 | 0.72 | 0.00 | 0.00 | 0.01 | 0.434 | 0.825 | 121.30 | 36.6 |
| 15.0 | -0.43 | -0.37 | -0.32 | 0.00 | 0.00 | 0.02 | 0.74 | 0.62 | 0.66 | 0.00 | 0.00 | 0.02 | 0.446 | 0.756 | 114.89 | 33.0 |
| 15.5 | -0.37 | -0.25 | -0.25 | 0.00 | 0.00 | 0.02 | 0.68 | 0.65 | 0.68 | 0.00 | 0.00 | 0.03 | 0.470 | 0.715 | 112.31 | 29.7 |
| 16.0 | -0.31 | -0.20 | -0.17 | 0.00 | 0.00 | -0.01 | 0.64 | 0.65 | 0.67 | 0.00 | 0.00 | 0.03 | 0.482 | 0.679 | 110.16 | 27.5 |
| 16.5 | -0.26 | -0.19 | -0.15 | 0.00 | 0.00 | 0.00 | 0.59 | 0.63 | 0.66 | 0.00 | 0.00 | 0.02 | 0.479 | 0.655 | 109.46 | 26.8 |
| 17.0 | -0.17 | -0.14 | -0.09 | 0.00 | 0.00 | -0.01 | 0.52 | 0.60 | 0.61 | 0.00 | 0.00 | 0.02 | 0.479 | 0.602 | 103.71 | 25.0 |
| 17.5 | -0.07 | -0.11 | -0.06 | 0.00 | 0.00 | 0.00 | 0.53 | 0.56 | 0.61 | 0.00 | 0.00 | 0.01 | 0.498 | 0.572 | 101.42 | 22.6 |
| 18.0 | -0.05 | -0.06 | -0.06 | 0.00 | 0.00 | 0.00 | 0.50 | 0.53 | 0.57 | 0.00 | 0.00 | 0.01 | 0.490 | 0.547 | 99.81 | 22.2 |
| 18.5 | -0.02 | 0.00 | -0.02 | 0.00 | 0.00 | 0.00 | 0.49 | 0.50 | 0.52 | 0.00 | 0.00 | 0.02 | 0.496 | 0.507 | 95.15 | 20.5 |
| 19.0 | 0.04 | 0.04 | 0.04 | 0.00 | 0.00 | -0.02 | 0.45 | 0.48 | 0.48 | 0.00 | 0.00 | 0.01 | 0.505 | 0.466 | 89.81 | 18.6 |
| 19.5 | 0.08 | 0.06 | 0.08 | 0.00 | 0.00 | -0.01 | 0.44 | 0.48 | 0.48 | 0.00 | 0.00 | 0.00 | 0.522 | 0.446 | 88.13 | 17.0 |
| 20.0 | 0.11 | 0.06 | 0.10 | 0.00 | 0.00 | -0.01 | 0.44 | 0.44 | 0.45 | 0.00 | 0.00 | 0.00 | 0.521 | 0.425 | 86.24 | 16.5 |

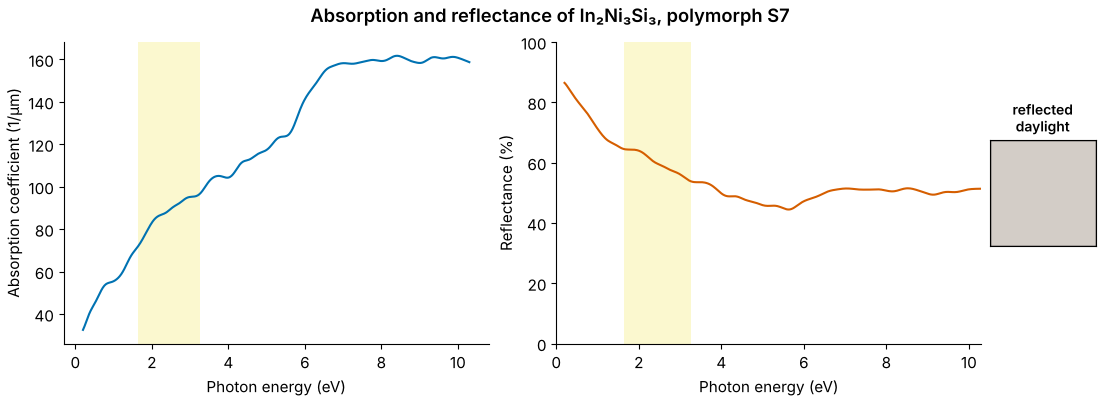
The absorption coefficient of the mean permittivity (left), and the reflectance face on as a mean over polarisations, smoothed by 0.05 eV (middle). Yellow marks the visible range. The square is the colour of reflected daylight.

Reflected daylight has the CIELAB coordinates L* 83, a* 1, b* 4, which is light grey.

#### Energy loss and films

A fast electron loses energy in proportion to −Im(1/ε), which peaks at a plasmon, where ε₁ passes through zero. A peak at which ε₁ stays far from zero comes from transitions between bands, and the main plasmon can lie above the range shown. Local fields, which are left out, move such peaks. The curve is highest near the end of its range, and isn't reliable there, since local fields can damp such a rise strongly and the calculated bands are running out.

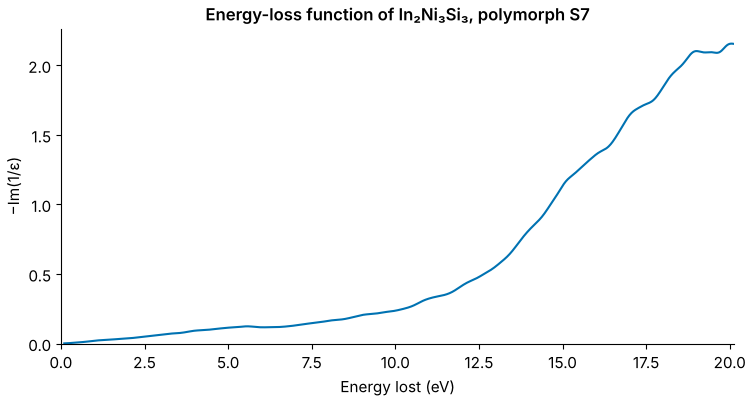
The loss function of the mean permittivity, as fast electrons would see it at small angles, smoothed by 0.1 eV.

A free-standing film of thickness d passes the share |(1 − r²) e^(iδ) / (1 − r² e^(2iδ))|² of the light, with r = (√ε − 1)/(√ε + 1) and δ = 2π √ε d/λ. The table gives it in %, for the mean permittivity.

| Wavelength (nm) | 5 nm | 20 nm | 50 nm |
| --- | --- | --- | --- |
| 193 | 38.4 | 4.2 | 0.0 |
| 248 | 42.7 | 7.2 | 0.2 |
| 355 | 41.1 | 7.4 | 0.4 |
| 405 | 42.0 | 8.0 | 0.5 |
| 486 | 39.8 | 7.4 | 0.5 |
| 589 | 37.2 | 6.7 | 0.6 |
| 656 | 36.2 | 6.7 | 0.7 |
| 1064 | 39.6 | 8.4 | 1.4 |
| 1550 | 37.2 | 7.3 | 1.2 |
| 2500 | 34.0 | 6.3 | 1.1 |

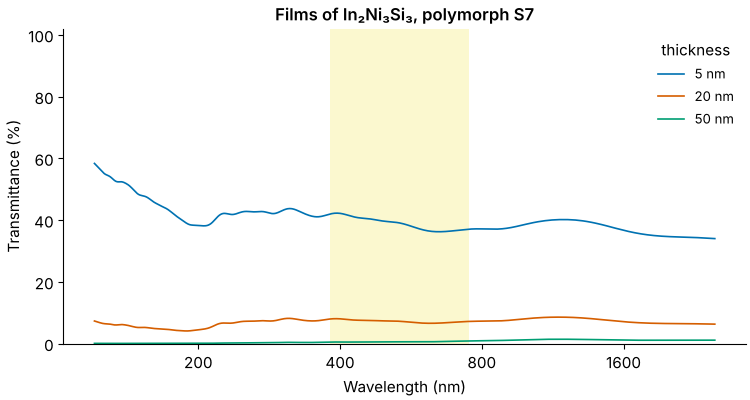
The transmittance of free-standing films of fine grains. Yellow marks the visible range.

#### Error bars

Each value was found again on each mesh alone. Its error bar is their standard deviation. The meshes are close to each other, and all have the same count along a₃, so that covers only part of the sampling's error, and not the smearing, the functional or the assumed damping. Every mesh has the carriers' plasma energies, whose own error is left out.

|  | Value | 4×3×2 | 4×4×2 | 5×4×2 | ± |
| --- | --- | --- | --- | --- | --- |
| Plasma edge along y, where ε₁ first rises through zero (eV) | 1.55 | 1.29 | 0.76 | 18.92 | 10.34 |
| Reflectance at 193 nm (%) | 49.4 | 49.1 | 50.0 | 49.2 | 0.5 |
| Reflectance at 450 nm (%) | 57.6 | 57.6 | 56.5 | 58.8 | 1.2 |
| Reflectance at 589 nm (%) | 63.3 | 63.0 | 63.6 | 63.4 | 0.3 |
| Reflectance at 1550 nm (%) | 75.4 | 75.9 | 73.1 | 77.4 | 2.2 |

#### Limits

n, k, α, the loss function and the films use the plain mean of ε, which is rough wherever ε₁ has unlike signs along the axes.

## Fermi surface and conduction of In2Ni3Si3 (S7)

The bands are VASP's, in r²SCAN, with a Hubbard U where the polymorph has one.

The values are those of state S7, which stands for the polymorph.

The cell, in Å, is the one relaxed in r²SCAN+rVV10, with 32 atoms. Tensors are in its Cartesian frame.

```
    3.7392     0.0004    -0.0016
   -0.0014     4.7446    -0.0137
   -1.8715    -2.2834    27.6257
```

The density was found in r²SCAN without spin polarisation or U, in VASP, with plane waves to 500 eV on a 9×7×2 mesh. The levels were then calculated on an 18×14×4 mesh, at 508 distinct points, and BoltzTraP2's Fourier series carried them to a 135×105×21 one. These are the levels of the 8 bands that come nearest to the Fermi level, in eV from VASP's value of it, at the 120 points where one is nearest.

| k | Band 181 | Band 183 | Band 184 | Band 186 | Band 187 | Band 188 | Band 189 | Band 190 |
| --- | --- | --- | --- | --- | --- | --- | --- | --- |
| (−0.111, −0.143, 0.25) | −0.236 | 0.000 | 0.177 | 0.886 | 1.003 | 1.088 | 1.361 | 1.476 |
| (0, 0.143, 0) | −0.001 | 0.685 | 0.738 | 0.984 | 1.013 | 1.166 | 1.284 | 1.681 |
| (0.167, 0.357, 0) | 0.001 | 0.327 | 0.389 | 0.750 | 0.850 | 0.906 | 1.073 | 1.187 |
| (−0.111, 0.143, 0.25) | −0.327 | 0.001 | 0.200 | 0.842 | 1.002 | 1.113 | 1.287 | 1.564 |
| (−0.444, 0.071, 0) | −1.383 | −0.516 | −0.351 | −0.002 | 0.092 | 0.496 | 0.858 | 0.963 |
| (−0.167, 0.286, 0) | 0.002 | 0.278 | 0.369 | 0.463 | 0.549 | 0.774 | 0.983 | 1.175 |
| (0.222, 0.5, 0) | −0.346 | −0.091 | −0.002 | 0.179 | 0.306 | 0.645 | 0.768 | 0.927 |
| (−0.167, 0.357, 0.25) | 0.002 | 0.328 | 0.374 | 0.782 | 0.843 | 0.918 | 1.052 | 1.187 |
| (0.167, −0.357, 0.25) | −0.002 | 0.274 | 0.386 | 0.651 | 0.878 | 0.907 | 0.914 | 1.344 |
| (0.389, −0.357, 0.25) | −1.211 | −0.967 | −0.926 | −0.775 | −0.287 | −0.130 | −0.002 | 0.386 |
| (−0.167, −0.286, 0.25) | −0.002 | 0.256 | 0.379 | 0.460 | 0.554 | 0.792 | 0.970 | 1.173 |
| (0.444, −0.071, 0.25) | −1.383 | −0.510 | −0.348 | −0.002 | 0.101 | 0.501 | 0.851 | 0.960 |
| (−0.444, 0.286, 0.5) | −1.360 | −1.070 | −0.708 | −0.491 | −0.403 | −0.100 | −0.002 | 0.362 |
| (−0.167, 0.357, 0.5) | 0.002 | 0.316 | 0.388 | 0.713 | 0.872 | 0.908 | 0.963 | 1.299 |
| (0.444, 0, 0.25) | −1.401 | −0.507 | −0.236 | −0.003 | 0.169 | 0.583 | 0.950 | 1.055 |
| (0.167, −0.429, 0.25) | −0.003 | 0.211 | 0.378 | 0.783 | 0.862 | 0.991 | 1.118 | 1.296 |
| (−0.444, −0.429, 0.25) | −1.362 | −1.124 | −1.057 | −0.868 | −0.525 | −0.325 | −0.265 | 0.003 |
| (−0.389, −0.071, 0.25) | −1.190 | −0.565 | −0.406 | 0.003 | 0.121 | 0.590 | 0.616 | 0.920 |
| (0.444, 0.357, 0.5) | −1.333 | −1.137 | −0.913 | −0.659 | −0.336 | −0.265 | −0.197 | −0.003 |
| (0.167, 0.357, 0.25) | 0.004 | 0.325 | 0.378 | 0.744 | 0.873 | 0.922 | 0.975 | 1.269 |
| (0.444, −0.286, 0.25) | −1.327 | −1.059 | −0.748 | −0.482 | −0.341 | −0.165 | −0.004 | 0.451 |
| (−0.278, −0.071, 0.25) | −0.788 | −0.506 | −0.495 | −0.004 | 0.185 | 0.456 | 0.885 | 1.044 |
| (0.444, 0.071, 0.5) | −1.382 | −0.514 | −0.353 | 0.004 | 0.088 | 0.497 | 0.852 | 0.974 |
| (0.056, −0.143, 0.25) | 0.005 | 0.414 | 0.472 | 1.016 | 1.117 | 1.256 | 1.333 | 1.456 |
| (0.444, 0, 0.5) | −1.401 | −0.510 | −0.246 | 0.005 | 0.167 | 0.582 | 0.953 | 1.053 |
| (0.167, 0.357, 0.5) | −0.005 | 0.287 | 0.390 | 0.666 | 0.861 | 0.908 | 0.928 | 1.330 |
| (0.5, 0.286, 0) | −1.412 | −1.257 | −0.634 | −0.439 | −0.292 | −0.219 | −0.006 | 0.182 |
| (0.167, 0.286, 0.5) | −0.006 | 0.311 | 0.388 | 0.447 | 0.586 | 0.811 | 1.035 | 1.126 |
| (−0.389, 0.357, 0.5) | −1.213 | −0.994 | −0.900 | −0.736 | −0.343 | −0.088 | 0.006 | 0.366 |
| (−0.167, 0.357, 0) | 0.007 | 0.317 | 0.404 | 0.661 | 0.860 | 0.903 | 1.009 | 1.340 |
| (−0.222, 0.286, 0.25) | −0.391 | −0.211 | −0.007 | 0.245 | 0.283 | 0.585 | 0.782 | 1.031 |
| (−0.389, 0.071, 0.5) | −1.194 | −0.560 | −0.412 | 0.007 | 0.125 | 0.546 | 0.691 | 0.867 |
| (0.444, 0, 0) | −1.401 | −0.511 | −0.250 | 0.008 | 0.165 | 0.582 | 0.955 | 1.052 |
| (−0.444, 0.429, 0.25) | −1.360 | −1.137 | −1.055 | −0.876 | −0.507 | −0.349 | −0.259 | 0.008 |
| (−0.389, 0.143, 0) | −1.177 | −0.552 | −0.482 | −0.009 | 0.121 | 0.229 | 0.509 | 0.723 |
| (0.222, 0.286, 0.25) | −0.418 | −0.182 | 0.009 | 0.247 | 0.279 | 0.562 | 0.873 | 1.110 |
| (−0.222, 0.286, 0.5) | −0.419 | −0.175 | 0.009 | 0.248 | 0.278 | 0.562 | 0.882 | 1.102 |
| (0.167, 0.429, 0.5) | 0.009 | 0.198 | 0.381 | 0.790 | 0.838 | 0.986 | 1.127 | 1.371 |
| (0.333, 0.143, 0) | −0.953 | −0.631 | −0.497 | −0.209 | 0.010 | 0.277 | 0.670 | 0.895 |
| (0.167, 0.286, 0) | 0.010 | 0.295 | 0.391 | 0.503 | 0.548 | 0.753 | 1.009 | 1.194 |
| (0.278, 0.286, 0) | −0.780 | −0.562 | −0.506 | −0.069 | −0.010 | 0.537 | 0.742 | 0.889 |
| (0.333, 0.5, 0) | −1.088 | −0.895 | −0.592 | −0.301 | −0.236 | 0.010 | 0.019 | 0.284 |
| (−0.278, 0.429, 0.25) | −0.773 | −0.560 | −0.363 | −0.078 | 0.010 | 0.237 | 0.290 | 0.629 |
| (0.5, 0.286, 0.5) | −1.413 | −1.257 | −0.632 | −0.440 | −0.295 | −0.208 | −0.010 | 0.177 |
| (−0.333, 0.357, 0) | −1.048 | −0.850 | −0.805 | −0.453 | −0.210 | 0.011 | 0.316 | 0.589 |
| (0.222, 0.429, 0) | −0.386 | −0.177 | −0.011 | 0.272 | 0.294 | 0.673 | 0.724 | 0.886 |
| (0.444, 0.071, 0.25) | −1.383 | −0.510 | −0.346 | −0.011 | 0.112 | 0.502 | 0.848 | 0.960 |
| (0.222, 0.214, 0.25) | −0.557 | −0.172 | −0.108 | 0.011 | 0.127 | 0.689 | 0.893 | 1.186 |
| (−0.278, 0.286, 0.25) | −0.780 | −0.569 | −0.501 | −0.071 | −0.011 | 0.546 | 0.729 | 0.885 |
| (0.5, 0, 0.5) | −1.477 | −0.498 | −0.179 | 0.011 | 0.441 | 0.445 | 0.992 | 1.029 |
| (−0.222, 0.214, 0.5) | −0.561 | −0.166 | −0.108 | 0.011 | 0.123 | 0.689 | 0.887 | 1.199 |
| (−0.167, 0.286, 0.5) | 0.011 | 0.312 | 0.395 | 0.469 | 0.600 | 0.798 | 1.050 | 1.168 |
| (−0.222, 0.429, 0.5) | −0.365 | −0.175 | −0.011 | 0.272 | 0.328 | 0.582 | 0.696 | 0.880 |
| (0.5, 0, 0) | −1.477 | −0.498 | −0.184 | 0.012 | 0.443 | 0.444 | 0.990 | 1.031 |
| (0.444, 0.286, 0) | −1.360 | −1.070 | −0.704 | −0.490 | −0.412 | −0.096 | 0.012 | 0.331 |
| (0.278, 0.357, 0) | −0.750 | −0.468 | −0.442 | −0.110 | −0.012 | 0.275 | 0.541 | 0.768 |
| (0.5, 0, 0.25) | −1.477 | −0.498 | −0.182 | 0.012 | 0.441 | 0.445 | 0.994 | 1.036 |
| (0.111, 0.143, 0.25) | −0.342 | 0.012 | 0.247 | 0.850 | 1.009 | 1.133 | 1.266 | 1.583 |
| (−0.222, 0.5, 0.25) | −0.346 | −0.099 | −0.012 | 0.180 | 0.298 | 0.646 | 0.783 | 0.910 |
| (−0.278, −0.286, 0.25) | −0.786 | −0.602 | −0.485 | −0.072 | −0.012 | 0.602 | 0.666 | 0.848 |
| (0.389, 0.357, 0.25) | −1.223 | −0.985 | −0.912 | −0.754 | −0.318 | −0.098 | −0.013 | 0.401 |
| (0.222, 0.429, 0.25) | −0.370 | −0.173 | −0.013 | 0.273 | 0.323 | 0.589 | 0.702 | 0.865 |
| (0.222, 0.286, 0) | −0.386 | −0.213 | −0.014 | 0.246 | 0.284 | 0.587 | 0.781 | 1.018 |
| (−0.167, 0, 0.25) | −0.543 | −0.431 | −0.142 | 0.647 | 0.688 | 0.914 | 1.049 | 1.128 |
| (−0.278, 0.357, 0.25) | −0.753 | −0.477 | −0.438 | −0.111 | −0.014 | 0.283 | 0.529 | 0.758 |
| (−0.278, 0.071, 0) | −0.792 | −0.505 | −0.495 | −0.015 | 0.193 | 0.449 | 0.898 | 1.037 |
| (−0.278, 0.286, 0) | −0.787 | −0.605 | −0.479 | −0.072 | −0.015 | 0.601 | 0.659 | 0.849 |
| (−0.444, 0.429, 0) | −1.351 | −1.075 | −1.060 | −0.820 | −0.593 | −0.316 | −0.247 | 0.015 |
| (0.111, 0.5, 0) | 0.303 | 0.479 | 0.965 | 1.253 | 1.432 | 1.530 | 1.552 | 1.809 |
| (0.444, 0.286, 0.25) | −1.336 | −1.059 | −0.743 | −0.484 | −0.358 | −0.144 | −0.015 | 0.475 |
| (−0.167, 0.286, 0.25) | 0.015 | 0.282 | 0.405 | 0.527 | 0.555 | 0.751 | 1.016 | 1.217 |
| (0.167, 0.429, 0) | 0.016 | 0.244 | 0.396 | 0.804 | 0.914 | 0.987 | 1.071 | 1.318 |
| (−0.167, 0.429, 0) | −0.016 | 0.244 | 0.381 | 0.771 | 0.942 | 0.977 | 1.097 | 1.220 |
| (0.389, 0.429, 0.25) | −1.252 | −1.089 | −0.967 | −0.613 | −0.382 | −0.251 | −0.016 | 0.160 |
| (0.333, 0.357, 0.5) | −1.030 | −0.891 | −0.804 | −0.471 | −0.179 | 0.016 | 0.279 | 0.625 |
| (0.5, 0.071, 0) | −1.468 | −0.526 | −0.231 | 0.017 | 0.284 | 0.291 | 0.967 | 1.031 |
| (−0.444, 0, 0.25) | −1.400 | −0.514 | −0.259 | 0.017 | 0.163 | 0.580 | 0.958 | 1.053 |
| (−0.389, 0, 0.25) | −1.184 | −0.601 | −0.309 | −0.017 | 0.100 | 0.635 | 0.740 | 1.100 |
| (0.5, 0.071, 0.25) | −1.467 | −0.526 | −0.230 | 0.017 | 0.283 | 0.291 | 0.966 | 1.030 |
| (−0.056, −0.143, 0.25) | 0.017 | 0.415 | 0.466 | 1.004 | 1.107 | 1.265 | 1.314 | 1.468 |
| (0.5, −0.071, 0.25) | −1.468 | −0.526 | −0.229 | 0.017 | 0.284 | 0.291 | 0.967 | 1.029 |
| (0.5, 0.071, 0.5) | −1.467 | −0.527 | −0.227 | 0.017 | 0.286 | 0.288 | 0.967 | 1.030 |
| (0.167, 0.286, 0.25) | 0.018 | 0.283 | 0.406 | 0.497 | 0.599 | 0.779 | 1.033 | 1.221 |
| (−0.222, 0.429, 0.25) | −0.390 | −0.169 | −0.018 | 0.269 | 0.292 | 0.682 | 0.703 | 0.881 |
| (0.167, −0.286, 0.25) | −0.018 | 0.271 | 0.403 | 0.450 | 0.571 | 0.811 | 0.998 | 1.148 |
| (0.278, 0.429, 0) | −0.771 | −0.560 | −0.364 | −0.074 | 0.019 | 0.248 | 0.274 | 0.623 |
| (−0.389, 0.143, 0.25) | −1.197 | −0.559 | −0.449 | 0.019 | 0.081 | 0.225 | 0.544 | 0.725 |
| (0.222, −0.357, 0.25) | −0.356 | −0.129 | −0.019 | 0.410 | 0.444 | 0.483 | 0.628 | 1.057 |
| (0, 0.143, 0.25) | −0.020 | 0.672 | 0.747 | 1.001 | 1.101 | 1.222 | 1.350 | 1.613 |
| (−0.222, 0.214, 0.25) | −0.527 | −0.210 | −0.112 | 0.020 | 0.142 | 0.642 | 0.948 | 1.110 |
| (−0.167, −0.357, 0.25) | 0.020 | 0.303 | 0.394 | 0.646 | 0.868 | 0.906 | 0.966 | 1.378 |
| (0.222, −0.286, 0.25) | −0.358 | −0.111 | −0.071 | 0.257 | 0.277 | 0.583 | 0.914 | 0.939 |
| (0, 0.143, 0.5) | 0.020 | 0.538 | 0.668 | 1.032 | 1.120 | 1.162 | 1.374 | 1.541 |
| (−0.389, 0.429, 0.5) | −1.239 | −1.126 | −0.944 | −0.623 | −0.376 | −0.230 | −0.020 | 0.151 |
| (−0.167, 0.071, 0) | −0.497 | −0.406 | −0.132 | 0.633 | 0.700 | 0.750 | 1.188 | 1.230 |
| (0.111, 0.143, 0) | −0.269 | −0.021 | 0.152 | 0.854 | 1.010 | 1.072 | 1.334 | 1.513 |
| (0.278, 0.143, 0.25) | −0.782 | −0.518 | −0.408 | −0.250 | −0.021 | 0.417 | 0.814 | 1.105 |
| (−0.333, 0.143, 0.25) | −0.940 | −0.627 | −0.497 | −0.166 | −0.021 | 0.273 | 0.691 | 0.859 |
| (−0.111, −0.214, 0.25) | −0.021 | 0.149 | 0.349 | 0.996 | 1.046 | 1.140 | 1.338 | 1.385 |
| (−0.278, 0.143, 0.5) | −0.778 | −0.516 | −0.407 | −0.247 | −0.022 | 0.418 | 0.804 | 1.097 |
| (−0.111, 0.143, 0.5) | −0.347 | 0.022 | 0.310 | 0.887 | 0.995 | 1.148 | 1.267 | 1.588 |
| (0.222, 0.214, 0) | −0.521 | −0.221 | −0.110 | 0.023 | 0.142 | 0.638 | 0.955 | 1.108 |
| (−0.444, 0.214, 0) | −1.309 | −0.775 | −0.569 | −0.401 | −0.023 | 0.147 | 0.278 | 0.527 |
| (−0.333, −0.357, 0.25) | −1.053 | −0.843 | −0.805 | −0.439 | −0.234 | 0.023 | 0.325 | 0.577 |
| (0.167, 0.143, 0.5) | −0.456 | −0.323 | −0.023 | 0.576 | 0.652 | 0.897 | 1.236 | 1.453 |
| (0.222, 0.286, 0.5) | −0.369 | −0.115 | −0.066 | 0.257 | 0.277 | 0.579 | 0.921 | 0.956 |
| (−0.278, 0.286, 0.5) | −0.786 | −0.540 | −0.492 | −0.061 | −0.023 | 0.499 | 0.771 | 0.905 |
| (0.389, 0.071, 0) | −1.197 | −0.564 | −0.398 | 0.024 | 0.115 | 0.553 | 0.672 | 0.892 |
| (−0.389, 0.071, 0.25) | −1.197 | −0.566 | −0.395 | 0.024 | 0.112 | 0.573 | 0.644 | 0.902 |
| (0.278, 0.286, 0.25) | −0.787 | −0.544 | −0.488 | −0.058 | −0.024 | 0.499 | 0.770 | 0.906 |
| (0.5, 0.286, 0.25) | −1.414 | −1.256 | −0.633 | −0.446 | −0.301 | −0.194 | −0.024 | 0.185 |
| (−0.167, 0.429, 0.25) | 0.024 | 0.240 | 0.400 | 0.810 | 0.884 | 0.972 | 1.119 | 1.384 |
| (−0.278, −0.357, 0.25) | −0.739 | −0.543 | −0.451 | −0.107 | −0.024 | 0.318 | 0.534 | 0.686 |
| (0.5, −0.286, 0.25) | −1.414 | −1.257 | −0.632 | −0.451 | −0.292 | −0.200 | −0.024 | 0.186 |
| (0.167, −0.143, 0.25) | −0.436 | −0.320 | −0.024 | 0.592 | 0.640 | 0.879 | 1.243 | 1.426 |
| (0.333, 0.143, 0.5) | −0.944 | −0.608 | −0.501 | −0.252 | 0.024 | 0.250 | 0.665 | 0.926 |
| (−0.278, 0.357, 0.5) | −0.727 | −0.500 | −0.416 | −0.110 | −0.024 | 0.249 | 0.598 | 0.794 |
| (0.333, −0.429, 0.25) | −1.064 | −0.884 | −0.695 | −0.298 | −0.154 | −0.054 | 0.025 | 0.296 |
| (0.111, −0.143, 0.25) | −0.285 | 0.025 | 0.257 | 0.905 | 0.979 | 1.123 | 1.322 | 1.533 |
| (−0.167, 0.429, 0.5) | 0.025 | 0.206 | 0.390 | 0.798 | 0.829 | 0.971 | 1.178 | 1.490 |

For the density VASP printed:

```
       N       E                     dE             d eps       ncg     rms          rms(c)
DAV:   1    -0.467302510179E+03   -0.46730E+03   -0.37070E+01 57000   0.179E+02    0.264E+01
DAV:   2    -0.988204331417E+03   -0.52090E+03   -0.40319E+02 44848   0.894E+02    0.141E+02
DAV:   3    -0.528769600953E+03    0.45943E+03   -0.27988E+02 56632   0.345E+02    0.105E+02
DAV:   4    -0.457256879943E+03    0.71513E+02   -0.87184E+01 55024   0.218E+02    0.276E+01
DAV:   5    -0.452156703988E+03    0.51002E+01   -0.25918E+01 55792   0.105E+02    0.164E+01
DAV:   6    -0.450009205662E+03    0.21475E+01   -0.87003E+00 54256   0.712E+01    0.769E+00
DAV:   7    -0.449222796574E+03    0.78641E+00   -0.42985E+00 56656   0.372E+01    0.433E+00
DAV:   8    -0.449322037750E+03   -0.99241E-01   -0.13124E+00 48808   0.303E+01    0.342E+00
DAV:   9    -0.449378501422E+03   -0.56464E-01   -0.79005E-01 49696   0.280E+01    0.278E+00
DAV:  10    -0.449308604986E+03    0.69896E-01   -0.38374E-01 44952   0.214E+01    0.127E+00
DAV:  11    -0.449320235182E+03   -0.11630E-01   -0.23262E-01 51264   0.105E+01    0.929E-01
DAV:  12    -0.449323798161E+03   -0.35630E-02   -0.62820E-02 51392   0.534E+00    0.794E-01
DAV:  13    -0.449323520644E+03    0.27752E-03   -0.25983E-02 43472   0.436E+00    0.353E-01
DAV:  14    -0.449323605410E+03   -0.84766E-04   -0.10326E-02 42240   0.239E+00    0.300E-01
DAV:  15    -0.449323507458E+03    0.97952E-04   -0.58954E-03 37320   0.227E+00    0.241E-01
DAV:  16    -0.449322708052E+03    0.79941E-03   -0.24510E-03 33976   0.147E+00    0.124E-01
DAV:  17    -0.449322551253E+03    0.15680E-03   -0.18377E-03 37000   0.579E-01    0.517E-02
DAV:  18    -0.449322545441E+03    0.58128E-05   -0.48384E-04 30088   0.434E-01    0.210E-02
DAV:  19    -0.449322533650E+03    0.11791E-04   -0.95159E-05 19920   0.263E-01    0.181E-02
DAV:  20    -0.449322544832E+03   -0.11182E-04   -0.59231E-05 19656   0.176E-01    0.132E-02
DAV:  21    -0.449322553463E+03   -0.86310E-05   -0.41624E-05 19384   0.142E-01    0.696E-03
DAV:  22    -0.449322559666E+03   -0.62036E-05   -0.38278E-05 19192   0.121E-01
   1 F= -.44932256E+03 E0= -.44930001E+03  d E =-.450948E-01
```

### The Fermi surface

Counting the electrons on the fine mesh at 300 K puts the Fermi level −10 meV from VASP's. The sheets are:

| Band | Share of the zone filled | States per eV and cell | Speed (10⁶ m/s) | Width (eV) |
| --- | --- | --- | --- | --- |
| 175 | 0.997 | 0.0906 | 0.40 | 1.79 |
| 176 | 0.995 | 0.162 | 0.33 | 1.77 |
| 177 | 0.962 | 0.233 | 0.64 | 2.04 |
| 178 | 0.954 | 0.429 | 0.44 | 1.98 |
| 179 | 0.864 | 0.420 | 0.71 | 2.08 |
| 180 | 0.843 | 0.498 | 0.66 | 2.43 |
| 181 | 0.794 | 0.530 | 0.69 | 2.59 |
| 182 | 0.707 | 0.552 | 0.74 | 2.61 |
| 183 | 0.682 | 0.560 | 0.74 | 2.59 |
| 184 | 0.618 | 0.672 | 0.60 | 2.57 |
| 185 | 0.566 | 0.803 | 0.53 | 2.57 |
| 186 | 0.439 | 2.10 | 0.36 | 2.75 |
| 187 | 0.302 | 1.06 | 0.52 | 2.67 |
| 188 | 0.158 | 0.696 | 0.48 | 2.58 |
| 189 | 0.099 | 0.578 | 0.46 | 2.33 |
| 190 | 0.019 | 0.423 | 0.43 | 2.44 |

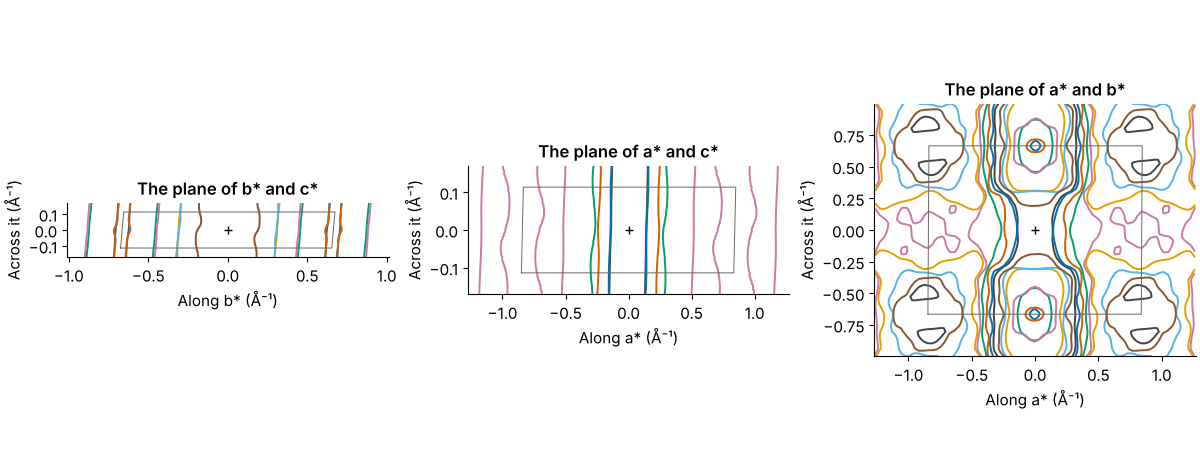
The Fermi surface of In2Ni3Si3 (S7), cut by three planes through Γ, which the cross marks. The grey outline is one cell of the reciprocal lattice, whose a*, b* and c* lie along the Cartesian directions (1.00, 0.00, 0.07), (0.00, 1.00, 0.08) and (0.00, 0.00, 1.00). A long, thin plane is stretched, so its two axes have different scales. Colours tell neighbouring bands apart, and repeat.

### Conduction

With one time τ between collisions, σ/τ = e² ∑ vv (−∂f/∂E) over a unit volume. At 300 K, in 10¹⁹ S/(m s), it is:

```
   64.327     0.011    -0.021
    0.011    26.336     0.073
   -0.021     0.073     3.816
```

Each principal value gives a plasma energy ħ√(σ/τε₀). With one free path λ instead, σ/λ is the same sum with each term over its speed. In 10¹⁴ S/m² it is:

```
   10.436    -0.002    -0.006
   -0.002     4.694     0.001
   -0.006     0.001     0.881
```

16 bands cross the Fermi level, with 0.31 states per eV and atom and a root mean square speed of 0.54×10⁶ m/s. The unscreened plasma energies along the principal axes are 1.4, 3.6 and 5.6 eV. The product of the resistivity and the free path is 19×10⁻¹⁶ Ω m², the inverse of the mean σ/λ, which is for grains side by side.

| T (K) | Fermi level (meV) | States per eV and atom | σ/τ (S/(m s)) | σ/τ on the coarser mesh | S (μV/K) | S on the coarser mesh |
| --- | --- | --- | --- | --- | --- | --- |
| 300 | −10 | 0.308 | 3.15×10²⁰ | 2.60×10²⁰ | −1.3 | −2.0 |
| 600 | −7 | 0.308 | 3.17×10²⁰ | 2.60×10²⁰ | −3.7 | −3.1 |
| 900 | −3 | 0.313 | 3.18×10²⁰ | 2.60×10²⁰ | −5.5 | −3.7 |

### Limits

Two bands touch within 0.1 eV of the Fermi level. The Fourier series rounds that crossing, which tends to make the density of states too high and the speeds too low. A mesh twice as coarse, on the same density, changes the mean σ/τ by 17%, and a Fourier series smooths the places where bands cross. Spin–orbit coupling is left out. The time between collisions wasn't calculated, since that needs the coupling to phonons, so no resistivity is predicted. One time for all carriers often gives a metal's Seebeck coefficient the wrong sign.

## Molecular dynamics of In2Ni3Si3, polymorph S7

Classical molecular dynamics in a learned interatomic potential, by velocity Verlet with stochastic rescaling of the velocities and of the cell, which sample the constant-temperature, constant-pressure ensemble. It asks whether the structure survives heat, where it melts, and how its atoms move. The nuclei are classical, which overstates the heat capacity and the expansion of light or stiffly bound atoms near room temperature, and understates their motion. The potential has no explicit electrons. The runs last tens of picoseconds in small boxes, so surviving them shows that nothing happens quickly, and says nothing of slow decomposition.

### The box

Relaxed again in the learned potential, the cell has 32 atoms, with a = 3.755, b = 4.741 and c = 27.616 Å, α = 85.8°, β = 86.1° and γ = 90.0°. Its volume is 15.288 Å³ per atom, 0.2% less than in r²SCAN+rVV10. This is the smallest cell with its shortest edges, and all directions below refer to it.

| Atom | Element | x | y | z |
| --- | --- | --- | --- | --- |
| 1 | Si | 0.8578 | 0.2889 | 0.7825 |
| 2 | Si | 0.1422 | 0.7111 | 0.2175 |
| 3 | Si | 0.6665 | 0.2077 | 0.1685 |
| 4 | Si | 0.3335 | 0.7923 | 0.8315 |
| 5 | Si | 0.8125 | 0.4893 | 0.8735 |
| 6 | Si | 0.1875 | 0.5107 | 0.1265 |
| 7 | Si | 0.1161 | 0.1724 | 0.2699 |
| 8 | Si | 0.8839 | 0.8276 | 0.7301 |
| 9 | Si | 0.4085 | 0.3214 | 0.6805 |
| 10 | Si | 0.5915 | 0.6786 | 0.3195 |
| 11 | Si | 0.0712 | 0.3745 | 0.3603 |
| 12 | Si | 0.9288 | 0.6255 | 0.6397 |
| 13 | Ni | 0.3301 | 0.2970 | 0.8381 |
| 14 | Ni | 0.6699 | 0.7030 | 0.1619 |
| 15 | Ni | 0.3708 | 0.0579 | 0.7563 |
| 16 | Ni | 0.3708 | 0.5579 | 0.7565 |
| 17 | Ni | 0.1851 | 0.0248 | 0.1311 |
| 18 | Ni | 0.8149 | 0.9752 | 0.8689 |
| 19 | Ni | 0.5887 | 0.1817 | 0.3248 |
| 20 | Ni | 0.4113 | 0.8184 | 0.6752 |
| 21 | Ni | 0.6292 | 0.9421 | 0.2437 |
| 22 | Ni | 0.6292 | 0.4421 | 0.2435 |
| 23 | Ni | 0.9270 | 0.1389 | 0.6434 |
| 24 | Ni | 0.0730 | 0.8611 | 0.3566 |
| 25 | In | 0.2326 | 0.3212 | 0.0353 |
| 26 | In | 0.7674 | 0.6788 | 0.9647 |
| 27 | In | 0.2824 | 0.1461 | 0.9342 |
| 28 | In | 0.7176 | 0.8539 | 0.0658 |
| 29 | In | 0.9703 | 0.4232 | 0.5496 |
| 30 | In | 0.0297 | 0.5768 | 0.4504 |
| 31 | In | 0.5393 | 0.0653 | 0.4266 |
| 32 | In | 0.4607 | 0.9347 | 0.5734 |

It was repeated 4×3×1 times, which gives 384 atoms and a box 14.2 Å wide at its narrowest. The time step was 3 fs, set by the lightest atom.

### Heating until it flows

Three independent runs began at 100 K and were heated at 20 K/ps at zero pressure, with the cell free to change size and shape. The first run's table has every element. Each row is a mean over 2 ps. An element's order is the projection of its 20 strongest Bragg amplitudes on those of the crystal at rest, Re Σ F(hkl) F₀(hkl)* / Σ |F₀(hkl)|². Vibration lowers it gently, and melting takes it to 0. Its move is the mean squared shift, in Å², of its atoms' mean positions since two rows before. The order counts as lost from where its mean over the atoms stays under 0.25, which sliding layers or turning groups can bring about too. The box flows from where every element's move stays over 1.5 Å².

| T (K) | Enthalpy (meV/atom) | V (Å³/atom) | Si order | Ni order | In order | Mean order | Si move | Ni move | In move |
| --- | --- | --- | --- | --- | --- | --- | --- | --- | --- |
| 120 | 0.0 | 15.361 | 0.99 | 0.99 | 0.97 | 0.99 | 0.00 | 0.00 | 0.00 |
| 160 | 9.5 | 15.408 | 0.98 | 0.98 | 0.97 | 0.98 | 0.00 | 0.00 | 0.01 |
| 199 | 22.3 | 15.384 | 0.97 | 0.98 | 0.95 | 0.97 | 0.01 | 0.01 | 0.02 |
| 239 | 31.8 | 15.393 | 0.97 | 0.96 | 0.93 | 0.96 | 0.02 | 0.02 | 0.03 |
| 279 | 42.8 | 15.516 | 0.97 | 0.96 | 0.94 | 0.96 | 0.01 | 0.01 | 0.03 |
| 319 | 52.9 | 15.543 | 0.96 | 0.95 | 0.92 | 0.95 | 0.01 | 0.01 | 0.02 |
| 358 | 62.7 | 15.491 | 0.95 | 0.94 | 0.90 | 0.93 | 0.02 | 0.02 | 0.03 |
| 398 | 75.5 | 15.511 | 0.93 | 0.93 | 0.88 | 0.92 | 0.01 | 0.01 | 0.03 |
| 438 | 87.5 | 15.538 | 0.94 | 0.93 | 0.89 | 0.93 | 0.01 | 0.01 | 0.03 |
| 478 | 91.7 | 15.498 | 0.82 | 0.81 | 0.77 | 0.81 | 0.03 | 0.03 | 0.06 |
| 518 | 109.5 | 15.464 | 0.43 | 0.43 | 0.59 | 0.47 | 0.41 | 0.41 | 0.40 |
| 557 | 120.1 | 15.507 | 0.67 | 0.65 | 0.67 | 0.66 | 0.04 | 0.04 | 0.05 |
| 597 | 129.0 | 15.510 | 0.55 | 0.54 | 0.62 | 0.56 | 0.02 | 0.02 | 0.02 |
| 637 | 137.4 | 15.550 | 0.52 | 0.51 | 0.61 | 0.54 | 0.04 | 0.04 | 0.03 |
| 677 | 147.5 | 15.606 | 0.61 | 0.60 | 0.62 | 0.61 | 0.01 | 0.01 | 0.01 |
| 716 | 160.7 | 15.627 | 0.45 | 0.45 | 0.58 | 0.48 | 0.01 | 0.01 | 0.02 |
| 756 | 166.8 | 15.673 | 0.50 | 0.49 | 0.58 | 0.52 | 0.02 | 0.02 | 0.02 |
| 796 | 185.0 | 15.719 | 0.59 | 0.56 | 0.60 | 0.58 | 0.03 | 0.03 | 0.03 |
| 836 | 196.5 | 15.679 | 0.55 | 0.53 | 0.59 | 0.55 | 0.01 | 0.01 | 0.02 |
| 876 | 205.0 | 15.811 | 0.48 | 0.46 | 0.56 | 0.49 | 0.02 | 0.03 | 0.02 |
| 915 | 222.1 | 15.844 | 0.38 | 0.38 | 0.52 | 0.42 | 0.04 | 0.04 | 0.03 |
| 955 | 233.5 | 15.897 | 0.58 | 0.55 | 0.58 | 0.57 | 0.03 | 0.04 | 0.03 |
| 995 | 252.8 | 15.983 | 0.70 | 0.66 | 0.61 | 0.66 | 0.19 | 0.19 | 0.13 |
| 1035 | 258.4 | 16.081 | 0.67 | 0.61 | 0.57 | 0.62 | 0.05 | 0.07 | 0.06 |
| 1074 | 263.9 | 16.046 | 0.42 | 0.41 | 0.49 | 0.43 | 0.17 | 0.17 | 0.14 |
| 1114 | 288.1 | 16.173 | 0.01 | -0.01 | 0.23 | 0.06 | 0.98 | 1.01 | 0.80 |
| 1154 | 301.0 | 16.263 | -0.03 | -0.06 | 0.16 | 0.01 | 0.43 | 0.44 | 0.53 |
| 1194 | 304.1 | 16.294 | 0.01 | -0.03 | 0.15 | 0.03 | 0.08 | 0.08 | 0.21 |
| 1234 | 323.3 | 16.585 | -0.04 | -0.06 | 0.10 | -0.01 | 0.24 | 0.25 | 0.86 |
| 1273 | 335.6 | 16.671 | 0.03 | 0.07 | 0.11 | 0.07 | 0.48 | 0.50 | 2.04 |
| 1313 | 356.1 | 16.861 | 0.06 | -0.02 | 0.09 | 0.04 | 0.23 | 0.31 | 4.28 |
| 1353 | 376.7 | 16.907 | 0.10 | 0.12 | 0.12 | 0.11 | 0.04 | 0.16 | 4.81 |
| 1393 | 397.8 | 16.831 | 0.12 | 0.10 | 0.09 | 0.11 | 0.31 | 0.41 | 7.45 |
| 1433 | 421.2 | 17.131 | 0.02 | 0.00 | 0.07 | 0.02 | 0.16 | 0.33 | 7.51 |
| 1472 | 443.2 | 17.141 | 0.03 | 0.02 | 0.10 | 0.04 | 0.19 | 0.54 | 6.50 |
| 1512 | 491.1 | 17.139 | 0.00 | 0.00 | 0.04 | 0.01 | 0.49 | 0.63 | 6.63 |
| 1552 | 544.4 | 17.523 | 0.05 | 0.04 | 0.07 | 0.05 | 2.60 | 2.26 | 9.89 |
| 1592 | 572.5 | 17.286 | 0.01 | 0.04 | 0.07 | 0.04 | 6.33 | 5.33 | 13.38 |
| 1631 | 580.9 | 17.436 | 0.03 | 0.04 | 0.04 | 0.04 | 9.33 | 7.67 | 16.34 |
| 1671 | 599.3 | 17.460 | 0.02 | 0.02 | 0.04 | 0.03 | 11.49 | 11.02 | 16.46 |
| 1711 | 616.2 | 17.428 | 0.03 | 0.02 | 0.05 | 0.03 | 11.23 | 10.32 | 16.18 |

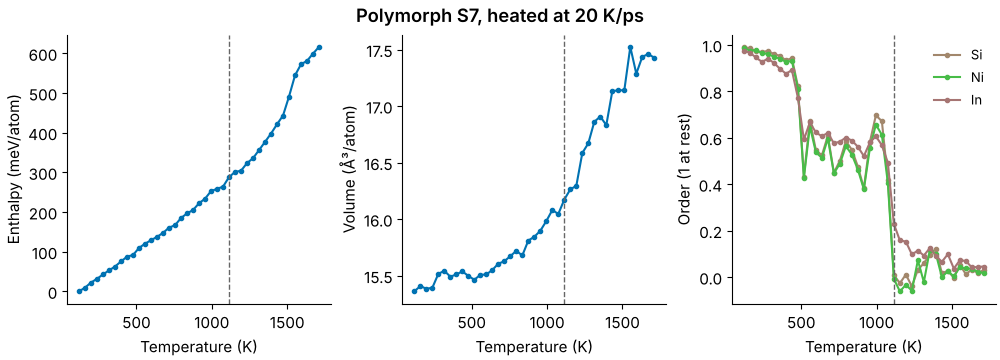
The enthalpy (from the first point), volume and each element's order as polymorph S7 is heated at 20 K/ps in the learned potential. The dashed line, at 1114 K, is where the order's mean over the atoms falls under 0.25 for good.

Heated at 20 K/ps, the crystal lost its order at about 1114 K, and all its atoms flowed from about 1552 K.

Another run, with the order's mean over the atoms, and the least move among the elements:

| T (K) | Enthalpy (meV/atom) | V (Å³/atom) | Mean order | Move |
| --- | --- | --- | --- | --- |
| 120 | 0.0 | 15.401 | 0.98 | 0.00 |
| 160 | 9.6 | 15.413 | 0.98 | 0.01 |
| 199 | 20.0 | 15.413 | 0.97 | 0.00 |
| 239 | 29.6 | 15.443 | 0.96 | 0.00 |
| 279 | 40.7 | 15.443 | 0.95 | 0.02 |
| 319 | 54.0 | 15.514 | 0.94 | 0.01 |
| 358 | 61.9 | 15.541 | 0.94 | 0.01 |
| 398 | 72.6 | 15.506 | 0.88 | 0.03 |
| 438 | 86.0 | 15.542 | 0.89 | 0.04 |
| 478 | 97.7 | 15.617 | 0.88 | 0.10 |
| 518 | 108.5 | 15.564 | 0.59 | 0.25 |
| 557 | 118.0 | 15.553 | 0.36 | 0.32 |
| 597 | 129.9 | 15.579 | 0.70 | 0.03 |
| 637 | 134.8 | 15.589 | 0.51 | 0.04 |
| 677 | 146.3 | 15.676 | 0.39 | 0.12 |
| 716 | 160.5 | 15.699 | 0.70 | 0.13 |
| 756 | 166.3 | 15.711 | 0.57 | 0.07 |
| 796 | 186.1 | 15.752 | 0.41 | 0.18 |
| 836 | 195.0 | 15.753 | 0.61 | 0.01 |
| 876 | 217.9 | 15.813 | 0.50 | 0.03 |
| 915 | 225.6 | 15.867 | 0.61 | 0.01 |
| 955 | 225.7 | 15.851 | 0.52 | 0.01 |
| 995 | 243.7 | 15.970 | 0.25 | 0.24 |
| 1035 | 254.9 | 16.165 | 0.22 | 0.16 |
| 1074 | 278.5 | 16.340 | 0.02 | 0.24 |
| 1114 | 295.1 | 16.361 | -0.06 | 0.53 |
| 1154 | 299.6 | 16.500 | -0.03 | 0.90 |
| 1194 | 305.0 | 16.603 | -0.03 | 0.70 |
| 1234 | 321.2 | 16.709 | -0.06 | 0.06 |
| 1273 | 350.6 | 16.702 | -0.01 | 0.11 |
| 1313 | 355.2 | 16.677 | -0.07 | 0.02 |
| 1353 | 362.0 | 16.728 | -0.06 | 0.17 |
| 1393 | 389.4 | 16.823 | 0.00 | 0.11 |
| 1433 | 415.1 | 17.102 | 0.02 | 0.28 |
| 1472 | 434.1 | 17.110 | -0.04 | 0.30 |
| 1512 | 459.6 | 17.124 | -0.04 | 0.57 |
| 1552 | 511.8 | 17.254 | 0.01 | 0.89 |
| 1592 | 579.7 | 17.452 | 0.04 | 3.47 |
| 1631 | 601.7 | 17.476 | 0.05 | 7.19 |
| 1671 | 609.6 | 17.412 | 0.03 | 9.67 |
| 1711 | 635.4 | 17.655 | 0.02 | 10.18 |
| 1751 | 653.0 | 17.589 | 0.04 | 11.30 |

Another run, with the order's mean over the atoms, and the least move among the elements:

| T (K) | Enthalpy (meV/atom) | V (Å³/atom) | Mean order | Move |
| --- | --- | --- | --- | --- |
| 120 | 0.0 | 15.356 | 0.98 | 0.00 |
| 160 | 9.6 | 15.399 | 0.98 | 0.00 |
| 199 | 20.1 | 15.393 | 0.96 | 0.00 |
| 239 | 30.6 | 15.454 | 0.96 | 0.00 |
| 279 | 41.3 | 15.496 | 0.95 | 0.01 |
| 319 | 52.1 | 15.544 | 0.94 | 0.00 |
| 358 | 63.0 | 15.561 | 0.95 | 0.00 |
| 398 | 73.9 | 15.620 | 0.94 | 0.01 |
| 438 | 83.1 | 15.586 | 0.94 | 0.00 |
| 478 | 95.7 | 15.670 | 0.92 | 0.01 |
| 518 | 108.5 | 15.750 | 0.91 | 0.00 |
| 557 | 116.8 | 15.714 | 0.92 | 0.01 |
| 597 | 126.8 | 15.716 | 0.90 | 0.02 |
| 637 | 141.6 | 15.715 | 0.81 | 0.12 |
| 677 | 149.2 | 15.730 | 0.52 | 0.26 |
| 716 | 161.6 | 15.781 | 0.58 | 0.08 |
| 756 | 175.1 | 15.773 | 0.41 | 1.34 |
| 796 | 187.6 | 15.798 | 0.08 | 1.38 |
| 836 | 195.9 | 15.934 | 0.09 | 0.28 |
| 876 | 211.4 | 15.968 | 0.13 | 0.09 |
| 915 | 210.9 | 15.984 | 0.34 | 0.11 |
| 955 | 229.5 | 16.092 | 0.19 | 0.01 |
| 995 | 245.6 | 16.124 | 0.16 | 0.06 |
| 1035 | 248.3 | 16.020 | 0.07 | 0.04 |
| 1074 | 274.6 | 16.178 | 0.21 | 0.02 |
| 1114 | 291.5 | 16.254 | 0.15 | 0.03 |
| 1154 | 300.8 | 16.436 | -0.01 | 0.30 |
| 1194 | 298.7 | 16.391 | 0.08 | 0.58 |
| 1234 | 324.0 | 16.626 | 0.04 | 0.04 |
| 1273 | 338.0 | 16.714 | 0.03 | 0.07 |
| 1313 | 345.9 | 16.520 | 0.14 | 0.04 |
| 1353 | 362.5 | 16.664 | 0.07 | 0.04 |
| 1393 | 390.9 | 16.719 | 0.03 | 0.18 |
| 1433 | 404.2 | 16.901 | 0.10 | 0.14 |
| 1472 | 437.9 | 17.082 | 0.14 | 0.57 |
| 1512 | 471.5 | 17.123 | 0.21 | 1.12 |
| 1552 | 530.7 | 17.144 | 0.13 | 4.19 |
| 1592 | 557.0 | 17.328 | 0.04 | 7.47 |
| 1631 | 577.6 | 17.330 | 0.03 | 8.19 |
| 1671 | 614.4 | 17.562 | 0.03 | 8.73 |
| 1711 | 624.5 | 17.413 | 0.03 | 13.83 |

Read in the same way, the runs give:

| Run | Order lost (K) | Flows (K) |
| --- | --- | --- |
| 1 | 1114 | 1552 |
| 2 | 1035 | 1592 |
| 3 | 955 | 1552 |

Over 3 independent heating runs the order was lost at 1035 ± 46 K. That error is the runs' scatter, and leaves out the potential's own. It is the standard error of the mean, or half the step between rows if that is larger.

It lost its order well before it flowed. So there is no melting point, and the heating gives only an upper bound on where this structure survives.

### Runs at fixed temperatures

Independent runs began from the crystal at rest. Each settled for 10 ps and was measured for 20 ps at zero pressure, and then ran for 20 ps in its mean cell with a weak thermostat, so that the vibrations are undisturbed. The temperatures were chosen from the runs above. The enthalpy is measured from the crystal at rest, and errors are from five blocks.

| T set (K) | T found (K) | Enthalpy (meV/atom) | V (Å³/atom) | a (Å) | b (Å) | c (Å) | α (°) | β (°) | γ (°) |
| --- | --- | --- | --- | --- | --- | --- | --- | --- | --- |
| 300 | 303 | 78.3 ± 0.9 | 15.278 ± 0.029 | 3.785 ± 0.003 | 4.775 ± 0.006 | 27.080 ± 0.116 | 87.98 ± 0.24 | 88.99 ± 0.70 | 89.92 ± 0.02 |
| 450 | 449 | 117.7 ± 1.3 | 15.419 ± 0.038 | 3.796 ± 0.003 | 4.783 ± 0.006 | 27.210 ± 0.133 | 88.00 ± 0.32 | 89.06 ± 0.63 | 89.93 ± 0.04 |
| 600 | 599 | 159.6 ± 1.4 | 15.571 ± 0.030 | 3.802 ± 0.005 | 4.790 ± 0.005 | 27.574 ± 0.079 | 88.31 ± 0.17 | 83.16 ± 0.54 | 90.08 ± 0.04 |
| 725 | 726 | 198.0 ± 1.0 | 15.794 ± 0.016 | 3.798 ± 0.002 | 4.780 ± 0.003 | 28.197 ± 0.053 | 81.83 ± 0.27 | 85.97 ± 0.21 | 89.94 ± 0.05 |
| 875 | 871 | 241.8 ± 1.9 | 16.040 ± 0.048 | 3.809 ± 0.005 | 4.767 ± 0.007 | 28.463 ± 0.218 | 92.78 ± 1.30 | 84.77 ± 0.62 | 89.83 ± 0.08 |

A run that is still changing shows a drift. These are successive tenths of each measured stretch, as the enthalpy in meV per atom and V in Å³ per atom.

| Tenth | 300 K | 450 K | 600 K | 725 K | 875 K |
| --- | --- | --- | --- | --- | --- |
| 1 | 77.7, 15.390 | 121.3, 15.606 | 165.8, 15.688 | 199.1, 15.707 | 237.6, 15.960 |
| 2 | 82.5, 15.389 | 119.0, 15.514 | 161.6, 15.662 | 202.3, 15.777 | 245.9, 15.948 |
| 3 | 82.1, 15.306 | 114.6, 15.448 | 155.9, 15.565 | 195.0, 15.800 | 239.6, 15.935 |
| 4 | 79.8, 15.246 | 113.0, 15.396 | 158.2, 15.611 | 202.7, 15.834 | 236.1, 15.927 |
| 5 | 76.3, 15.231 | 125.2, 15.434 | 158.6, 15.588 | 196.7, 15.873 | 238.0, 16.037 |
| 6 | 77.3, 15.243 | 116.1, 15.384 | 165.0, 15.538 | 195.3, 15.757 | 240.5, 15.995 |
| 7 | 76.1, 15.239 | 113.9, 15.364 | 157.8, 15.482 | 197.3, 15.717 | 240.7, 16.129 |
| 8 | 77.4, 15.241 | 117.1, 15.317 | 154.2, 15.504 | 200.6, 15.826 | 241.6, 16.098 |
| 9 | 77.4, 15.238 | 119.8, 15.370 | 155.7, 15.532 | 196.7, 15.836 | 256.7, 16.189 |
| 10 | 76.1, 15.261 | 117.4, 15.358 | 163.4, 15.539 | 194.2, 15.809 | 241.4, 16.185 |

Straight lines were put through the runs at 300, 450, 600 and 725 K. They take the two coldest runs, and further ones for as long as the framework stands, no element diffuses and the relaxed frame stays within 3 meV per atom of the coldest's (below). A line's slope is Σ (T − T̄) y / Σ (T − T̄)², where T is the temperature found and Σ (T − T̄)² = 100805 K². With y = ln V, the volume's expansion is 7.722/100805 = 77 ± 8 × 10⁻⁶/K. The same for a, b and c gives 9 ± 4, 4 ± 4 and 94 ± 22 × 10⁻⁶/K. With y the enthalpy in meV, the heat capacity is 28469/100805 = 0.2824 meV/K per atom, or 3.28 ± 0.06 k. The errors are from the blocks' errors, or from the points' scatter about the line where that is larger. These are means over that range with classical nuclei, and a classical harmonic crystal has exactly 3 k. Here a part of the box shifted at 725 K, so the slopes need not be those of the undisturbed crystal at 300 K.

### Whether it survives

The last frame of each run was relaxed at 0 K, cell and all. A crystal that only vibrated returns to its starting energy, one that gathered defects ends above it, and an end below it is a lower structure or distortion that this box can hold. The framework counts as standing if the order's mean over the atoms is over 0.2 and some element's is over 0.3.

| T (K) | Si order | Ni order | In order | Mean order | Relaxed energy (meV/atom) | Relaxed V (Å³/atom) | Atoms off their sites |
| --- | --- | --- | --- | --- | --- | --- | --- |
| 300 | 0.60 | 0.55 | 0.65 | 0.59 | -2.2 | 14.984 | 48 Si, 48 Ni, 48 In |
| 450 | 0.60 | 0.54 | 0.64 | 0.59 | -2.2 | 14.983 | 48 Si, 48 Ni, 48 In |
| 600 | 0.56 | 0.54 | 0.62 | 0.57 | -2.2 | 14.984 | 48 Si, 48 Ni, 48 In |
| 725 | 0.69 | 0.46 | 0.55 | 0.57 | 0.1 | 15.175 | 120 Si, 96 Ni, 48 In |
| 875 | -0.04 | -0.05 | 0.11 | -0.01 | 0.0 | 15.279 | 144 Si, 144 Ni, 96 In |

The framework stood for 50 ps at 300, 450, 600 and 725 K. It lost most or all of its order at 875 K, whether by melting, by groups that turn or slide, or by a change of structure. That from 600 K ended 2.2 meV per atom below the starting structure, with 144 atoms more than 0.7 Å from any starting site of their element, and 300 and 450 K gave a lower state too. That from 725 K ended level with the starting structure, with 264 atoms more than 0.7 Å from any starting site of their element, and 875 K gave such a state too. At 725 K a fifth or more of every element lay over 0.7 Å from any starting site of that element once the last frame was relaxed, as when a layer or chain slides or a part of the box changes its form. No element's own diffusion was resolved while the framework stood.

Lost order needn't be melting: an element whose atoms stay, or that keeps a reflection well above chance (2/√atoms), is still ordered, as when groups turn or layers or chains slide. Its size is the Bragg amplitude per atom, at most 1, over three frames from the last fifth of the run, and only reflections over chance or 0.5 at rest are searched.

| T (K) | element | atoms | beyond 2 Å | beyond 6 Å | its strongest reflection | at rest | at the end | chance can give |
| --- | --- | --- | --- | --- | --- | --- | --- | --- |
| 875 | Si | 144 | 0 | 0 | 0 1 8 | 0.55 | 0.79 | 0.17 |
| 875 | Ni | 144 | 0 | 0 | 1 0 -13 | 0.91 | 0.72 | 0.17 |
| 875 | In | 96 | 5 | 0 | 0 0 2 | 0.75 | 0.76 | 0.20 |

### Thermal motion

The atoms' paths were followed over the last 40 ps of each run.

The mean squared displacement of Si, in Å²:

| Time (ps) | 300 K | 450 K | 600 K | 725 K | 875 K |
| --- | --- | --- | --- | --- | --- |
| 0.05 | 0.037 | 0.056 | 0.076 | 0.092 | 0.118 |
| 0.10 | 0.038 | 0.059 | 0.084 | 0.104 | 0.149 |
| 0.15 | 0.045 | 0.069 | 0.096 | 0.115 | 0.170 |
| 0.26 | 0.048 | 0.074 | 0.105 | 0.124 | 0.199 |
| 0.46 | 0.049 | 0.076 | 0.116 | 0.130 | 0.226 |
| 0.77 | 0.049 | 0.073 | 0.131 | 0.138 | 0.242 |
| 1.33 | 0.048 | 0.081 | 0.164 | 0.167 | 0.293 |
| 2.29 | 0.047 | 0.085 | 0.187 | 0.177 | 0.348 |
| 3.98 | 0.064 | 0.102 | 0.145 | 0.163 | 0.368 |
| 6.02 | 0.067 | 0.103 | 0.161 | 0.169 | 0.402 |
| 8.01 | 0.067 | 0.104 | 0.145 | 0.151 | 0.476 |
| 10.00 | 0.077 | 0.102 | 0.171 | 0.165 | 0.438 |
| 11.98 | 0.077 | 0.104 | 0.161 | 0.156 | 0.520 |
| 13.97 | 0.074 | 0.117 | 0.153 | 0.162 | 0.570 |
| 16.01 | 0.080 | 0.108 | 0.162 | 0.159 | 0.642 |

The mean squared displacement of Ni, in Å²:

| Time (ps) | 300 K | 450 K | 600 K | 725 K | 875 K |
| --- | --- | --- | --- | --- | --- |
| 0.05 | 0.026 | 0.038 | 0.052 | 0.061 | 0.079 |
| 0.10 | 0.053 | 0.080 | 0.109 | 0.129 | 0.173 |
| 0.15 | 0.062 | 0.094 | 0.129 | 0.151 | 0.212 |
| 0.26 | 0.060 | 0.091 | 0.126 | 0.142 | 0.220 |
| 0.46 | 0.057 | 0.090 | 0.134 | 0.147 | 0.245 |
| 0.77 | 0.058 | 0.086 | 0.150 | 0.155 | 0.263 |
| 1.33 | 0.056 | 0.094 | 0.183 | 0.185 | 0.315 |
| 2.29 | 0.057 | 0.099 | 0.206 | 0.193 | 0.369 |
| 3.98 | 0.073 | 0.117 | 0.164 | 0.181 | 0.390 |
| 6.02 | 0.076 | 0.117 | 0.178 | 0.184 | 0.423 |
| 8.01 | 0.077 | 0.117 | 0.162 | 0.168 | 0.496 |
| 10.00 | 0.086 | 0.118 | 0.190 | 0.178 | 0.468 |
| 11.98 | 0.086 | 0.118 | 0.186 | 0.170 | 0.544 |
| 13.97 | 0.084 | 0.128 | 0.174 | 0.175 | 0.599 |
| 16.01 | 0.089 | 0.127 | 0.179 | 0.172 | 0.666 |

The mean squared displacement of In, in Å²:

| Time (ps) | 300 K | 450 K | 600 K | 725 K | 875 K |
| --- | --- | --- | --- | --- | --- |
| 0.05 | 0.017 | 0.025 | 0.033 | 0.039 | 0.052 |
| 0.10 | 0.052 | 0.079 | 0.106 | 0.129 | 0.171 |
| 0.15 | 0.085 | 0.132 | 0.180 | 0.225 | 0.301 |
| 0.26 | 0.119 | 0.188 | 0.265 | 0.355 | 0.489 |
| 0.46 | 0.131 | 0.213 | 0.308 | 0.455 | 0.658 |
| 0.77 | 0.098 | 0.158 | 0.244 | 0.427 | 0.674 |
| 1.33 | 0.095 | 0.158 | 0.252 | 0.406 | 0.655 |
| 2.29 | 0.094 | 0.156 | 0.265 | 0.429 | 0.757 |
| 3.98 | 0.123 | 0.198 | 0.252 | 0.410 | 0.823 |
| 6.02 | 0.114 | 0.187 | 0.262 | 0.424 | 0.863 |
| 8.01 | 0.120 | 0.189 | 0.255 | 0.400 | 0.982 |
| 10.00 | 0.133 | 0.195 | 0.271 | 0.415 | 1.023 |
| 11.98 | 0.124 | 0.202 | 0.275 | 0.423 | 1.184 |
| 13.97 | 0.126 | 0.215 | 0.265 | 0.415 | 1.319 |
| 16.01 | 0.140 | 0.197 | 0.275 | 0.428 | 1.433 |

U is the variance of an atom's position along one direction, for the atoms that kept to one site, with their mean position over each picosecond within 1 Å of it, and B = 8π²U is the thermal factor that diffraction would measure. Their errors are from the scatter among copies of one site, and from how far the run was off its temperature, and are doubled, since the copies don't move independently. The counts and the furthest move compare an atom's mean position in the last picosecond with that in the first, so they leave out vibration and fast turning. D is a sixth of the slope of the mean squared displacement, between a tenth and four tenths of the run. It is resolved if it's over three times its error, from resampling the atoms, and ten atoms went beyond 2 Å, or if it's over twice its error and five went beyond 6 Å. The element then diffuses if two went beyond 6 Å, and otherwise D is an upper limit. Short of that, it changes place if any atom went beyond 2 Å, and strays if over a quarter of its atoms didn't keep to one site. Otherwise it vibrates, off its site if half its atoms ended over 0.5 Å from any. The box counts as shifted if a fifth of every element went beyond 2 Å, or lay off its sites once relaxed (half, if that changed the energy by over 1.5 meV per atom). U and B are then upper limits, and only an element that went half as far again as any other gets a D. A run that lost its order gets no D, which would not be this crystal's.

| T (K) | Element | Atoms | Kept one site | Median from a site (Å) | U (Å²) | B (Å²) | Over 2 Å | Over 6 Å | Furthest (Å) | D (cm²/s) | Verdict |
| --- | --- | --- | --- | --- | --- | --- | --- | --- | --- | --- | --- |
| 300 | Si | 144 | 144 | 0.61 | 0.0125 ± 0.0002 | 0.98 ± 0.02 | 0 | 0 | 0.7 | not resolved | vibrates off its site |
| 300 | Ni | 144 | 144 | 0.60 | 0.0139 ± 0.0003 | 1.10 ± 0.02 | 0 | 0 | 0.7 | not resolved | vibrates off its site |
| 300 | In | 96 | 72 | 0.54 | 0.0186 ± 0.0004 | 1.47 ± 0.04 | 0 | 0 | 0.8 | not resolved | vibrates off its site |
| 450 | Si | 144 | 144 | 0.57 | 0.0183 ± 0.0001 | 1.45 ± 0.01 | 0 | 0 | 0.7 | not resolved | vibrates off its site |
| 450 | Ni | 144 | 144 | 0.57 | 0.0206 ± 0.0002 | 1.63 ± 0.01 | 0 | 0 | 0.7 | not resolved | vibrates off its site |
| 450 | In | 96 | 71 | 0.52 | 0.0290 ± 0.0005 | 2.29 ± 0.04 | 0 | 0 | 1.0 | not resolved | strays |
| 600 | Si | 144 | 121 | 0.50 | 0.0264 ± 0.0002 | 2.08 ± 0.01 | 0 | 0 | 0.5 | not resolved | vibrates |
| 600 | Ni | 144 | 120 | 0.50 | 0.0291 ± 0.0002 | 2.30 ± 0.02 | 0 | 0 | 0.5 | not resolved | vibrates |
| 600 | In | 96 | 51 | 0.47 | 0.0421 ± 0.0009 | 3.32 ± 0.07 | 0 | 0 | 0.8 | not resolved | strays |
| 725 | Si | 144 | 119 | 0.62 | at most 0.0267 | at most 2.11 | 0 | 0 | 0.4 | not given | box shifted |
| 725 | Ni | 144 | 119 | 0.61 | at most 0.0287 | at most 2.27 | 0 | 0 | 0.4 | not given | box shifted |
| 725 | In | 96 | 48 | 0.69 | at most 0.0491 | at most 3.88 | 0 | 0 | 1.0 | not given | box shifted |
| 875 | Si | 144 | 0 | 1.46 | none | none | 0 | 0 | 0.4 | not given | order lost |
| 875 | Ni | 144 | 0 | 1.44 | none | none | 0 | 0 | 0.5 | not given | order lost |
| 875 | In | 96 | 0 | 1.51 | none | none | 5 | 0 | 3.9 | not given | order lost |

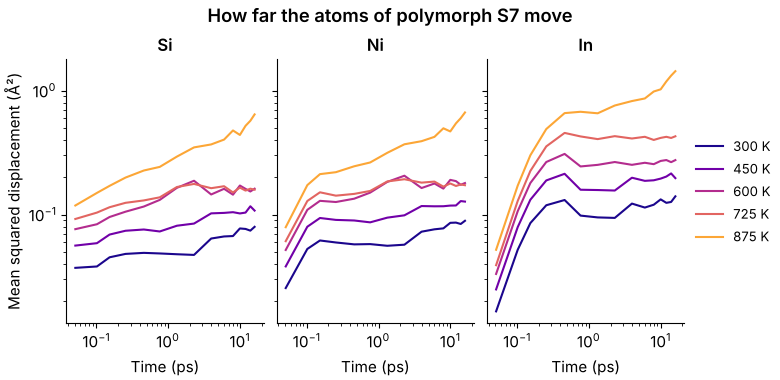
Each element's mean squared displacement against time in polymorph S7, with no defects put in. A level line is bounded motion, such as vibration or a group's turning, and one that keeps rising is hopping, diffusion or the sliding of layers or chains, or, in a run that lost its order, flow.

### Radial distributions

g(r) is the density of one element's atoms at a distance r from another's, over their mean density. It was gathered in the mean cell in steps of 0.05 Å, and is printed in steps of 0.1 Å from the first that isn't empty.

At 300 K:

| r (Å) | Si–Si | Si–Ni | Si–In | Ni–Ni | Ni–In | In–In |
| --- | --- | --- | --- | --- | --- | --- |
| 2.15 | 0 | 0.38 | 0 | 0 | 0 | 0 |
| 2.25 | 0 | 6.06 | 0 | 0.16 | 0 | 0 |
| 2.35 | 0.04 | 13.12 | 0 | 2.51 | 0 | 0 |
| 2.45 | 0.71 | 8.40 | 0 | 5.36 | 0.01 | 0 |
| 2.55 | 2.88 | 2.72 | 0.05 | 5.77 | 0.31 | 0 |
| 2.65 | 3.61 | 0.78 | 0.49 | 2.63 | 1.49 | 0.01 |
| 2.75 | 2.64 | 0.32 | 1.13 | 0.61 | 2.39 | 0.29 |
| 2.85 | 1.42 | 0.19 | 1.44 | 0.08 | 1.87 | 2.38 |
| 2.95 | 0.55 | 0.10 | 1.46 | 0.01 | 1.14 | 5.93 |
| 3.05 | 0.49 | 0.04 | 0.87 | 0 | 0.51 | 6.83 |
| 3.15 | 1.23 | 0.01 | 0.37 | 0.01 | 0.25 | 5.00 |
| 3.25 | 2.59 | 0 | 0.23 | 0.05 | 0.10 | 3.80 |
| 3.35 | 3.51 | 0 | 0.41 | 0.20 | 0.04 | 2.74 |
| 3.45 | 2.82 | 0.02 | 0.43 | 0.54 | 0.01 | 2.16 |
| 3.55 | 1.08 | 0.14 | 0.25 | 1.01 | 0 | 1.49 |
| 3.65 | 0.77 | 0.41 | 0.08 | 1.75 | 0 | 1.46 |
| 3.75 | 1.88 | 0.67 | 0.06 | 2.45 | 0 | 1.50 |
| 3.85 | 1.59 | 0.58 | 0.23 | 2.74 | 0 | 1.34 |
| 3.95 | 0.92 | 0.79 | 0.67 | 1.71 | 0 | 1.18 |
| 4.05 | 1.35 | 1.56 | 1.16 | 1.00 | 0.01 | 1.06 |
| 4.15 | 1.23 | 2.29 | 1.31 | 1.38 | 0.03 | 1.25 |
| 4.25 | 0.71 | 2.84 | 0.95 | 1.81 | 0.16 | 1.34 |
| 4.35 | 0.47 | 3.81 | 0.62 | 2.30 | 0.52 | 1.45 |
| 4.45 | 0.45 | 3.99 | 0.68 | 2.68 | 1.04 | 1.39 |
| 4.55 | 0.89 | 2.79 | 0.94 | 2.48 | 1.48 | 1.56 |
| 4.65 | 2.27 | 1.23 | 0.98 | 1.89 | 1.65 | 1.82 |
| 4.75 | 2.67 | 0.35 | 0.83 | 1.68 | 1.48 | 2.03 |
| 4.85 | 1.50 | 0.09 | 0.68 | 1.03 | 1.21 | 1.78 |
| 4.95 | 0.46 | 0.05 | 0.64 | 0.39 | 0.97 | 1.34 |
| 5.05 | 0.13 | 0.12 | 0.64 | 0.22 | 0.73 | 0.80 |
| 5.15 | 0.17 | 0.30 | 0.49 | 0.16 | 0.59 | 0.49 |
| 5.25 | 0.29 | 0.44 | 0.24 | 0.14 | 0.46 | 0.27 |
| 5.35 | 0.22 | 0.59 | 0.25 | 0.13 | 0.47 | 0.24 |
| 5.45 | 0.23 | 0.91 | 0.49 | 0.27 | 0.60 | 0.34 |
| 5.55 | 0.54 | 1.28 | 0.69 | 0.69 | 0.67 | 0.39 |
| 5.65 | 1.13 | 1.40 | 0.66 | 1.09 | 0.66 | 0.45 |
| 5.75 | 1.82 | 1.59 | 0.64 | 1.41 | 0.73 | 0.79 |
| 5.85 | 2.13 | 1.78 | 0.70 | 1.63 | 0.83 | 1.38 |
| 5.95 | 2.10 | 1.39 | 0.81 | 1.75 | 0.90 | 2.14 |

At 450 K:

| r (Å) | Si–Si | Si–Ni | Si–In | Ni–Ni | Ni–In | In–In |
| --- | --- | --- | --- | --- | --- | --- |
| 2.05 | 0 | 0.02 | 0 | 0 | 0 | 0 |
| 2.15 | 0 | 0.97 | 0 | 0.01 | 0 | 0 |
| 2.25 | 0 | 6.59 | 0 | 0.27 | 0 | 0 |
| 2.35 | 0.10 | 11.23 | 0 | 2.51 | 0 | 0 |
| 2.45 | 0.99 | 8.08 | 0.01 | 5.15 | 0.07 | 0 |
| 2.55 | 2.62 | 3.40 | 0.08 | 5.30 | 0.49 | 0 |
| 2.65 | 3.39 | 1.16 | 0.49 | 2.79 | 1.48 | 0.05 |
| 2.75 | 2.50 | 0.42 | 1.04 | 0.91 | 1.90 | 0.71 |
| 2.85 | 1.46 | 0.20 | 1.42 | 0.21 | 1.72 | 2.69 |
| 2.95 | 0.80 | 0.12 | 1.25 | 0.03 | 1.14 | 5.12 |
| 3.05 | 0.73 | 0.06 | 0.89 | 0.03 | 0.64 | 6.02 |
| 3.15 | 1.34 | 0.03 | 0.53 | 0.05 | 0.33 | 5.27 |
| 3.25 | 2.37 | 0.01 | 0.35 | 0.13 | 0.18 | 3.74 |
| 3.35 | 3.11 | 0.02 | 0.37 | 0.30 | 0.10 | 2.86 |
| 3.45 | 2.65 | 0.05 | 0.37 | 0.54 | 0.05 | 2.20 |
| 3.55 | 1.52 | 0.17 | 0.25 | 0.98 | 0.01 | 1.82 |
| 3.65 | 1.08 | 0.40 | 0.15 | 1.60 | 0.01 | 1.57 |
| 3.75 | 1.51 | 0.57 | 0.16 | 2.26 | 0 | 1.38 |
| 3.85 | 1.48 | 0.63 | 0.32 | 2.50 | 0 | 1.31 |
| 3.95 | 1.22 | 0.94 | 0.66 | 1.89 | 0 | 1.17 |
| 4.05 | 1.28 | 1.53 | 0.98 | 1.38 | 0.02 | 1.16 |
| 4.15 | 1.17 | 2.19 | 1.10 | 1.44 | 0.06 | 1.25 |
| 4.25 | 0.77 | 2.92 | 0.94 | 1.78 | 0.23 | 1.38 |
| 4.35 | 0.53 | 3.54 | 0.80 | 2.23 | 0.54 | 1.46 |
| 4.45 | 0.53 | 3.61 | 0.76 | 2.45 | 0.96 | 1.38 |
| 4.55 | 1.03 | 2.75 | 0.86 | 2.26 | 1.32 | 1.64 |
| 4.65 | 1.98 | 1.52 | 0.89 | 1.97 | 1.47 | 1.77 |
| 4.75 | 2.36 | 0.60 | 0.78 | 1.72 | 1.44 | 1.73 |
| 4.85 | 1.57 | 0.20 | 0.71 | 1.17 | 1.25 | 1.65 |
| 4.95 | 0.71 | 0.11 | 0.67 | 0.51 | 0.97 | 1.33 |
| 5.05 | 0.26 | 0.15 | 0.61 | 0.28 | 0.81 | 0.95 |
| 5.15 | 0.21 | 0.29 | 0.50 | 0.18 | 0.63 | 0.62 |
| 5.25 | 0.24 | 0.44 | 0.35 | 0.16 | 0.54 | 0.39 |
| 5.35 | 0.24 | 0.63 | 0.34 | 0.18 | 0.48 | 0.34 |
| 5.45 | 0.31 | 0.87 | 0.47 | 0.34 | 0.55 | 0.33 |
| 5.55 | 0.59 | 1.18 | 0.59 | 0.66 | 0.61 | 0.44 |
| 5.65 | 1.12 | 1.39 | 0.62 | 1.03 | 0.70 | 0.67 |
| 5.75 | 1.66 | 1.53 | 0.65 | 1.35 | 0.73 | 0.98 |
| 5.85 | 1.98 | 1.59 | 0.69 | 1.54 | 0.79 | 1.41 |
| 5.95 | 2.13 | 1.45 | 0.81 | 1.78 | 0.95 | 1.98 |

At 600 K:

| r (Å) | Si–Si | Si–Ni | Si–In | Ni–Ni | Ni–In | In–In |
| --- | --- | --- | --- | --- | --- | --- |
| 2.05 | 0 | 0.07 | 0 | 0 | 0 | 0 |
| 2.15 | 0 | 1.51 | 0 | 0.01 | 0 | 0 |
| 2.25 | 0.01 | 6.77 | 0 | 0.47 | 0 | 0 |
| 2.35 | 0.22 | 10.14 | 0 | 2.56 | 0.01 | 0 |
| 2.45 | 1.21 | 7.60 | 0.01 | 5.03 | 0.09 | 0 |
| 2.55 | 2.56 | 3.75 | 0.13 | 4.71 | 0.64 | 0 |
| 2.65 | 2.95 | 1.52 | 0.53 | 2.81 | 1.30 | 0.14 |
| 2.75 | 2.42 | 0.59 | 0.93 | 1.19 | 1.73 | 0.92 |
| 2.85 | 1.51 | 0.25 | 1.21 | 0.39 | 1.49 | 2.78 |
| 2.95 | 1.04 | 0.13 | 1.16 | 0.10 | 1.14 | 4.88 |
| 3.05 | 0.91 | 0.08 | 0.90 | 0.06 | 0.73 | 5.47 |
| 3.15 | 1.47 | 0.05 | 0.61 | 0.08 | 0.43 | 4.85 |
| 3.25 | 2.17 | 0.03 | 0.47 | 0.16 | 0.25 | 3.90 |
| 3.35 | 2.73 | 0.04 | 0.39 | 0.33 | 0.13 | 3.01 |
| 3.45 | 2.47 | 0.09 | 0.36 | 0.60 | 0.09 | 2.28 |
| 3.55 | 1.73 | 0.20 | 0.27 | 1.04 | 0.04 | 1.85 |
| 3.65 | 1.34 | 0.37 | 0.20 | 1.46 | 0.02 | 1.79 |
| 3.75 | 1.46 | 0.54 | 0.22 | 2.05 | 0.01 | 1.45 |
| 3.85 | 1.53 | 0.68 | 0.36 | 2.29 | 0.01 | 1.38 |
| 3.95 | 1.30 | 1.00 | 0.65 | 2.03 | 0.01 | 1.25 |
| 4.05 | 1.23 | 1.56 | 0.85 | 1.62 | 0.04 | 1.26 |
| 4.15 | 1.11 | 2.18 | 0.95 | 1.54 | 0.13 | 1.20 |
| 4.25 | 0.80 | 2.85 | 0.89 | 1.79 | 0.28 | 1.26 |
| 4.35 | 0.61 | 3.33 | 0.84 | 2.17 | 0.55 | 1.41 |
| 4.45 | 0.61 | 3.40 | 0.81 | 2.31 | 0.86 | 1.46 |
| 4.55 | 1.12 | 2.67 | 0.84 | 2.14 | 1.16 | 1.62 |
| 4.65 | 1.84 | 1.66 | 0.83 | 1.95 | 1.32 | 1.57 |
| 4.75 | 2.10 | 0.82 | 0.76 | 1.71 | 1.33 | 1.63 |
| 4.85 | 1.56 | 0.34 | 0.72 | 1.26 | 1.22 | 1.54 |
| 4.95 | 0.87 | 0.18 | 0.65 | 0.66 | 1.01 | 1.25 |
| 5.05 | 0.38 | 0.19 | 0.63 | 0.35 | 0.88 | 0.94 |
| 5.15 | 0.24 | 0.29 | 0.52 | 0.21 | 0.71 | 0.79 |
| 5.25 | 0.24 | 0.45 | 0.45 | 0.18 | 0.59 | 0.56 |
| 5.35 | 0.27 | 0.62 | 0.39 | 0.23 | 0.52 | 0.46 |
| 5.45 | 0.39 | 0.86 | 0.45 | 0.38 | 0.53 | 0.50 |
| 5.55 | 0.64 | 1.11 | 0.55 | 0.66 | 0.57 | 0.56 |
| 5.65 | 1.06 | 1.34 | 0.59 | 1.01 | 0.65 | 0.79 |
| 5.75 | 1.55 | 1.50 | 0.62 | 1.26 | 0.71 | 1.04 |
| 5.85 | 1.90 | 1.53 | 0.69 | 1.50 | 0.81 | 1.45 |
| 5.95 | 2.05 | 1.45 | 0.77 | 1.72 | 0.95 | 1.74 |

At 725 K:

| r (Å) | Si–Si | Si–Ni | Si–In | Ni–Ni | Ni–In | In–In |
| --- | --- | --- | --- | --- | --- | --- |
| 2.05 | 0 | 0.16 | 0 | 0 | 0 | 0 |
| 2.15 | 0 | 1.97 | 0 | 0.03 | 0 | 0 |
| 2.25 | 0.01 | 6.84 | 0 | 0.58 | 0 | 0 |
| 2.35 | 0.31 | 9.60 | 0 | 2.80 | 0.01 | 0 |
| 2.45 | 1.32 | 7.33 | 0.02 | 4.97 | 0.17 | 0 |
| 2.55 | 2.46 | 3.91 | 0.12 | 4.49 | 0.59 | 0.01 |
| 2.65 | 2.88 | 1.77 | 0.43 | 2.81 | 1.16 | 0.15 |
| 2.75 | 2.20 | 0.71 | 0.78 | 1.21 | 1.53 | 0.90 |
| 2.85 | 1.64 | 0.30 | 1.01 | 0.43 | 1.41 | 2.30 |
| 2.95 | 1.14 | 0.15 | 1.06 | 0.17 | 1.05 | 3.92 |
| 3.05 | 1.07 | 0.08 | 0.94 | 0.09 | 0.73 | 5.01 |
| 3.15 | 1.49 | 0.05 | 0.75 | 0.10 | 0.44 | 4.81 |
| 3.25 | 2.14 | 0.04 | 0.62 | 0.18 | 0.27 | 4.05 |
| 3.35 | 2.54 | 0.05 | 0.51 | 0.36 | 0.19 | 3.74 |
| 3.45 | 2.52 | 0.09 | 0.40 | 0.59 | 0.12 | 3.00 |
| 3.55 | 1.87 | 0.18 | 0.33 | 1.01 | 0.09 | 2.27 |
| 3.65 | 1.48 | 0.34 | 0.30 | 1.55 | 0.07 | 1.99 |
| 3.75 | 1.50 | 0.52 | 0.31 | 2.03 | 0.05 | 1.78 |
| 3.85 | 1.45 | 0.73 | 0.41 | 2.25 | 0.06 | 1.43 |
| 3.95 | 1.28 | 1.08 | 0.52 | 2.01 | 0.06 | 1.37 |
| 4.05 | 1.21 | 1.64 | 0.69 | 1.64 | 0.09 | 1.22 |
| 4.15 | 1.08 | 2.25 | 0.76 | 1.68 | 0.19 | 1.13 |
| 4.25 | 0.83 | 2.89 | 0.75 | 1.85 | 0.31 | 1.14 |
| 4.35 | 0.67 | 3.32 | 0.75 | 2.19 | 0.52 | 1.14 |
| 4.45 | 0.72 | 3.20 | 0.78 | 2.35 | 0.74 | 1.30 |
| 4.55 | 1.20 | 2.61 | 0.80 | 2.20 | 0.99 | 1.33 |
| 4.65 | 1.80 | 1.73 | 0.79 | 1.95 | 1.13 | 1.38 |
| 4.75 | 2.00 | 0.91 | 0.78 | 1.70 | 1.17 | 1.32 |
| 4.85 | 1.53 | 0.44 | 0.75 | 1.22 | 1.12 | 1.17 |
| 4.95 | 0.89 | 0.23 | 0.68 | 0.71 | 1.01 | 1.09 |
| 5.05 | 0.45 | 0.23 | 0.61 | 0.37 | 0.90 | 0.96 |
| 5.15 | 0.28 | 0.30 | 0.55 | 0.24 | 0.77 | 0.74 |
| 5.25 | 0.23 | 0.43 | 0.45 | 0.20 | 0.68 | 0.66 |
| 5.35 | 0.28 | 0.63 | 0.42 | 0.26 | 0.56 | 0.61 |
| 5.45 | 0.40 | 0.86 | 0.45 | 0.42 | 0.52 | 0.69 |
| 5.55 | 0.62 | 1.13 | 0.51 | 0.68 | 0.54 | 0.86 |
| 5.65 | 1.08 | 1.34 | 0.59 | 0.97 | 0.61 | 1.07 |
| 5.75 | 1.57 | 1.50 | 0.66 | 1.25 | 0.68 | 1.41 |
| 5.85 | 1.91 | 1.52 | 0.72 | 1.58 | 0.78 | 1.70 |
| 5.95 | 2.12 | 1.47 | 0.84 | 1.79 | 0.92 | 1.91 |

At 875 K:

| r (Å) | Si–Si | Si–Ni | Si–In | Ni–Ni | Ni–In | In–In |
| --- | --- | --- | --- | --- | --- | --- |
| 1.95 | 0 | 0.01 | 0 | 0 | 0 | 0 |
| 2.05 | 0 | 0.29 | 0 | 0 | 0 | 0 |
| 2.15 | 0 | 2.49 | 0 | 0.05 | 0 | 0 |
| 2.25 | 0.08 | 6.83 | 0 | 0.88 | 0 | 0 |
| 2.35 | 0.38 | 9.00 | 0 | 3.02 | 0.05 | 0 |
| 2.45 | 1.45 | 7.02 | 0.03 | 4.65 | 0.23 | 0 |
| 2.55 | 2.28 | 4.10 | 0.10 | 4.26 | 0.63 | 0.03 |
| 2.65 | 2.57 | 1.98 | 0.41 | 2.73 | 1.07 | 0.23 |
| 2.75 | 2.29 | 0.85 | 0.66 | 1.34 | 1.33 | 1.02 |
| 2.85 | 1.70 | 0.39 | 0.87 | 0.58 | 1.20 | 2.20 |
| 2.95 | 1.29 | 0.18 | 0.95 | 0.25 | 0.93 | 3.63 |
| 3.05 | 1.30 | 0.10 | 0.93 | 0.13 | 0.68 | 4.22 |
| 3.15 | 1.55 | 0.06 | 0.81 | 0.15 | 0.52 | 4.60 |
| 3.25 | 2.05 | 0.05 | 0.69 | 0.22 | 0.35 | 4.06 |
| 3.35 | 2.44 | 0.06 | 0.58 | 0.36 | 0.24 | 3.69 |
| 3.45 | 2.32 | 0.11 | 0.48 | 0.63 | 0.18 | 2.92 |
| 3.55 | 1.93 | 0.19 | 0.40 | 1.02 | 0.14 | 2.67 |
| 3.65 | 1.63 | 0.32 | 0.37 | 1.47 | 0.11 | 2.07 |
| 3.75 | 1.49 | 0.53 | 0.37 | 1.93 | 0.09 | 1.96 |
| 3.85 | 1.51 | 0.82 | 0.42 | 2.10 | 0.08 | 1.78 |
| 3.95 | 1.37 | 1.18 | 0.50 | 2.07 | 0.11 | 1.50 |
| 4.05 | 1.23 | 1.71 | 0.56 | 1.84 | 0.15 | 1.40 |
| 4.15 | 1.05 | 2.29 | 0.63 | 1.82 | 0.21 | 1.28 |
| 4.25 | 0.83 | 2.85 | 0.66 | 1.95 | 0.31 | 1.17 |
| 4.35 | 0.72 | 3.14 | 0.68 | 2.16 | 0.49 | 1.12 |
| 4.45 | 0.84 | 3.04 | 0.74 | 2.20 | 0.68 | 1.14 |
| 4.55 | 1.27 | 2.49 | 0.77 | 2.17 | 0.85 | 1.12 |
| 4.65 | 1.74 | 1.77 | 0.75 | 2.00 | 0.99 | 1.09 |
| 4.75 | 1.87 | 1.07 | 0.76 | 1.76 | 1.05 | 1.04 |
| 4.85 | 1.49 | 0.58 | 0.76 | 1.22 | 1.01 | 0.97 |
| 4.95 | 0.93 | 0.35 | 0.67 | 0.76 | 0.96 | 0.99 |
| 5.05 | 0.53 | 0.29 | 0.62 | 0.41 | 0.90 | 0.92 |
| 5.15 | 0.32 | 0.35 | 0.54 | 0.29 | 0.81 | 0.85 |
| 5.25 | 0.29 | 0.45 | 0.45 | 0.23 | 0.74 | 0.88 |
| 5.35 | 0.30 | 0.65 | 0.47 | 0.32 | 0.63 | 0.91 |
| 5.45 | 0.43 | 0.83 | 0.48 | 0.47 | 0.59 | 1.01 |
| 5.55 | 0.67 | 1.10 | 0.55 | 0.71 | 0.57 | 1.08 |
| 5.65 | 1.08 | 1.28 | 0.55 | 0.97 | 0.59 | 1.31 |
| 5.75 | 1.54 | 1.44 | 0.66 | 1.24 | 0.66 | 1.51 |
| 5.85 | 1.88 | 1.53 | 0.75 | 1.59 | 0.76 | 1.64 |
| 5.95 | 2.05 | 1.49 | 0.82 | 1.77 | 0.87 | 1.72 |

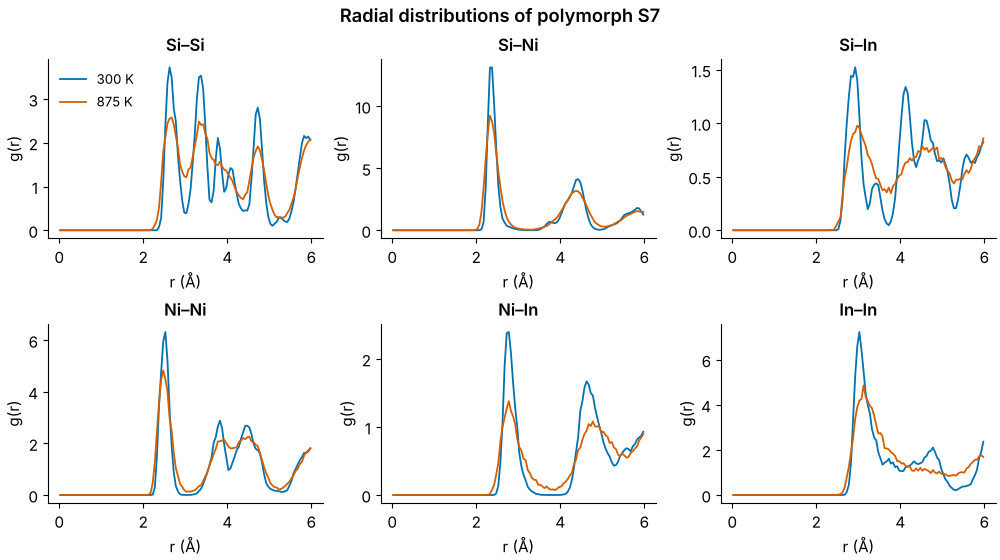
The radial distribution of each pair of elements in polymorph S7, at 300 and 875 K.

The number of neighbours is the integral of 4πr²ρ g(r) out to the minimum after the first peak, on the finer steps. A peak under 0.8 doesn't count, and a pair is left out unless g(r), smoothed, then falls to under 1 and under 0.6 of the peak within the range gathered.

| T (K) | Pair | Peak (Å) | Height | Minimum (Å) | Of the second round the first | Of the first round the second |
| --- | --- | --- | --- | --- | --- | --- |
| 300 | Si–Si | 2.62 | 3.7 | 3.05 | 2.67 | 2.67 |
| 450 | Si–Si | 2.62 | 3.5 | 3.05 | 2.69 | 2.69 |
| 600 | Si–Si | 2.62 | 3.0 | 3.05 | 2.70 | 2.70 |
| 300 | Si–Ni | 2.38 | 13.1 | 3.35 | 5.67 | 5.67 |
| 450 | Si–Ni | 2.38 | 11.3 | 3.30 | 5.67 | 5.67 |
| 600 | Si–Ni | 2.33 | 10.1 | 3.30 | 5.67 | 5.67 |
| 725 | Si–Ni | 2.33 | 9.9 | 3.30 | 5.67 | 5.67 |
| 875 | Si–Ni | 2.33 | 9.2 | 3.30 | 5.66 | 5.66 |
| 300 | Si–In | 2.93 | 1.5 | 3.75 | 1.34 | 2.01 |
| 450 | Si–In | 2.88 | 1.4 | 3.70 | 1.33 | 1.99 |
| 600 | Si–In | 2.88 | 1.3 | 3.70 | 1.33 | 1.99 |
| 725 | Si–In | 2.93 | 1.1 | 3.65 | 1.32 | 1.98 |
| 875 | Si–In | 2.98 | 1.0 | 3.70 | 1.37 | 2.06 |
| 300 | Ni–Ni | 2.53 | 6.3 | 3.05 | 3.33 | 3.33 |
| 450 | Ni–Ni | 2.53 | 5.8 | 3.05 | 3.34 | 3.34 |
| 600 | Ni–Ni | 2.53 | 5.3 | 3.10 | 3.35 | 3.35 |
| 725 | Ni–Ni | 2.48 | 5.2 | 3.10 | 3.35 | 3.35 |
| 875 | Ni–Ni | 2.48 | 4.8 | 3.10 | 3.36 | 3.36 |
| 300 | Ni–In | 2.78 | 2.4 | 3.85 | 1.33 | 2.00 |
| 450 | Ni–In | 2.78 | 1.9 | 3.85 | 1.33 | 2.00 |
| 600 | Ni–In | 2.78 | 1.7 | 3.90 | 1.33 | 2.00 |
| 725 | Ni–In | 2.78 | 1.6 | 3.80 | 1.31 | 1.96 |
| 875 | Ni–In | 2.78 | 1.4 | 3.85 | 1.29 | 1.94 |
| 600 | In–In | 3.03 | 5.5 | 5.40 | 15.06 | 15.06 |
| 725 | In–In | 3.08 | 5.1 | 5.35 | 14.28 | 14.28 |
| 875 | In–In | 3.12 | 4.9 | 5.20 | 13.21 | 13.21 |

### Vibrational spectra

Each element's spectrum is the power of the Fourier transform of its velocities, in overlapping windows of 4 ps, with the frequencies corrected for the time step. For comparison the 1152 harmonic modes of the same box were found at 0 K by finite displacements, up to 13.3 THz, and none is imaginary beyond 0.3i THz. The difference between the two is from expansion and anharmonic motion.

The spectrum of Si in 1/THz, smoothed by a Gaussian of σ = 0.15 THz, up to 15.1 THz and without the empty rows:

| THz | Harmonic | 300 K | 450 K | 600 K | 725 K | 875 K |
| --- | --- | --- | --- | --- | --- | --- |
| 0.12 | 0.003 | 0.000 | 0.000 | 0.003 | 0.001 | 0.002 |
| 0.38 | 0.001 | 0.001 | 0.001 | 0.004 | 0.002 | 0.003 |
| 0.62 | 0.001 | 0.001 | 0.001 | 0.004 | 0.002 | 0.003 |
| 0.88 | 0.002 | 0.003 | 0.004 | 0.004 | 0.004 | 0.005 |
| 1.12 | 0.003 | 0.006 | 0.007 | 0.007 | 0.007 | 0.008 |
| 1.38 | 0.008 | 0.009 | 0.011 | 0.010 | 0.010 | 0.010 |
| 1.62 | 0.013 | 0.012 | 0.013 | 0.013 | 0.012 | 0.014 |
| 1.88 | 0.013 | 0.015 | 0.015 | 0.015 | 0.016 | 0.019 |
| 2.12 | 0.016 | 0.018 | 0.018 | 0.018 | 0.021 | 0.024 |
| 2.38 | 0.022 | 0.023 | 0.024 | 0.024 | 0.028 | 0.029 |
| 2.62 | 0.025 | 0.031 | 0.030 | 0.032 | 0.034 | 0.035 |
| 2.88 | 0.028 | 0.037 | 0.037 | 0.038 | 0.039 | 0.039 |
| 3.12 | 0.036 | 0.038 | 0.040 | 0.040 | 0.041 | 0.041 |
| 3.38 | 0.041 | 0.037 | 0.040 | 0.040 | 0.042 | 0.041 |
| 3.62 | 0.039 | 0.037 | 0.038 | 0.039 | 0.040 | 0.043 |
| 3.88 | 0.032 | 0.034 | 0.035 | 0.038 | 0.040 | 0.046 |
| 4.12 | 0.030 | 0.032 | 0.037 | 0.040 | 0.043 | 0.051 |
| 4.38 | 0.027 | 0.034 | 0.040 | 0.045 | 0.049 | 0.059 |
| 4.62 | 0.035 | 0.040 | 0.043 | 0.051 | 0.055 | 0.067 |
| 4.88 | 0.042 | 0.049 | 0.046 | 0.055 | 0.060 | 0.074 |
| 5.12 | 0.053 | 0.052 | 0.049 | 0.059 | 0.066 | 0.080 |
| 5.38 | 0.043 | 0.052 | 0.060 | 0.072 | 0.078 | 0.088 |
| 5.62 | 0.036 | 0.065 | 0.075 | 0.085 | 0.088 | 0.095 |
| 5.88 | 0.067 | 0.079 | 0.083 | 0.093 | 0.095 | 0.100 |
| 6.12 | 0.060 | 0.088 | 0.091 | 0.101 | 0.102 | 0.104 |
| 6.38 | 0.076 | 0.103 | 0.104 | 0.112 | 0.110 | 0.109 |
| 6.62 | 0.077 | 0.118 | 0.117 | 0.118 | 0.117 | 0.116 |
| 6.88 | 0.119 | 0.132 | 0.127 | 0.119 | 0.123 | 0.122 |
| 7.12 | 0.135 | 0.138 | 0.127 | 0.123 | 0.123 | 0.124 |
| 7.38 | 0.160 | 0.123 | 0.122 | 0.123 | 0.123 | 0.124 |
| 7.62 | 0.138 | 0.106 | 0.124 | 0.122 | 0.124 | 0.124 |
| 7.88 | 0.094 | 0.111 | 0.127 | 0.124 | 0.123 | 0.121 |
| 8.12 | 0.100 | 0.129 | 0.128 | 0.122 | 0.121 | 0.119 |
| 8.38 | 0.165 | 0.123 | 0.123 | 0.120 | 0.120 | 0.123 |
| 8.62 | 0.136 | 0.108 | 0.126 | 0.129 | 0.127 | 0.128 |
| 8.88 | 0.080 | 0.120 | 0.140 | 0.144 | 0.139 | 0.131 |
| 9.12 | 0.113 | 0.149 | 0.153 | 0.148 | 0.144 | 0.129 |
| 9.38 | 0.139 | 0.171 | 0.155 | 0.142 | 0.143 | 0.127 |
| 9.62 | 0.171 | 0.170 | 0.149 | 0.136 | 0.138 | 0.124 |
| 9.88 | 0.145 | 0.151 | 0.139 | 0.134 | 0.134 | 0.120 |
| 10.12 | 0.188 | 0.130 | 0.137 | 0.138 | 0.133 | 0.119 |
| 10.38 | 0.133 | 0.145 | 0.161 | 0.152 | 0.134 | 0.118 |
| 10.62 | 0.042 | 0.199 | 0.176 | 0.152 | 0.130 | 0.110 |
| 10.88 | 0.124 | 0.198 | 0.148 | 0.124 | 0.109 | 0.096 |
| 11.12 | 0.374 | 0.128 | 0.101 | 0.088 | 0.083 | 0.081 |
| 11.38 | 0.224 | 0.075 | 0.069 | 0.067 | 0.068 | 0.069 |
| 11.62 | 0.047 | 0.061 | 0.060 | 0.060 | 0.061 | 0.061 |
| 11.88 | 0.042 | 0.059 | 0.061 | 0.055 | 0.055 | 0.055 |
| 12.12 | 0.059 | 0.058 | 0.058 | 0.051 | 0.051 | 0.051 |
| 12.38 | 0.121 | 0.052 | 0.049 | 0.047 | 0.045 | 0.047 |
| 12.62 | 0.067 | 0.040 | 0.039 | 0.040 | 0.039 | 0.041 |
| 12.88 | 0.034 | 0.027 | 0.028 | 0.031 | 0.032 | 0.034 |
| 13.12 | 0.010 | 0.017 | 0.019 | 0.023 | 0.025 | 0.027 |
| 13.38 | 0.006 | 0.011 | 0.013 | 0.017 | 0.020 | 0.021 |
| 13.62 | 0.001 | 0.007 | 0.010 | 0.013 | 0.016 | 0.017 |
| 13.88 | 0.000 | 0.006 | 0.008 | 0.010 | 0.012 | 0.014 |
| 14.12 | 0.000 | 0.005 | 0.006 | 0.009 | 0.010 | 0.012 |
| 14.38 | 0.000 | 0.004 | 0.005 | 0.007 | 0.009 | 0.010 |
| 14.62 | 0.000 | 0.003 | 0.005 | 0.006 | 0.007 | 0.009 |
| 14.88 | 0.000 | 0.003 | 0.004 | 0.006 | 0.006 | 0.008 |
| 15.12 | 0.000 | 0.002 | 0.004 | 0.005 | 0.006 | 0.007 |

The spectrum of Ni in 1/THz, smoothed by a Gaussian of σ = 0.15 THz, up to 15.1 THz and without the empty rows:

| THz | Harmonic | 300 K | 450 K | 600 K | 725 K | 875 K |
| --- | --- | --- | --- | --- | --- | --- |
| 0.12 | 0.006 | 0.001 | 0.001 | 0.007 | 0.002 | 0.005 |
| 0.38 | 0.003 | 0.002 | 0.002 | 0.009 | 0.004 | 0.006 |
| 0.62 | 0.003 | 0.003 | 0.004 | 0.009 | 0.006 | 0.009 |
| 0.88 | 0.005 | 0.008 | 0.011 | 0.012 | 0.012 | 0.015 |
| 1.12 | 0.007 | 0.019 | 0.024 | 0.023 | 0.022 | 0.023 |
| 1.38 | 0.029 | 0.035 | 0.042 | 0.036 | 0.031 | 0.033 |
| 1.62 | 0.062 | 0.054 | 0.058 | 0.052 | 0.043 | 0.048 |
| 1.88 | 0.058 | 0.072 | 0.070 | 0.068 | 0.061 | 0.067 |
| 2.12 | 0.058 | 0.086 | 0.083 | 0.082 | 0.084 | 0.088 |
| 2.38 | 0.084 | 0.101 | 0.101 | 0.098 | 0.108 | 0.112 |
| 2.62 | 0.091 | 0.121 | 0.121 | 0.125 | 0.130 | 0.133 |
| 2.88 | 0.090 | 0.141 | 0.144 | 0.150 | 0.149 | 0.149 |
| 3.12 | 0.132 | 0.156 | 0.166 | 0.161 | 0.167 | 0.161 |
| 3.38 | 0.175 | 0.171 | 0.184 | 0.171 | 0.181 | 0.171 |
| 3.62 | 0.189 | 0.181 | 0.184 | 0.178 | 0.181 | 0.173 |
| 3.88 | 0.175 | 0.168 | 0.164 | 0.168 | 0.169 | 0.164 |
| 4.12 | 0.162 | 0.149 | 0.153 | 0.156 | 0.158 | 0.160 |
| 4.38 | 0.143 | 0.145 | 0.148 | 0.154 | 0.153 | 0.160 |
| 4.62 | 0.159 | 0.147 | 0.139 | 0.149 | 0.152 | 0.153 |
| 4.88 | 0.154 | 0.147 | 0.134 | 0.139 | 0.144 | 0.139 |
| 5.12 | 0.151 | 0.133 | 0.129 | 0.130 | 0.132 | 0.132 |
| 5.38 | 0.127 | 0.117 | 0.133 | 0.140 | 0.135 | 0.135 |
| 5.62 | 0.074 | 0.132 | 0.145 | 0.148 | 0.137 | 0.133 |
| 5.88 | 0.146 | 0.144 | 0.139 | 0.138 | 0.131 | 0.127 |
| 6.12 | 0.168 | 0.133 | 0.126 | 0.128 | 0.125 | 0.124 |
| 6.38 | 0.126 | 0.126 | 0.121 | 0.124 | 0.120 | 0.119 |
| 6.62 | 0.107 | 0.123 | 0.115 | 0.118 | 0.111 | 0.113 |
| 6.88 | 0.128 | 0.112 | 0.105 | 0.104 | 0.100 | 0.106 |
| 7.12 | 0.133 | 0.100 | 0.092 | 0.090 | 0.090 | 0.093 |
| 7.38 | 0.111 | 0.085 | 0.082 | 0.078 | 0.081 | 0.080 |
| 7.62 | 0.083 | 0.072 | 0.075 | 0.070 | 0.075 | 0.071 |
| 7.88 | 0.074 | 0.068 | 0.071 | 0.063 | 0.066 | 0.064 |
| 8.12 | 0.060 | 0.069 | 0.063 | 0.057 | 0.057 | 0.057 |
| 8.38 | 0.082 | 0.060 | 0.051 | 0.050 | 0.051 | 0.052 |
| 8.62 | 0.081 | 0.042 | 0.044 | 0.048 | 0.051 | 0.050 |
| 8.88 | 0.023 | 0.040 | 0.048 | 0.051 | 0.054 | 0.050 |
| 9.12 | 0.022 | 0.049 | 0.053 | 0.052 | 0.054 | 0.048 |
| 9.38 | 0.042 | 0.052 | 0.051 | 0.048 | 0.051 | 0.046 |
| 9.62 | 0.051 | 0.051 | 0.047 | 0.044 | 0.047 | 0.045 |
| 9.88 | 0.049 | 0.048 | 0.045 | 0.043 | 0.045 | 0.043 |
| 10.12 | 0.052 | 0.045 | 0.044 | 0.041 | 0.043 | 0.041 |
| 10.38 | 0.037 | 0.042 | 0.044 | 0.040 | 0.039 | 0.038 |
| 10.62 | 0.037 | 0.045 | 0.042 | 0.038 | 0.036 | 0.034 |
| 10.88 | 0.030 | 0.042 | 0.036 | 0.034 | 0.031 | 0.031 |
| 11.12 | 0.064 | 0.030 | 0.029 | 0.026 | 0.025 | 0.028 |
| 11.38 | 0.041 | 0.021 | 0.021 | 0.019 | 0.020 | 0.024 |
| 11.62 | 0.011 | 0.017 | 0.017 | 0.016 | 0.017 | 0.019 |
| 11.88 | 0.016 | 0.014 | 0.016 | 0.015 | 0.015 | 0.016 |
| 12.12 | 0.014 | 0.014 | 0.015 | 0.014 | 0.014 | 0.015 |
| 12.38 | 0.024 | 0.014 | 0.013 | 0.014 | 0.012 | 0.013 |
| 12.62 | 0.015 | 0.012 | 0.011 | 0.012 | 0.011 | 0.011 |
| 12.88 | 0.020 | 0.009 | 0.008 | 0.009 | 0.009 | 0.009 |
| 13.12 | 0.007 | 0.006 | 0.006 | 0.007 | 0.007 | 0.007 |
| 13.38 | 0.006 | 0.003 | 0.004 | 0.005 | 0.005 | 0.006 |
| 13.62 | 0.001 | 0.002 | 0.003 | 0.003 | 0.004 | 0.005 |
| 13.88 | 0.000 | 0.002 | 0.002 | 0.003 | 0.003 | 0.004 |
| 14.12 | 0.000 | 0.001 | 0.002 | 0.002 | 0.003 | 0.003 |
| 14.38 | 0.000 | 0.001 | 0.002 | 0.002 | 0.003 | 0.003 |
| 14.62 | 0.000 | 0.001 | 0.001 | 0.002 | 0.002 | 0.003 |
| 14.88 | 0.000 | 0.001 | 0.001 | 0.002 | 0.002 | 0.002 |
| 15.12 | 0.000 | 0.001 | 0.001 | 0.001 | 0.002 | 0.002 |

The spectrum of In in 1/THz, smoothed by a Gaussian of σ = 0.15 THz, up to 15.1 THz and without the empty rows:

| THz | Harmonic | 300 K | 450 K | 600 K | 725 K | 875 K |
| --- | --- | --- | --- | --- | --- | --- |
| 0.12 | 0.024 | 0.002 | 0.002 | 0.009 | 0.015 | 0.024 |
| 0.38 | 0.046 | 0.009 | 0.011 | 0.024 | 0.053 | 0.070 |
| 0.62 | 0.064 | 0.059 | 0.063 | 0.078 | 0.134 | 0.162 |
| 0.88 | 0.165 | 0.160 | 0.167 | 0.166 | 0.231 | 0.259 |
| 1.12 | 0.177 | 0.244 | 0.256 | 0.261 | 0.296 | 0.310 |
| 1.38 | 0.243 | 0.292 | 0.309 | 0.321 | 0.321 | 0.323 |
| 1.62 | 0.331 | 0.303 | 0.324 | 0.323 | 0.315 | 0.323 |
| 1.88 | 0.237 | 0.280 | 0.288 | 0.298 | 0.296 | 0.310 |
| 2.12 | 0.264 | 0.256 | 0.252 | 0.267 | 0.285 | 0.287 |
| 2.38 | 0.306 | 0.236 | 0.241 | 0.249 | 0.269 | 0.270 |
| 2.62 | 0.257 | 0.228 | 0.236 | 0.250 | 0.254 | 0.259 |
| 2.88 | 0.210 | 0.247 | 0.244 | 0.257 | 0.245 | 0.247 |
| 3.12 | 0.238 | 0.270 | 0.263 | 0.262 | 0.238 | 0.223 |
| 3.38 | 0.317 | 0.285 | 0.277 | 0.258 | 0.228 | 0.193 |
| 3.62 | 0.270 | 0.294 | 0.271 | 0.234 | 0.199 | 0.163 |
| 3.88 | 0.188 | 0.259 | 0.232 | 0.193 | 0.158 | 0.129 |
| 4.12 | 0.161 | 0.190 | 0.173 | 0.143 | 0.114 | 0.095 |
| 4.38 | 0.145 | 0.120 | 0.108 | 0.096 | 0.077 | 0.072 |
| 4.62 | 0.076 | 0.066 | 0.062 | 0.063 | 0.051 | 0.053 |
| 4.88 | 0.042 | 0.036 | 0.039 | 0.044 | 0.037 | 0.039 |
| 5.12 | 0.082 | 0.024 | 0.028 | 0.032 | 0.029 | 0.031 |
| 5.38 | 0.040 | 0.018 | 0.023 | 0.026 | 0.023 | 0.025 |
| 5.62 | 0.016 | 0.015 | 0.019 | 0.022 | 0.020 | 0.020 |
| 5.88 | 0.009 | 0.014 | 0.016 | 0.019 | 0.017 | 0.017 |
| 6.12 | 0.008 | 0.014 | 0.015 | 0.016 | 0.015 | 0.014 |
| 6.38 | 0.012 | 0.013 | 0.013 | 0.014 | 0.012 | 0.012 |
| 6.62 | 0.009 | 0.012 | 0.011 | 0.012 | 0.010 | 0.010 |
| 6.88 | 0.010 | 0.010 | 0.009 | 0.010 | 0.008 | 0.008 |
| 7.12 | 0.009 | 0.008 | 0.008 | 0.008 | 0.007 | 0.006 |
| 7.38 | 0.009 | 0.006 | 0.006 | 0.006 | 0.005 | 0.005 |
| 7.62 | 0.007 | 0.004 | 0.004 | 0.005 | 0.004 | 0.004 |
| 7.88 | 0.004 | 0.003 | 0.003 | 0.004 | 0.004 | 0.004 |
| 8.12 | 0.001 | 0.003 | 0.003 | 0.003 | 0.003 | 0.003 |
| 8.38 | 0.002 | 0.002 | 0.002 | 0.002 | 0.002 | 0.002 |
| 8.62 | 0.001 | 0.001 | 0.002 | 0.002 | 0.002 | 0.002 |
| 8.88 | 0.001 | 0.001 | 0.002 | 0.002 | 0.002 | 0.002 |
| 9.12 | 0.001 | 0.001 | 0.001 | 0.002 | 0.002 | 0.002 |
| 9.38 | 0.001 | 0.001 | 0.001 | 0.001 | 0.001 | 0.001 |
| 9.62 | 0.001 | 0.001 | 0.001 | 0.001 | 0.001 | 0.001 |
| 9.88 | 0.001 | 0.001 | 0.001 | 0.001 | 0.001 | 0.001 |
| 10.12 | 0.001 | 0.001 | 0.001 | 0.001 | 0.001 | 0.001 |
| 10.38 | 0.001 | 0.001 | 0.001 | 0.001 | 0.001 | 0.001 |
| 10.62 | 0.000 | 0.001 | 0.001 | 0.001 | 0.001 | 0.001 |
| 10.88 | 0.001 | 0.001 | 0.001 | 0.001 | 0.001 | 0.001 |
| 11.12 | 0.002 | 0.000 | 0.000 | 0.000 | 0.000 | 0.000 |
| 11.38 | 0.001 | 0.000 | 0.000 | 0.000 | 0.000 | 0.000 |

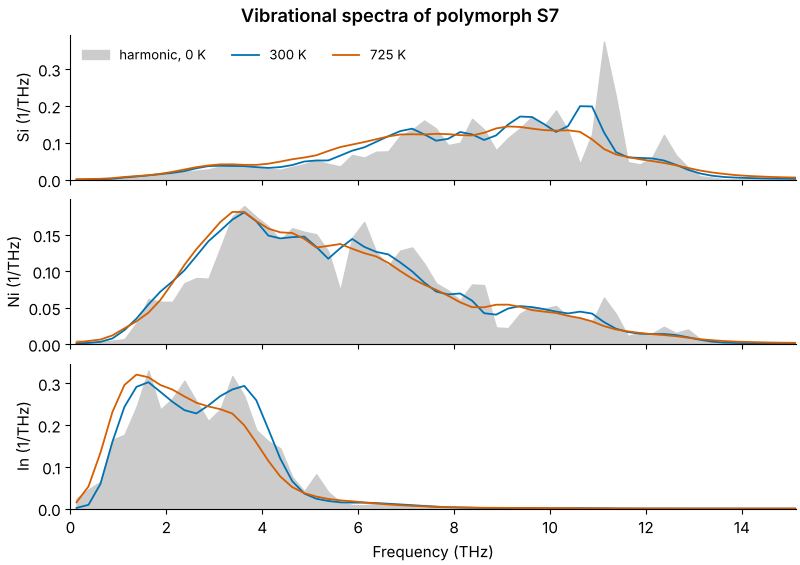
Each element's vibrational spectrum in polymorph S7, from its velocities at 300 and 725 K, over the harmonic spectrum of the same box at 0 K (grey). Each curve has an area of 1.

Each element's mean frequency is the first moment of its spectrum before smoothing, from 0.2 THz to a quarter above the highest harmonic mode. Broad tails count in it, so it can rise while the peaks fall. The table has it in THz, with the error from the scatter between parts of the run, and its change from the harmonic one.

| Element | Harmonic | 300 K | 450 K | 600 K | 725 K | 875 K |
| --- | --- | --- | --- | --- | --- | --- |
| Si | 8.67 | 8.41 ± 0.02 (−3.1%) | 8.33 ± 0.03 (−4.0%) | 8.22 ± 0.02 (−5.2%) | 8.17 ± 0.02 (−5.8%) | 8.05 ± 0.03 (−7.2%) |
| Ni | 5.81 | 5.60 ± 0.03 (−3.6%) | 5.55 ± 0.03 (−4.4%) | 5.53 ± 0.03 (−4.9%) | 5.55 ± 0.01 (−4.4%) | 5.54 ± 0.01 (−4.6%) |
| In | 2.76 | 2.75 ± 0.03 (−0.4%) | 2.71 ± 0.03 (−1.8%) | 2.66 ± 0.02 (−3.5%) | 2.49 ± 0.01 (−9.6%) | 2.41 ± 0.02 (−12.6%) |
